# Simulated properties of TaVCu18As3PO24, polymorph S51 (part 3 of 4)

The nominal charges in TaVCu18As3PO24 are Ta +5, V +5, Cu +1, As +5, P +5 and O -2. A structure search gave the polymorphs and their orderings their names. “The learned potential” is the interatomic potential of that search. PET-MAD and PET-OMat are open learned potentials, and are named wherever they're used. Our DFT code, like VASP, is a plane-wave DFT code. These logs supplement a report on the compound, whose other calculations supply the inputs that aren't derived here.

S39, an ordered state of polymorph S51, as relaxed in r²SCAN+rVV10 with no U, in fractional coordinates:
P1; a 8.216, b 8.276, c 9.590, α 105.7, β 104.1, γ 109.6
Ta 0.854 0.160 0.508
V 0.168 0.854 0.019
Cu 0.425 0.050 0.853
Cu 0.723 0.752 0.352
Cu 0.600 0.964 0.681
Cu 0.294 0.257 0.173
Cu 0.017 0.015 0.776
Cu 0.087 0.386 0.840
Cu 0.765 0.732 0.865
Cu 0.053 0.417 0.343
Cu 0.937 0.638 0.691
Cu 0.630 0.932 0.179
Cu 0.339 0.668 0.763
Cu 0.661 0.335 0.250
Cu 0.351 0.679 0.269
Cu 0.380 0.079 0.343
Cu 0.258 0.281 0.660
Cu 0.965 0.590 0.176
Cu 0.682 0.356 0.771
Cu 0.011 0.003 0.254
As 0.496 0.513 0.010
As 0.523 0.502 0.516
As 0.183 0.822 0.517
P 0.837 0.189 0.010
O 0.776 0.940 0.541
O 0.736 0.572 0.502
O 0.242 0.061 0.991
O 0.284 0.442 0.026
O 0.481 0.354 0.844
O 0.538 0.660 0.684
O 0.655 0.528 0.172
O 0.364 0.486 0.352
O 0.121 0.613 0.536
O 0.072 0.208 0.462
O 0.570 0.725 0.997
O 0.646 0.121 0.025
O 0.825 0.042 0.861
O 0.864 0.342 0.682
O 0.985 0.206 0.155
O 0.678 0.158 0.339
O 0.450 0.289 0.528
O 0.393 0.897 0.497
O 0.895 0.379 0.994
O 0.959 0.799 0.054
O 0.156 0.685 0.854
O 0.200 0.986 0.681
O 0.331 0.856 0.179
O 0.018 0.801 0.357
Ta has 4 O at 1.86–1.89 Å; V has 4 O at 1.74–1.76 Å; Cu has 2 to 4 O at 1.87–2.37 Å (uncounted ones from 2.30); As has 4 O at 1.70–1.73 Å; P has 4 O at 1.54–1.56 Å.
By those neighbours, no two Ta share an anion; no two V share an anion; the Cu polyhedra share corners and edges with one another and form a three-dimensional network; no two As share an anion; no two P share an anion. All the bonds between cations and anions together form a three-dimensional network.

A calculation below may use another cell or other axes, or relax the structure again.

## Optical properties of TaVCu18As3PO24 in polymorph S51

It is one ordered structure, in space group P1.

#### Set-up

The cell has 48 atoms, and these vectors in Å, which fix the axes x, y and z and all fractional coordinates: a₁ = (8.2155, -0.1136, 0.0204); a₂ = (-2.6615, 7.8355, 0.0909); a₃ = (-2.4000, -3.6575, 8.5336). The ground state is that of r²SCAN+rVV10 in VASP, at 600 eV on a 3×3×2 mesh, with 418 valence electrons.

```
       N       E                     dE             d eps       ncg     rms          rms(c)
DAV:   1    -0.507988192094E+03   -0.50799E+03   -0.27074E+01  8592   0.796E+01    0.322E+01
DAV:   2    -0.507924387622E+03    0.63804E-01   -0.30630E+01  6840   0.876E+01    0.434E+01
DAV:   3    -0.503165652677E+03    0.47587E+01   -0.65442E+01  7648   0.112E+02    0.233E+01
DAV:   4    -0.501466723437E+03    0.16989E+01   -0.60593E+00  8160   0.282E+01    0.201E+01
DAV:   5    -0.499698988786E+03    0.17677E+01   -0.39797E+00  8160   0.253E+01    0.886E+00
DAV:   6    -0.499823384341E+03   -0.12440E+00   -0.21909E+00  8032   0.158E+01    0.749E+00
DAV:   7    -0.499726832602E+03    0.96552E-01   -0.10912E+00  6752   0.113E+01    0.369E+00
DAV:   8    -0.499780413064E+03   -0.53580E-01   -0.42958E-01  7912   0.547E+00    0.301E+00
DAV:   9    -0.499719055333E+03    0.61358E-01   -0.33419E-01  7400   0.563E+00    0.124E+00
DAV:  10    -0.499720793331E+03   -0.17380E-02   -0.91401E-02  9536   0.237E+00    0.646E-01
DAV:  11    -0.499721077526E+03   -0.28419E-03   -0.11820E-02  7216   0.950E-01    0.482E-01
DAV:  12    -0.499721958104E+03   -0.88058E-03   -0.53356E-03  8160   0.916E-01    0.448E-01
DAV:  13    -0.499721330837E+03    0.62727E-03   -0.28028E-03  8048   0.663E-01    0.181E-01
DAV:  14    -0.499721162234E+03    0.16860E-03   -0.92167E-04  6572   0.425E-01    0.733E-02
DAV:  15    -0.499721188618E+03   -0.26384E-04   -0.50076E-04  7000   0.160E-01    0.616E-02
DAV:  16    -0.499721198752E+03   -0.10133E-04   -0.14192E-04  5994   0.823E-02
   1 F= -.49972120E+03 E0= -.49972120E+03  d E =-.105060E-13
```

Its density was then held while many empty bands were found on other meshes. ε₂ is the sum of the squared dipoles of all the vertical transitions at each energy, broadened by Gaussians of 0.1 eV, since tetrahedra need too much memory in so large a cell. This treats electrons and holes as independent, so it has no excitons, no local fields and no transitions that need a phonon. These are the optical run's main settings.

```
ENCUT = 600
NBANDS = 372
ISMEAR = 0
SIGMA = 0.1
METAGGA = R2SCAN
LUSE_VDW = True
BPARAM = 11.95
CPARAM = 0.0093
ICHARG = 11
LOPTICS = True
OMEGAMAX = 120
NEDOS = 12001
CSHIFT = 1e-06
```

#### Convergence

On the 2×2×2 mesh VASP's real part begins with the static tensor:

```
  frequency dependent      REAL DIELECTRIC FUNCTION (independent particle, no local field effects) density-density
     E(ev)        X           Y           Z
    0.000000    7.923280    7.677518    8.323952
```

On the 3×3×3 mesh VASP's real part begins with the static tensor:

```
  frequency dependent      REAL DIELECTRIC FUNCTION (independent particle, no local field effects) density-density
     E(ev)        X           Y           Z
    0.000000    7.819183    7.546954    8.211194
```

| Mesh | Distinct points | Bands | Complete to (eV) | Least direct gap (eV) | ε₁(0) along x | Along y | Along z | Mean |
| --- | --- | --- | --- | --- | --- | --- | --- | --- |
| 2×2×2 | 8 | 376 | 22.79 | 0.582 | 7.916 | 7.671 | 8.313 | 7.967 |
| 3×3×3 | 14 | 384 | 23.42 | 0.582 | 7.813 | 7.541 | 8.202 | 7.852 |

A run is complete up to its top band's lowest level, measured from the valence top. VASP rounds the number of bands up to suit its processors, so two meshes can have unlike numbers. The finer mesh is the one used from here on. As a check, the static limit was also summed directly from the dipoles at the mesh's points, as ε = 1 + (8π e²/V) Σ w r²/ΔE, where r² is the squared dipole as a mean over x, y and z, with e² = 14.400 eV Å, V = 550.09 Å³ and w each point's weight with its spins. That gives 7.852, against 7.859 from VASP. Up to 20 eV, where both runs are complete, this sum is 7.820 on the coarser mesh and 7.695 on the finer. The table shows how this sum and the oscillator strengths build up with the transitions' energy.

| Up to (eV) | ε₁(0) so far | Electrons' worth of strength |
| --- | --- | --- |
| 1 | 1.088 | 0.03 |
| 2 | 2.816 | 1.61 |
| 3 | 4.056 | 4.71 |
| 4 | 4.898 | 8.75 |
| 5 | 5.383 | 12.58 |
| 6 | 5.699 | 16.40 |
| 7 | 5.991 | 21.33 |
| 8 | 6.289 | 28.02 |
| 10 | 6.778 | 43.70 |
| 12 | 7.123 | 60.20 |
| 14 | 7.345 | 75.10 |
| 16 | 7.503 | 89.12 |
| 18 | 7.615 | 102.00 |
| 20 | 7.695 | 113.50 |
| 22 | 7.749 | 123.02 |
| 24 | 7.790 | 131.51 |
| 26 | 7.814 | 137.55 |
| 28 | 7.828 | 141.51 |
| 30 | 7.835 | 144.00 |
| all | 7.852 | 155.42 |

A complete set of bands would give about the cell's 418 electrons, so 263 are missing, all in transitions above 23.42 eV. One electron's strength at the energy ΔE adds (4π e² ħ²/mV)/ΔE² = 2.51 eV²/ΔE² to the static permittivity. So the permittivity here is too low, by at most 263 × 2.51/23.42² = 1.20, and by less as far as those transitions lie higher.

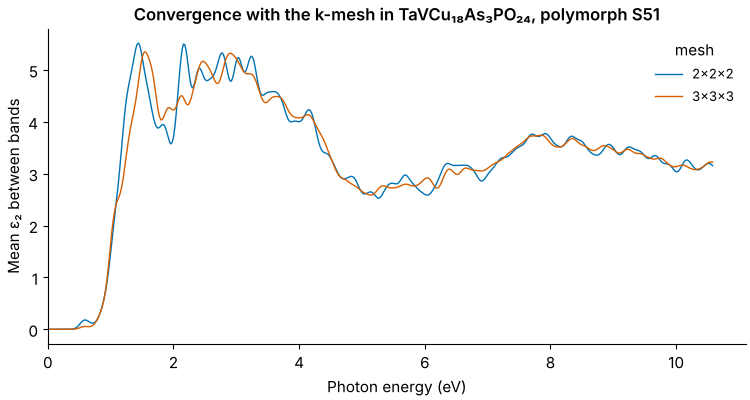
The mean ε₂ of transitions between bands on each k-mesh, as calculated, with no shift and no further smoothing.

#### The gap

The band edges were sought on the finer mesh and in a further run at the held density, at Γ and at the band edges' own points. These are VASP's levels in eV round the gap, where the edges and the least direct gap lie.

```
 k-point     1 :       0.0000    0.0000    0.0000
  band No.  band energies     occupation
    208       4.8028      2.00000
    209       4.9134      2.00000
    210       5.4955      0.00000
    211       5.9738      0.00000
```

So r²SCAN+rVV10 has the valence top at Γ and the conduction bottom at Γ, and its gap is 5.4955 − 4.9134 = 0.582 eV. The least direct gap is 0.582 eV, at Γ.

A semilocal functional tends to make gaps too narrow, so the levels were calculated again in the hybrid HSE06. A gap needs fewer k-points than a spectrum does. It was run at 500 eV on a 2×2×2 mesh, with the band edges' own points added at no weight where the mesh lacks them. r²SCAN was run first with the same settings and no rVV10, to give the starting orbitals and a gap to compare with.

```
 k-point     1 :       0.0000    0.0000    0.0000
  band No.  band energies     occupation
    208       4.8311      2.00000
    209       4.9431      2.00000
    210       5.5332      0.00000
    211       5.9987      0.00000
```

Its gap is 5.5332 − 4.9431 = 0.590 eV, and its least direct gap among these few points 0.590 eV. The hybrid then took these settings and cycles.

```
ENCUT = 500
NBANDS = 228
GGA = PE
LHFCALC = True
HFSCREEN = 0.20787
PRECFOCK = Fast
```

```
       N       E                     dE             d eps       ncg     rms          rms(c)
DAV:   1    -0.337475276525E+03   -0.33748E+03   -0.10973E+01  6668   0.276E+01    0.773E+01
DAV:   2    -0.337110991089E+03    0.36429E+00   -0.41820E+00  5652   0.182E+01    0.808E+01
DAV:   3    -0.337188377908E+03   -0.77387E-01   -0.91333E-01  6616   0.532E+00    0.946E+01
DAV:   4    -0.337155746429E+03    0.32631E-01   -0.25628E-01  6740   0.459E+00    0.840E+01
DAV:   5    -0.337161919439E+03   -0.61730E-02   -0.55483E-02  6300   0.124E+00    0.739E+01
DAV:   6    -0.337153648600E+03    0.82708E-02   -0.70347E-03  3436   0.124E+00    0.586E+01
DAV:   7    -0.337152755820E+03    0.89278E-03   -0.85718E-03  4440   0.565E-01    0.482E+01
DAV:   8    -0.337151279910E+03    0.14759E-02   -0.14476E-03  2544   0.555E-01    0.377E+01
DAV:   9    -0.337150821349E+03    0.45856E-03   -0.14301E-03  2356   0.294E-01
   1 F= -.33715082E+03 E0= -.33715082E+03  d E =-.152683E-39
```

These are its levels at every point that was run.

```
 k-point     1 :       0.0000    0.0000    0.0000
  band No.  band energies     occupation
    208       3.9173      2.00000
    209       4.0749      2.00000
    210       5.7263      0.00000
    211       6.1069      0.00000
 k-point     2 :       0.5000    0.0000    0.0000
  band No.  band energies     occupation
    208       3.8248      2.00000
    209       3.9677      2.00000
    210       6.0390      0.00000
    211       6.2337      0.00000
 k-point     3 :       0.0000    0.5000    0.0000
  band No.  band energies     occupation
    208       3.8983      2.00000
    209       3.9109      2.00000
    210       6.0431      0.00000
    211       6.1927      0.00000
 k-point     4 :       0.5000    0.5000    0.0000
  band No.  band energies     occupation
    208       3.9734      2.00000
    209       3.9832      2.00000
    210       5.9857      0.00000
    211       6.1963      0.00000
 k-point     5 :       0.0000    0.0000    0.5000
  band No.  band energies     occupation
    208       3.8233      2.00000
    209       3.8824      2.00000
    210       6.1213      0.00000
    211       6.2319      0.00000
 k-point     6 :       0.5000    0.0000    0.5000
  band No.  band energies     occupation
    208       3.8175      2.00000
    209       3.9635      2.00000
    210       6.0983      0.00000
    211       6.2260      0.00000
 k-point     7 :       0.0000    0.5000    0.5000
  band No.  band energies     occupation
    208       3.8354      2.00000
    209       3.9583      2.00000
    210       6.0737      0.00000
    211       6.2262      0.00000
 k-point     8 :       0.5000    0.5000    0.5000
  band No.  band energies     occupation
    208       3.8567      2.00000
    209       3.9096      2.00000
    210       6.0657      0.00000
    211       6.3489      0.00000
```

The valence top lies at Γ and the conduction bottom at Γ, so the gap is 5.7263 − 4.0749 = 1.651 eV. Among these points the least direct gap is 1.651 eV, at Γ. At the same settings the hybrid thus changes the gap by +1.061 eV. Those settings, with no rVV10, a lower cutoff and fewer points, take the gap from r²SCAN+rVV10's 0.582 to 0.590 eV, which no error bar here covers. Against the gap of the spectrum's own bands, HSE06's lies 1.6514 − 0.5821 = 1.0693 eV higher. Moving all their empty levels up by that puts their least direct gap at 0.582 + 1.069 = 1.65 eV.

For an error bar both were run again on a 2×2×1 mesh. First r²SCAN, then HSE06:

```
 k-point     1 :       0.0000    0.0000    0.0000
  band No.  band energies     occupation
    208       4.8416      2.00000
    209       4.9370      2.00000
    210       5.5346      0.00000
    211       5.9951      0.00000
```

```
 k-point     1 :       0.0000    0.0000    0.0000
  band No.  band energies     occupation
    208       3.9119      2.00000
    209       4.0691      2.00000
    210       5.7350      0.00000
    211       6.1158      0.00000
```

Here the gaps are 5.5346 − 4.9370 = 0.598 eV and 5.7350 − 4.0691 = 1.666 eV, so the hybrid's change is +1.068 eV. HSE06's gaps on the two meshes differ by |1.6514 − 1.6659| = 0.0145 eV.

Spin–orbit coupling was left out, since no p, d or f shell of arsenic or a heavier element makes up 5% of either band edge.

#### Which transitions are allowed

A transition's oscillator strength along an axis is f = ΔE |r|² / (ħ²/2m), with r the dipole between its two states, read from VASP's file WAVEDER. It is added up over degenerate levels, for one spin. ħ²/2m is 3.810 eV Å². Here and below, physical constants are CODATA's. V1 is the highest filled band and C1 the lowest empty one. Here a transition counts as allowed if f reaches 0.05 along some axis, as forbidden if it stays under 0.001, and as weak in between. These are the lowest at the points of the further run, among those from at most the 11 highest filled bands to at most the 7 lowest empty ones, with r²SCAN+rVV10's own energies.

At Γ:

| ΔE (eV) | From | To | r² along x, y, z (Å²) | f along x | f along y | f along z | Kind |
| --- | --- | --- | --- | --- | --- | --- | --- |
| 0.582 | V1 (Cu d 77% and O p 19%) | C1 (Cu d 57%, O p 15% and O s 11%) | 0.0062, 0.0183, 0.3126 | 0.0009 | 0.0028 | 0.0478 | weak |
| 0.693 | V2 (Cu d 78% and O p 17%) | C1 (Cu d 57%, O p 15% and O s 11%) | 0.0021, 0.0309, 0.0857 | 0.0004 | 0.0056 | 0.0156 | weak |
| 0.814 | V3 (Cu d 79% and O p 18%) | C1 (Cu d 57%, O p 15% and O s 11%) | 0.0011, 0.0098, 0.0804 | 0.0002 | 0.0021 | 0.0172 | weak |
| 0.840 | V4 (Cu d 80% and O p 14%) | C1 (Cu d 57%, O p 15% and O s 11%) | 0.1080, 0.0368, 0.0010 | 0.0238 | 0.0081 | 0.0002 | weak |
| 0.950 | V5 (Cu d 83% and O p 10%) | C1 (Cu d 57%, O p 15% and O s 11%) | 0.0178, 0.0097, 0.0162 | 0.0044 | 0.0024 | 0.0040 | weak |
| 0.959 | V6 (Cu d 80% and O p 13%) | C1 (Cu d 57%, O p 15% and O s 11%) | 0.0003, 0.0093, 0.1804 | 0.0001 | 0.0024 | 0.0454 | weak |
| 1.010 | V7 (Cu d 84%) | C1 (Cu d 57%, O p 15% and O s 11%) | 0.0011, 0.0156, 0.0201 | 0.0003 | 0.0041 | 0.0053 | weak |
| 1.060 | V1 (Cu d 77% and O p 19%) | C2 (V d 66% and O p 14%) | 0.0091, 0.0061, 0.1823 | 0.0025 | 0.0017 | 0.0507 | allowed |
| 1.078 | V8 (Cu d 81% and O p 10%) | C1 (Cu d 57%, O p 15% and O s 11%) | 0.0002, 0.0149, 0.0007 | 0.0001 | 0.0042 | 0.0002 | weak |
| 1.145 | V9 (Cu d 82% and O p 11%) | C1 (Cu d 57%, O p 15% and O s 11%) | 0.0614, 0.0065, 0.0011 | 0.0185 | 0.0020 | 0.0003 | weak |
| 1.171 | V2 (Cu d 78% and O p 17%) | C2 (V d 66% and O p 14%) | 0.1989, 0.0307, 0.0778 | 0.0612 | 0.0094 | 0.0239 | allowed |
| 1.219 | V10 (Cu d 85% and O p 10%) | C1 (Cu d 57%, O p 15% and O s 11%) | 0.0031, 0.0444, 0.1461 | 0.0010 | 0.0142 | 0.0467 | weak |

The lowest transition, at Γ, goes from Cu d 77% and O p 19% to Cu d 57%, O p 15% and O s 11%. It is weak, with f = 0.048 along z. The lowest allowed one at the points listed lies 0.478 eV higher, at Γ.

#### The spectrum

These are rows of VASP's imaginary part, every 0.1 eV and then every 0.5, on the 3×3×3 mesh, from just under the gap, before any shift.

```
  frequency dependent IMAGINARY DIELECTRIC FUNCTION (independent particle, no local field effects) density-density
     E(ev)      X         Y         Z
    0.300000    0.000013    0.000007    0.000056
    0.400000    0.000107    0.000296    0.004937
    0.500000    0.001407    0.004371    0.069769
    0.600000    0.003954    0.014070    0.147307
    0.700000    0.041019    0.041170    0.099003
    0.800000    0.277949    0.167024    0.210876
    0.900000    0.562537    0.414813    0.898366
    1.000000    1.279225    1.156865    2.525722
    1.100000    2.290614    1.656778    3.399856
    1.200000    3.085734    2.139006    3.541733
    1.300000    4.138719    3.250870    3.969474
    1.400000    4.327205    3.766748    5.078005
    1.500000    4.722759    4.280334    6.704335
    1.600000    4.340538    4.175847    7.309563
    1.700000    3.459646    3.845289    6.740725
    1.800000    3.253281    3.104530    5.762070
    1.900000    3.803076    3.007698    5.927151
    2.000000    3.938348    3.189356    5.511048
    2.100000    4.376343    3.858670    5.164429
    2.200000    4.734753    3.847428    4.581909
    2.300000    5.246692    4.106003    4.270906
    2.400000    5.454670    4.753426    4.814167
    2.500000    5.493044    5.136240    4.703847
    2.600000    5.502087    5.377330    4.002226
    2.700000    5.352909    5.284999    3.636067
    2.800000    5.580573    5.417263    4.154538
    2.900000    5.886248    5.824541    4.291671
    3.000000    5.554857    5.749689    4.369054
    3.100000    5.193112    5.566230    4.216551
    3.200000    5.145531    5.731607    3.883446
    3.300000    5.145141    5.474921    3.841943
    3.400000    4.827826    4.928524    3.633179
    3.500000    4.776434    4.894060    3.492015
    3.600000    4.902164    5.098177    3.509222
    3.700000    4.901103    4.971748    3.542908
    3.800000    4.715290    4.777834    3.336851
    3.900000    4.520155    4.655545    3.124756
    4.000000    4.389744    4.598851    3.260976
    4.100000    4.376106    4.600144    3.396013
    4.200000    4.376454    4.703932    3.165292
    4.300000    4.053101    4.525976    2.936234
    4.400000    3.753806    4.130032    2.964609
    4.500000    3.397613    3.700343    2.863733
    4.600000    3.060376    3.334533    2.734596
    4.700000    2.951540    3.215683    2.553497
    4.800000    2.940904    3.137901    2.407101
    4.900000    2.911597    2.961282    2.399861
    5.000000    2.684107    2.897412    2.385879
    5.100000    2.576507    2.810594    2.411950
    5.200000    2.641647    2.758226    2.486770
    5.300000    2.776256    2.847904    2.628347
    5.400000    2.679941    2.818473    2.716004
    5.500000    2.650390    2.692705    2.841610
    5.600000    2.598561    2.765762    2.900888
    5.700000    2.632648    2.834527    2.914165
    5.800000    2.702071    2.814487    2.799207
    5.900000    2.572829    2.716239    3.107452
    6.000000    2.548486    2.668918    3.502022
    6.100000    2.577386    2.635600    3.342954
    6.200000    2.504547    2.521260    3.113705
    6.300000    2.735127    2.715422    3.328211
    6.400000    2.946456    2.793148    3.522513
    6.500000    2.828084    2.696179    3.461953
    6.600000    2.855839    2.809858    3.555422
    6.700000    2.902449    2.851784    3.510538
    6.800000    2.876301    2.886602    3.423149
    6.900000    2.919966    2.841610    3.435096
    7.000000    2.921956    2.907603    3.499665
    7.100000    2.960674    3.081964    3.517775
    7.200000    3.058993    3.187036    3.503106
    7.300000    3.174934    3.154853    3.731543
    7.400000    3.262202    3.239048    3.870581
    7.500000    3.335749    3.413907    3.894165
    7.600000    3.406762    3.410062    4.132004
    7.700000    3.409982    3.393604    4.381856
    7.800000    3.410168    3.377863    4.398630
    7.900000    3.484297    3.493154    4.181105
    8.000000    3.426240    3.459749    3.882512
    8.100000    3.404829    3.458090    3.693273
    8.200000    3.564162    3.535994    3.550474
    8.300000    3.762076    3.712387    3.465275
    8.400000    3.805786    3.771538    3.341200
    8.500000    3.742406    3.669505    3.274737
    8.600000    3.717655    3.498962    3.259926
    8.700000    3.665912    3.368349    3.310115
    8.800000    3.711484    3.439301    3.383835
    8.900000    3.622849    3.428518    3.537283
    9.000000    3.516705    3.320305    3.574858
    9.100000    3.424750    3.302473    3.455600
    9.200000    3.562114    3.372145    3.437944
    9.300000    3.539765    3.336181    3.414322
    9.400000    3.421802    3.327887    3.421056
    9.500000    3.329443    3.245343    3.482668
    9.600000    3.257215    3.040481    3.587810
    9.700000    3.103821    3.011751    3.759564
    9.800000    3.054720    3.005757    3.722264
    9.900000    3.024696    2.922456    3.533506
   10.000000    3.002804    2.974361    3.434536
   10.100000    3.070286    3.063038    3.351869
   10.200000    3.117705    3.076644    3.169457
   10.300000    3.031388    3.081143    3.136433
   10.400000    3.030934    3.166986    3.157921
   10.500000    3.162364    3.200571    3.234740
   11.000000    3.009756    2.993433    2.847200
   11.500000    2.761716    2.817699    2.806558
   12.000000    2.482690    2.502830    2.706838
   12.500000    2.248117    2.309858    2.484100
   13.000000    2.144137    2.244553    2.494025
   13.500000    2.036528    2.188112    2.231863
   14.000000    2.115855    2.135545    2.011442
   14.500000    2.001794    2.011874    1.852675
   15.000000    1.840369    1.862735    1.910134
   15.500000    1.779672    1.699079    1.737583
   16.000000    1.687107    1.700808    1.558497
   16.500000    1.639579    1.623206    1.457648
   17.000000    1.509978    1.517276    1.413701
   17.500000    1.463963    1.447006    1.355269
   18.000000    1.390851    1.363799    1.313032
   18.500000    1.286970    1.248311    1.293484
   19.000000    1.230072    1.151198    1.196740
   19.500000    1.107175    1.078194    1.148064
   20.000000    1.011498    1.027589    1.082772
   20.500000    0.928922    0.915432    0.993416
   21.000000    0.845646    0.836664    0.913365
   21.500000    0.821050    0.839772    0.878911
   22.000000    0.750419    0.778805    0.823750
   22.500000    0.720498    0.738956    0.772668
   23.000000    0.719074    0.728029    0.769385
```

Every transition under 30 eV was moved up by the 1.069 eV that brings the gap to HSE06's, with its dipole kept, and ε₁ was found again. That takes the mean static permittivity from 7.85 to 6.15, with principal values from 5.74 to 6.49.

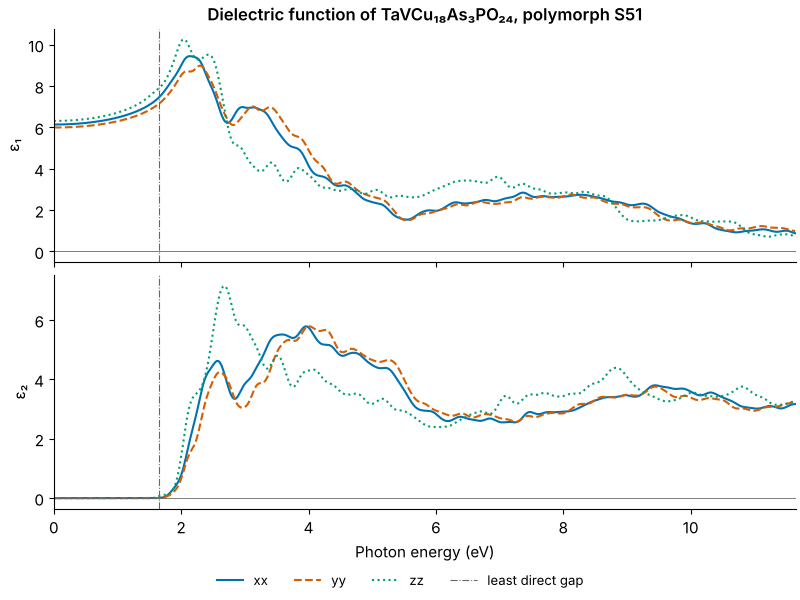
The real (top) and imaginary (bottom) diagonal parts of the dielectric tensor from independent transitions in r²SCAN+rVV10, moved up by 1.07 eV to HSE06's gap, smoothed by 0.05 eV.

The table gives the tensor that results, in the axes above, each value as a mean over 0.02 eV. The complex index is n + ik = √ε, the absorption coefficient is α = 4πk/λ, and the reflectance face on is |(√ε − 1)/(√ε + 1)|². In the table n, k and α are those of the mean of the tensor's diagonal, and R is the mean over its three principal polarisations.

| Energy (eV) | ε₁ xx | ε₁ yy | ε₁ zz | ε₁ xy | ε₁ xz | ε₁ yz | ε₂ xx | ε₂ yy | ε₂ zz | ε₂ xy | ε₂ xz | ε₂ yz | n | k | α (1/µm) | R (%) |
| --- | --- | --- | --- | --- | --- | --- | --- | --- | --- | --- | --- | --- | --- | --- | --- | --- |
| 0.0 | 6.14 | 5.99 | 6.31 | -0.15 | -0.22 | -0.22 | 0.00 | 0.00 | 0.00 | 0.00 | 0.00 | 0.00 | 2.480 | 0.000 | 0.00 | 18.1 |
| 0.5 | 6.22 | 6.06 | 6.40 | -0.15 | -0.23 | -0.23 | 0.00 | 0.00 | 0.00 | 0.00 | 0.00 | 0.00 | 2.495 | 0.000 | 0.00 | 18.3 |
| 0.7 | 6.29 | 6.13 | 6.49 | -0.16 | -0.24 | -0.24 | 0.00 | 0.00 | 0.00 | 0.00 | 0.00 | 0.00 | 2.511 | 0.000 | 0.00 | 18.5 |
| 0.8 | 6.34 | 6.18 | 6.55 | -0.17 | -0.25 | -0.25 | 0.00 | 0.00 | 0.00 | 0.00 | 0.00 | 0.00 | 2.522 | 0.000 | 0.00 | 18.7 |
| 0.9 | 6.40 | 6.23 | 6.63 | -0.17 | -0.25 | -0.25 | 0.00 | 0.00 | 0.00 | 0.00 | 0.00 | 0.00 | 2.534 | 0.000 | 0.00 | 18.8 |
| 1.0 | 6.48 | 6.30 | 6.71 | -0.18 | -0.26 | -0.26 | 0.00 | 0.00 | 0.00 | 0.00 | 0.00 | 0.00 | 2.549 | 0.000 | 0.00 | 19.0 |
| 1.1 | 6.56 | 6.37 | 6.81 | -0.19 | -0.28 | -0.27 | 0.00 | 0.00 | 0.00 | 0.00 | 0.00 | 0.00 | 2.566 | 0.000 | 0.00 | 19.3 |
| 1.2 | 6.66 | 6.46 | 6.94 | -0.20 | -0.29 | -0.29 | 0.00 | 0.00 | 0.00 | 0.00 | 0.00 | 0.00 | 2.585 | 0.000 | 0.00 | 19.5 |
| 1.3 | 6.77 | 6.56 | 7.08 | -0.22 | -0.31 | -0.30 | 0.00 | 0.00 | 0.00 | 0.00 | 0.00 | 0.00 | 2.609 | 0.000 | 0.00 | 19.8 |
| 1.4 | 6.91 | 6.69 | 7.26 | -0.24 | -0.34 | -0.32 | 0.00 | 0.00 | 0.00 | 0.00 | 0.00 | 0.00 | 2.637 | 0.000 | 0.00 | 20.2 |
| 1.5 | 7.09 | 6.84 | 7.51 | -0.26 | -0.37 | -0.33 | 0.00 | 0.00 | 0.00 | 0.00 | 0.00 | 0.00 | 2.673 | 0.000 | 0.00 | 20.7 |
| 1.6 | 7.30 | 7.02 | 7.78 | -0.29 | -0.42 | -0.36 | 0.00 | 0.00 | 0.00 | 0.00 | 0.00 | 0.00 | 2.714 | 0.000 | 0.00 | 21.3 |
| 1.7 | 7.59 | 7.26 | 8.01 | -0.33 | -0.50 | -0.43 | 0.01 | 0.02 | 0.13 | 0.00 | 0.01 | 0.04 | 2.761 | 0.009 | 0.16 | 21.9 |
| 1.8 | 8.03 | 7.60 | 8.51 | -0.40 | -0.62 | -0.51 | 0.10 | 0.07 | 0.11 | 0.00 | -0.02 | 0.03 | 2.837 | 0.016 | 0.29 | 22.8 |
| 1.9 | 8.45 | 8.01 | 9.33 | -0.51 | -0.80 | -0.64 | 0.38 | 0.23 | 0.32 | -0.06 | -0.14 | 0.02 | 2.932 | 0.053 | 1.02 | 24.0 |
| 2.0 | 9.01 | 8.56 | 10.30 | -0.63 | -0.93 | -0.88 | 0.69 | 0.58 | 1.31 | -0.16 | -0.44 | -0.16 | 3.051 | 0.141 | 2.86 | 25.5 |
| 2.1 | 9.51 | 8.76 | 10.17 | -0.64 | -0.81 | -0.78 | 1.63 | 1.42 | 2.95 | -0.45 | -0.83 | -0.59 | 3.096 | 0.324 | 6.89 | 26.6 |
| 2.2 | 9.39 | 8.70 | 9.34 | -0.48 | -0.53 | -0.50 | 2.48 | 1.68 | 3.48 | -0.45 | -1.12 | -0.53 | 3.052 | 0.417 | 9.30 | 26.5 |
| 2.3 | 9.31 | 9.11 | 9.25 | -0.66 | 0.05 | -0.64 | 3.45 | 2.47 | 3.61 | -0.64 | -1.20 | -0.54 | 3.080 | 0.516 | 12.03 | 27.2 |
| 2.4 | 8.43 | 8.64 | 9.54 | -0.37 | 0.36 | -0.59 | 4.22 | 3.45 | 4.24 | -1.00 | -0.67 | -0.79 | 3.049 | 0.651 | 15.84 | 27.5 |
| 2.5 | 7.84 | 8.09 | 9.47 | -0.14 | 0.04 | -0.41 | 4.47 | 3.95 | 5.59 | -0.98 | -0.45 | -0.93 | 3.011 | 0.775 | 19.64 | 27.8 |
| 2.6 | 6.87 | 7.21 | 8.26 | 0.15 | 0.04 | -0.24 | 4.72 | 4.32 | 6.95 | -1.18 | -0.69 | -1.00 | 2.882 | 0.925 | 24.38 | 27.6 |
| 2.7 | 6.13 | 6.54 | 6.51 | 0.71 | 0.21 | 0.01 | 4.03 | 4.11 | 7.27 | -0.88 | -0.62 | -1.20 | 2.701 | 0.951 | 26.01 | 26.3 |
| 2.8 | 6.35 | 6.00 | 5.12 | 0.65 | 0.33 | 0.58 | 3.30 | 3.58 | 6.40 | -0.35 | -0.63 | -0.88 | 2.564 | 0.864 | 24.51 | 24.5 |
| 2.9 | 6.99 | 6.31 | 5.21 | 0.38 | 0.53 | 0.34 | 3.41 | 3.04 | 5.73 | -0.23 | -0.36 | -0.40 | 2.603 | 0.780 | 22.93 | 24.0 |
| 3.0 | 6.95 | 6.68 | 4.71 | 0.32 | 0.27 | 0.19 | 3.91 | 3.02 | 5.89 | -0.38 | -0.06 | -0.56 | 2.605 | 0.820 | 24.94 | 24.5 |
| 3.1 | 6.98 | 7.09 | 4.22 | 0.53 | 0.01 | 0.36 | 4.03 | 3.37 | 5.40 | -0.28 | -0.28 | -0.59 | 2.601 | 0.819 | 25.75 | 24.5 |
| 3.2 | 6.92 | 6.85 | 3.90 | 0.34 | 0.22 | 0.45 | 4.51 | 3.94 | 5.06 | 0.03 | -0.40 | -0.31 | 2.578 | 0.873 | 28.31 | 24.6 |
| 3.3 | 6.82 | 6.80 | 3.88 | 0.00 | 0.24 | 0.18 | 4.81 | 3.81 | 4.37 | -0.21 | -0.32 | -0.24 | 2.560 | 0.846 | 28.30 | 23.8 |
| 3.4 | 6.41 | 7.05 | 4.40 | 0.26 | 0.29 | 0.17 | 5.38 | 4.32 | 4.38 | -0.57 | -0.28 | -0.36 | 2.601 | 0.902 | 31.10 | 24.7 |
| 3.5 | 5.86 | 6.75 | 4.07 | 0.63 | 0.25 | 0.18 | 5.49 | 4.95 | 4.92 | -0.35 | -0.20 | -0.46 | 2.561 | 0.999 | 35.46 | 25.4 |
| 3.6 | 5.45 | 6.27 | 3.35 | 0.56 | 0.18 | 0.38 | 5.52 | 5.22 | 4.55 | -0.09 | -0.24 | -0.47 | 2.469 | 1.033 | 37.70 | 24.8 |
| 3.7 | 5.08 | 5.78 | 3.40 | 0.52 | 0.25 | 0.44 | 5.43 | 5.37 | 3.79 | -0.02 | -0.31 | -0.26 | 2.404 | 1.012 | 37.95 | 23.7 |
| 3.8 | 5.03 | 5.57 | 4.05 | 0.39 | 0.26 | 0.26 | 5.37 | 5.23 | 3.74 | 0.07 | -0.28 | -0.20 | 2.421 | 0.987 | 38.03 | 23.5 |
| 3.9 | 4.82 | 5.48 | 3.98 | 0.35 | 0.37 | 0.26 | 5.73 | 5.58 | 4.26 | -0.04 | -0.38 | -0.36 | 2.430 | 1.069 | 42.24 | 24.6 |
| 4.0 | 4.11 | 4.89 | 3.71 | 0.50 | 0.60 | 0.42 | 5.81 | 5.84 | 4.27 | 0.03 | -0.24 | -0.35 | 2.348 | 1.130 | 45.82 | 24.8 |
| 4.1 | 3.70 | 4.40 | 3.41 | 0.39 | 0.56 | 0.50 | 5.41 | 5.68 | 4.38 | 0.19 | 0.09 | -0.23 | 2.266 | 1.138 | 47.29 | 24.3 |
| 4.2 | 3.65 | 4.20 | 3.07 | 0.33 | 0.29 | 0.43 | 5.16 | 5.61 | 4.09 | 0.16 | 0.13 | -0.10 | 2.212 | 1.119 | 47.65 | 23.5 |
| 4.3 | 3.53 | 3.74 | 3.10 | 0.32 | 0.25 | 0.35 | 5.18 | 5.71 | 3.88 | 0.25 | -0.03 | -0.21 | 2.176 | 1.131 | 49.30 | 23.3 |
| 4.4 | 3.20 | 3.24 | 2.98 | 0.12 | 0.41 | 0.63 | 5.06 | 5.28 | 3.82 | 0.34 | -0.04 | -0.25 | 2.098 | 1.124 | 50.15 | 22.7 |
| 4.5 | 3.17 | 3.32 | 2.91 | -0.05 | 0.44 | 0.70 | 4.76 | 4.87 | 3.56 | 0.15 | 0.18 | 0.16 | 2.066 | 1.064 | 48.54 | 21.5 |
| 4.6 | 3.21 | 3.42 | 3.02 | 0.01 | 0.26 | 0.38 | 4.84 | 4.97 | 3.48 | -0.01 | 0.26 | 0.29 | 2.085 | 1.062 | 49.51 | 21.5 |
| 4.7 | 2.99 | 3.14 | 3.03 | 0.10 | 0.16 | 0.26 | 4.91 | 5.06 | 3.50 | -0.05 | 0.23 | 0.19 | 2.059 | 1.090 | 51.91 | 21.8 |
| 4.8 | 2.69 | 2.88 | 2.86 | 0.15 | 0.10 | 0.23 | 4.86 | 4.91 | 3.53 | -0.06 | 0.19 | 0.17 | 2.007 | 1.104 | 53.72 | 21.7 |
| 4.9 | 2.47 | 2.75 | 2.75 | 0.16 | 0.07 | 0.16 | 4.63 | 4.76 | 3.25 | -0.09 | 0.16 | 0.12 | 1.954 | 1.078 | 53.54 | 20.9 |
| 5.0 | 2.39 | 2.66 | 2.95 | 0.30 | 0.03 | 0.20 | 4.48 | 4.64 | 3.14 | -0.17 | 0.08 | 0.02 | 1.942 | 1.052 | 53.33 | 20.5 |
| 5.1 | 2.32 | 2.57 | 3.00 | 0.47 | 0.11 | 0.31 | 4.36 | 4.57 | 3.31 | -0.07 | 0.05 | 0.08 | 1.934 | 1.055 | 54.52 | 20.6 |
| 5.2 | 2.22 | 2.48 | 2.72 | 0.59 | 0.10 | 0.24 | 4.41 | 4.64 | 3.36 | 0.11 | 0.09 | 0.17 | 1.909 | 1.083 | 57.07 | 20.9 |
| 5.3 | 1.85 | 2.13 | 2.58 | 0.49 | 0.12 | 0.22 | 4.31 | 4.66 | 3.07 | 0.41 | 0.05 | 0.13 | 1.838 | 1.092 | 58.64 | 20.6 |
| 5.4 | 1.64 | 1.73 | 2.72 | 0.27 | 0.18 | 0.27 | 3.97 | 4.45 | 2.95 | 0.44 | 0.12 | 0.19 | 1.778 | 1.065 | 58.30 | 19.9 |
| 5.5 | 1.54 | 1.49 | 2.67 | 0.21 | 0.12 | 0.19 | 3.65 | 3.99 | 2.95 | 0.40 | 0.22 | 0.29 | 1.719 | 1.027 | 57.27 | 18.9 |
| 5.6 | 1.55 | 1.51 | 2.62 | 0.15 | 0.03 | 0.11 | 3.27 | 3.58 | 2.82 | 0.43 | 0.22 | 0.27 | 1.678 | 0.961 | 54.53 | 17.3 |
| 5.7 | 1.76 | 1.69 | 2.62 | 0.03 | 0.00 | 0.07 | 3.00 | 3.25 | 2.67 | 0.44 | 0.21 | 0.27 | 1.677 | 0.886 | 51.19 | 15.8 |
| 5.8 | 1.94 | 1.85 | 2.70 | -0.06 | -0.07 | 0.00 | 2.95 | 3.22 | 2.50 | 0.33 | 0.19 | 0.29 | 1.698 | 0.850 | 49.99 | 15.3 |
| 5.9 | 2.01 | 1.83 | 2.87 | 0.05 | -0.12 | -0.09 | 2.94 | 3.07 | 2.40 | 0.22 | 0.16 | 0.28 | 1.706 | 0.821 | 49.12 | 15.0 |
| 6.0 | 1.94 | 1.96 | 3.00 | 0.09 | -0.19 | -0.19 | 2.85 | 2.94 | 2.39 | 0.37 | 0.08 | 0.18 | 1.713 | 0.796 | 48.42 | 14.7 |
| 6.1 | 2.05 | 2.03 | 3.13 | -0.03 | -0.18 | -0.17 | 2.64 | 2.87 | 2.40 | 0.41 | -0.03 | 0.04 | 1.728 | 0.762 | 47.14 | 14.2 |
| 6.2 | 2.26 | 2.12 | 3.25 | -0.13 | -0.10 | -0.09 | 2.57 | 2.78 | 2.41 | 0.37 | -0.11 | 0.02 | 1.757 | 0.737 | 46.29 | 14.0 |
| 6.3 | 2.41 | 2.28 | 3.40 | -0.14 | -0.02 | -0.12 | 2.69 | 2.77 | 2.53 | 0.27 | -0.10 | 0.05 | 1.801 | 0.740 | 47.24 | 14.4 |
| 6.4 | 2.33 | 2.27 | 3.42 | -0.12 | -0.01 | -0.19 | 2.76 | 2.88 | 2.66 | 0.29 | -0.08 | -0.06 | 1.805 | 0.766 | 49.69 | 14.9 |
| 6.5 | 2.32 | 2.21 | 3.45 | -0.16 | 0.01 | -0.09 | 2.66 | 2.77 | 2.77 | 0.29 | -0.10 | -0.19 | 1.799 | 0.759 | 50.04 | 14.7 |
| 6.6 | 2.37 | 2.36 | 3.40 | -0.18 | 0.06 | 0.07 | 2.64 | 2.69 | 2.86 | 0.30 | -0.11 | -0.17 | 1.811 | 0.754 | 50.44 | 14.6 |
| 6.7 | 2.44 | 2.42 | 3.36 | -0.30 | 0.12 | 0.09 | 2.58 | 2.81 | 2.94 | 0.29 | -0.07 | -0.07 | 1.823 | 0.761 | 51.70 | 14.9 |
| 6.8 | 2.52 | 2.35 | 3.28 | -0.35 | 0.12 | 0.07 | 2.68 | 2.84 | 2.86 | 0.12 | -0.04 | -0.10 | 1.818 | 0.768 | 52.91 | 15.0 |
| 6.9 | 2.41 | 2.30 | 3.55 | -0.22 | 0.16 | 0.19 | 2.67 | 2.79 | 2.84 | 0.06 | -0.01 | -0.11 | 1.823 | 0.758 | 53.00 | 14.9 |
| 7.0 | 2.47 | 2.31 | 3.65 | -0.22 | 0.17 | 0.25 | 2.55 | 2.68 | 3.24 | 0.13 | 0.08 | 0.05 | 1.844 | 0.766 | 54.33 | 15.1 |
| 7.1 | 2.58 | 2.38 | 3.28 | -0.27 | 0.09 | 0.11 | 2.55 | 2.67 | 3.52 | 0.09 | 0.15 | 0.17 | 1.838 | 0.793 | 57.10 | 15.3 |
| 7.2 | 2.61 | 2.38 | 3.01 | -0.28 | 0.01 | 0.02 | 2.57 | 2.60 | 3.24 | 0.04 | 0.09 | 0.09 | 1.808 | 0.775 | 56.52 | 14.8 |
| 7.3 | 2.80 | 2.60 | 3.26 | -0.28 | 0.07 | 0.04 | 2.54 | 2.56 | 3.16 | -0.01 | 0.06 | 0.05 | 1.854 | 0.743 | 54.96 | 14.7 |
| 7.4 | 2.87 | 2.63 | 3.28 | -0.23 | 0.07 | 0.07 | 2.84 | 2.78 | 3.43 | -0.07 | 0.15 | 0.05 | 1.888 | 0.799 | 59.91 | 15.9 |
| 7.5 | 2.64 | 2.52 | 3.06 | -0.17 | -0.01 | 0.04 | 2.92 | 2.75 | 3.51 | -0.06 | 0.16 | 0.12 | 1.850 | 0.827 | 62.90 | 15.9 |
| 7.6 | 2.64 | 2.63 | 3.02 | -0.19 | -0.09 | -0.05 | 2.80 | 2.72 | 3.46 | -0.05 | 0.13 | 0.06 | 1.849 | 0.809 | 62.29 | 15.6 |
| 7.7 | 2.69 | 2.64 | 2.92 | -0.16 | -0.11 | 0.02 | 2.89 | 2.84 | 3.58 | -0.08 | 0.02 | -0.01 | 1.857 | 0.835 | 65.16 | 16.1 |
| 7.8 | 2.62 | 2.62 | 2.78 | -0.15 | 0.00 | 0.08 | 2.90 | 2.87 | 3.47 | -0.09 | 0.00 | 0.02 | 1.838 | 0.838 | 66.23 | 16.0 |
| 7.9 | 2.65 | 2.58 | 2.81 | -0.11 | 0.00 | 0.09 | 2.89 | 2.87 | 3.42 | -0.13 | 0.08 | 0.10 | 1.836 | 0.833 | 66.71 | 15.9 |
| 8.0 | 2.64 | 2.66 | 2.86 | -0.03 | -0.03 | -0.01 | 2.91 | 2.84 | 3.42 | -0.07 | 0.08 | 0.16 | 1.846 | 0.828 | 67.16 | 15.9 |
| 8.1 | 2.68 | 2.76 | 2.85 | -0.09 | -0.06 | -0.09 | 2.92 | 2.95 | 3.53 | 0.01 | 0.08 | 0.10 | 1.863 | 0.841 | 69.07 | 16.3 |
| 8.2 | 2.74 | 2.73 | 2.79 | -0.15 | -0.09 | -0.10 | 2.99 | 3.14 | 3.51 | -0.04 | 0.07 | 0.01 | 1.867 | 0.859 | 71.43 | 16.6 |
| 8.3 | 2.75 | 2.59 | 2.90 | -0.13 | -0.14 | -0.05 | 3.09 | 3.18 | 3.55 | -0.11 | 0.05 | -0.02 | 1.874 | 0.874 | 73.54 | 16.9 |
| 8.4 | 2.71 | 2.60 | 2.87 | -0.06 | -0.15 | -0.04 | 3.21 | 3.16 | 3.80 | -0.13 | -0.03 | -0.01 | 1.881 | 0.902 | 76.75 | 17.4 |
| 8.5 | 2.64 | 2.63 | 2.72 | -0.02 | -0.11 | -0.05 | 3.28 | 3.31 | 3.88 | -0.07 | -0.09 | -0.04 | 1.878 | 0.929 | 80.04 | 17.8 |
| 8.6 | 2.57 | 2.47 | 2.70 | -0.03 | -0.03 | 0.01 | 3.36 | 3.43 | 3.94 | -0.05 | -0.11 | -0.09 | 1.870 | 0.956 | 83.34 | 18.2 |
| 8.7 | 2.47 | 2.36 | 2.62 | -0.05 | 0.00 | 0.05 | 3.41 | 3.40 | 4.23 | -0.03 | -0.03 | -0.06 | 1.860 | 0.990 | 87.26 | 18.7 |
| 8.8 | 2.40 | 2.30 | 2.24 | -0.06 | -0.05 | 0.09 | 3.39 | 3.38 | 4.41 | -0.04 | -0.03 | -0.06 | 1.830 | 1.019 | 90.87 | 19.0 |
| 8.9 | 2.38 | 2.32 | 1.83 | -0.05 | -0.03 | 0.12 | 3.44 | 3.42 | 4.36 | -0.04 | -0.09 | -0.01 | 1.803 | 1.037 | 93.55 | 19.3 |
| 9.0 | 2.26 | 2.19 | 1.52 | -0.05 | 0.03 | 0.11 | 3.48 | 3.51 | 4.08 | -0.02 | -0.06 | 0.05 | 1.759 | 1.049 | 95.68 | 19.4 |
| 9.1 | 2.23 | 2.13 | 1.46 | -0.08 | 0.02 | 0.07 | 3.40 | 3.44 | 3.82 | 0.02 | -0.03 | 0.08 | 1.730 | 1.027 | 94.75 | 18.8 |
| 9.2 | 2.31 | 2.14 | 1.45 | -0.16 | 0.00 | 0.04 | 3.44 | 3.46 | 3.64 | 0.00 | -0.02 | 0.06 | 1.731 | 1.015 | 94.62 | 18.6 |
| 9.3 | 2.32 | 2.15 | 1.49 | -0.17 | -0.01 | 0.07 | 3.63 | 3.58 | 3.51 | -0.07 | -0.04 | 0.08 | 1.742 | 1.025 | 96.61 | 18.8 |
| 9.4 | 2.13 | 1.98 | 1.49 | -0.18 | 0.02 | 0.00 | 3.81 | 3.76 | 3.44 | -0.10 | -0.05 | 0.12 | 1.730 | 1.062 | 101.17 | 19.4 |
| 9.5 | 1.88 | 1.70 | 1.51 | -0.18 | 0.03 | -0.03 | 3.78 | 3.74 | 3.32 | -0.20 | -0.03 | 0.06 | 1.687 | 1.071 | 103.10 | 19.3 |
| 9.6 | 1.79 | 1.54 | 1.60 | -0.07 | 0.05 | -0.02 | 3.74 | 3.62 | 3.26 | -0.23 | -0.03 | 0.05 | 1.666 | 1.063 | 103.39 | 19.1 |
| 9.7 | 1.66 | 1.47 | 1.70 | -0.03 | 0.05 | -0.02 | 3.69 | 3.44 | 3.27 | -0.20 | 0.03 | 0.01 | 1.649 | 1.052 | 103.40 | 18.8 |
| 9.8 | 1.63 | 1.56 | 1.75 | 0.00 | -0.01 | 0.04 | 3.67 | 3.38 | 3.33 | -0.22 | 0.01 | 0.02 | 1.655 | 1.046 | 103.89 | 18.7 |
| 9.9 | 1.48 | 1.50 | 1.77 | 0.05 | 0.01 | 0.02 | 3.70 | 3.47 | 3.44 | -0.19 | -0.02 | 0.07 | 1.652 | 1.070 | 107.38 | 19.2 |
| 10.0 | 1.35 | 1.37 | 1.66 | 0.08 | 0.04 | 0.01 | 3.59 | 3.39 | 3.56 | -0.15 | -0.01 | 0.07 | 1.622 | 1.083 | 109.77 | 19.4 |
| 10.1 | 1.32 | 1.38 | 1.49 | 0.07 | 0.07 | -0.02 | 3.47 | 3.29 | 3.53 | -0.11 | 0.02 | 0.09 | 1.597 | 1.074 | 109.97 | 19.1 |
| 10.2 | 1.39 | 1.42 | 1.46 | 0.06 | 0.04 | -0.02 | 3.46 | 3.33 | 3.45 | -0.09 | 0.08 | 0.06 | 1.600 | 1.066 | 110.18 | 18.9 |
| 10.3 | 1.28 | 1.31 | 1.44 | 0.01 | -0.03 | -0.03 | 3.59 | 3.38 | 3.44 | -0.04 | 0.11 | 0.08 | 1.592 | 1.090 | 113.79 | 19.5 |
| 10.4 | 1.09 | 1.22 | 1.44 | -0.06 | -0.09 | -0.05 | 3.49 | 3.33 | 3.40 | -0.14 | 0.05 | 0.04 | 1.562 | 1.091 | 114.98 | 19.4 |
| 10.5 | 1.03 | 1.13 | 1.46 | 0.04 | -0.07 | -0.02 | 3.40 | 3.32 | 3.44 | -0.22 | 0.00 | 0.03 | 1.549 | 1.093 | 116.28 | 19.5 |
| 10.6 | 0.98 | 0.99 | 1.46 | 0.11 | -0.04 | -0.01 | 3.31 | 3.18 | 3.50 | -0.18 | 0.03 | 0.07 | 1.527 | 1.090 | 117.06 | 19.4 |
| 10.7 | 0.91 | 1.07 | 1.42 | 0.13 | -0.13 | -0.07 | 3.21 | 3.00 | 3.64 | -0.16 | 0.03 | 0.10 | 1.517 | 1.082 | 117.33 | 19.2 |
| 10.8 | 0.96 | 1.14 | 1.19 | 0.17 | -0.14 | -0.12 | 3.07 | 3.03 | 3.80 | -0.13 | -0.09 | 0.03 | 1.512 | 1.091 | 119.45 | 19.4 |
| 10.9 | 1.00 | 1.09 | 0.89 | 0.17 | -0.04 | -0.08 | 3.06 | 2.98 | 3.66 | -0.07 | -0.14 | -0.02 | 1.480 | 1.093 | 120.73 | 19.4 |
| 11.0 | 1.01 | 1.18 | 0.82 | 0.16 | 0.02 | -0.03 | 3.01 | 2.92 | 3.49 | -0.06 | -0.09 | 0.00 | 1.467 | 1.071 | 119.43 | 18.9 |
| 11.1 | 1.08 | 1.24 | 0.79 | 0.17 | 0.02 | -0.07 | 3.02 | 3.00 | 3.42 | -0.04 | -0.05 | 0.03 | 1.474 | 1.066 | 119.98 | 18.8 |
| 11.2 | 1.06 | 1.19 | 0.68 | 0.18 | 0.02 | -0.06 | 3.10 | 3.08 | 3.29 | -0.01 | -0.07 | -0.02 | 1.464 | 1.079 | 122.45 | 19.2 |
| 11.3 | 0.96 | 1.14 | 0.76 | 0.17 | 0.05 | -0.04 | 3.10 | 3.06 | 3.14 | 0.02 | -0.02 | 0.01 | 1.448 | 1.070 | 122.59 | 18.9 |
| 11.4 | 0.95 | 1.16 | 0.82 | 0.14 | 0.01 | -0.09 | 3.00 | 3.10 | 3.14 | 0.05 | 0.01 | 0.02 | 1.451 | 1.062 | 122.70 | 18.7 |
| 11.5 | 1.03 | 1.09 | 0.84 | 0.14 | -0.03 | -0.11 | 3.06 | 3.18 | 3.17 | 0.02 | 0.00 | -0.05 | 1.462 | 1.072 | 124.96 | 19.0 |
| 11.6 | 0.92 | 1.01 | 0.77 | 0.20 | -0.06 | -0.06 | 3.18 | 3.22 | 3.26 | 0.08 | -0.05 | -0.10 | 1.457 | 1.105 | 129.96 | 19.8 |
| 12.0 | 0.71 | 0.72 | 0.62 | -0.01 | 0.07 | 0.01 | 2.98 | 2.98 | 2.78 | 0.13 | -0.03 | 0.00 | 1.356 | 1.074 | 130.61 | 19.1 |
| 12.5 | 0.35 | 0.39 | 0.61 | 0.04 | 0.04 | 0.04 | 2.87 | 2.87 | 2.78 | -0.07 | 0.02 | 0.06 | 1.289 | 1.102 | 139.57 | 20.1 |
| 13.0 | 0.25 | 0.29 | 0.25 | -0.05 | -0.01 | -0.11 | 2.53 | 2.51 | 2.80 | 0.05 | 0.09 | 0.03 | 1.203 | 1.087 | 143.29 | 20.3 |
| 13.5 | 0.24 | 0.30 | 0.27 | -0.01 | -0.10 | -0.07 | 2.32 | 2.36 | 2.52 | -0.01 | -0.02 | -0.07 | 1.158 | 1.036 | 141.69 | 19.2 |
| 14.0 | 0.33 | 0.33 | 0.21 | 0.05 | -0.08 | -0.04 | 2.17 | 2.27 | 2.48 | 0.10 | -0.01 | -0.03 | 1.143 | 1.008 | 143.07 | 18.5 |
| 14.5 | 0.33 | 0.31 | 0.06 | -0.06 | -0.07 | -0.05 | 2.05 | 2.23 | 2.21 | 0.15 | -0.10 | -0.05 | 1.098 | 0.986 | 144.87 | 18.3 |
| 15.0 | 0.40 | 0.29 | 0.03 | -0.10 | 0.01 | 0.01 | 2.07 | 2.10 | 2.03 | -0.04 | -0.07 | -0.09 | 1.077 | 0.959 | 145.77 | 17.8 |
| 15.5 | 0.22 | 0.18 | 0.05 | -0.02 | 0.01 | 0.01 | 2.04 | 2.02 | 1.89 | -0.07 | -0.06 | -0.06 | 1.034 | 0.958 | 150.56 | 18.2 |
| 16.0 | 0.12 | 0.08 | 0.09 | 0.02 | 0.08 | 0.09 | 1.89 | 1.90 | 1.92 | -0.04 | -0.07 | -0.08 | 1.001 | 0.950 | 154.10 | 18.4 |
| 16.5 | 0.14 | 0.18 | 0.02 | 0.07 | 0.08 | 0.11 | 1.80 | 1.70 | 1.73 | -0.02 | 0.00 | -0.02 | 0.965 | 0.903 | 151.05 | 17.5 |
| 17.0 | 0.12 | 0.15 | -0.03 | 0.03 | 0.02 | 0.07 | 1.68 | 1.71 | 1.60 | -0.01 | 0.02 | 0.04 | 0.934 | 0.890 | 153.30 | 17.7 |
| 17.5 | 0.13 | 0.12 | 0.03 | -0.01 | 0.05 | 0.10 | 1.65 | 1.62 | 1.49 | 0.00 | 0.02 | 0.06 | 0.917 | 0.863 | 153.15 | 17.1 |
| 18.0 | 0.05 | 0.05 | 0.05 | -0.01 | 0.00 | 0.01 | 1.53 | 1.54 | 1.42 | -0.02 | 0.04 | 0.05 | 0.879 | 0.850 | 155.11 | 17.4 |
| 18.5 | 0.06 | 0.04 | 0.07 | 0.02 | 0.02 | 0.00 | 1.45 | 1.46 | 1.38 | -0.03 | 0.00 | 0.06 | 0.862 | 0.828 | 155.25 | 17.0 |
| 19.0 | -0.01 | -0.04 | 0.07 | -0.02 | -0.01 | -0.02 | 1.40 | 1.40 | 1.33 | -0.04 | -0.01 | 0.00 | 0.831 | 0.829 | 159.64 | 17.7 |
| 19.5 | -0.05 | -0.05 | 0.07 | 0.01 | 0.03 | 0.02 | 1.32 | 1.27 | 1.30 | -0.06 | 0.00 | 0.00 | 0.801 | 0.807 | 159.51 | 17.8 |
| 20.0 | -0.01 | -0.01 | 0.03 | 0.06 | 0.00 | 0.02 | 1.22 | 1.15 | 1.19 | -0.06 | -0.02 | -0.01 | 0.771 | 0.771 | 156.25 | 17.3 |
| 20.5 | -0.08 | -0.02 | 0.01 | 0.06 | 0.02 | 0.01 | 1.13 | 1.08 | 1.15 | -0.03 | -0.02 | -0.01 | 0.739 | 0.760 | 157.83 | 17.9 |
| 21.0 | -0.07 | -0.02 | -0.04 | 0.09 | 0.01 | 0.03 | 1.02 | 1.03 | 1.11 | 0.00 | -0.04 | 0.00 | 0.711 | 0.741 | 157.62 | 18.3 |
| 21.5 | -0.04 | 0.00 | -0.01 | 0.07 | 0.06 | 0.05 | 0.95 | 0.93 | 1.00 | 0.04 | 0.03 | 0.00 | 0.686 | 0.699 | 152.22 | 17.8 |
| 22.0 | -0.02 | 0.01 | -0.01 | 0.07 | 0.06 | 0.04 | 0.85 | 0.84 | 0.92 | 0.03 | 0.06 | 0.06 | 0.656 | 0.662 | 147.57 | 17.8 |
| 22.5 | 0.04 | 0.06 | 0.00 | 0.03 | 0.00 | 0.02 | 0.81 | 0.84 | 0.89 | 0.06 | 0.06 | 0.07 | 0.663 | 0.640 | 145.84 | 16.6 |
| 23.0 | 0.04 | 0.05 | 0.00 | 0.02 | 0.00 | 0.00 | 0.75 | 0.78 | 0.83 | 0.05 | 0.04 | 0.06 | 0.641 | 0.616 | 143.65 | 16.6 |
| 23.5 | 0.05 | 0.08 | 0.00 | 0.03 | -0.02 | -0.02 | 0.73 | 0.73 | 0.78 | 0.04 | 0.05 | 0.05 | 0.630 | 0.593 | 141.35 | 16.3 |
| 24.0 | 0.08 | 0.08 | 0.02 | 0.04 | -0.03 | -0.04 | 0.73 | 0.74 | 0.77 | 0.05 | 0.03 | 0.05 | 0.635 | 0.587 | 142.82 | 15.9 |

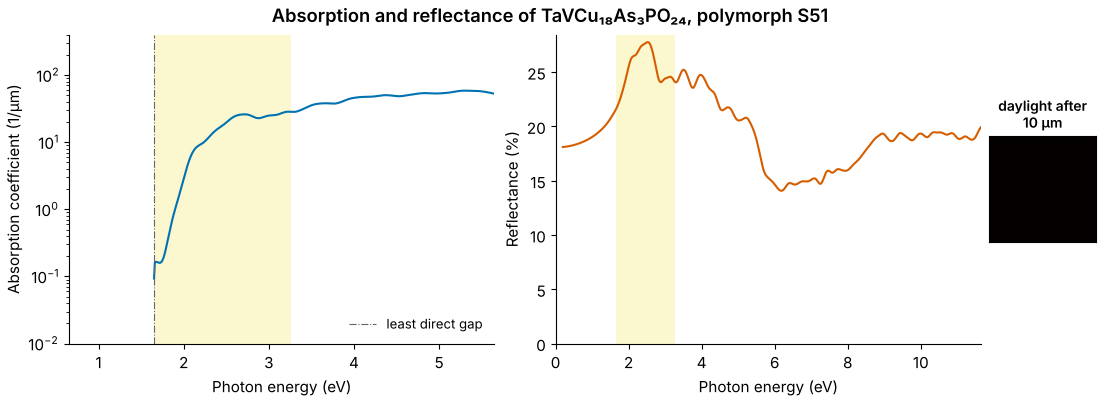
The absorption coefficient of the mean permittivity (left), and the reflectance face on as a mean over polarisations, smoothed by 0.05 eV (middle), moved up by 1.07 eV to HSE06's gap. Yellow marks the visible range. The square is the colour of daylight after 10 µm of the crystal, with no loss to reflection.

Daylight that has passed 10 µm of the crystal has the CIELAB coordinates L* 0, a* 1, b* 0, which is black. With no shift it has L* 0, a* 0, b* 0, which is black. Daylight and the eye are the CIE's standards, D65 and the observer of 1931.

These are the most prominent peaks of the mean ε₂ between bands below 12 eV, after smoothing by 0.1 eV. The shares are those of the transitions within 0.25 eV of each, by the shells on which they start and end.

| Energy (eV) | ε₂ | Largest shares |
| --- | --- | --- |
| 2.64 | 5.02 | Cu d → V d 29%, Cu d → Cu d 20% and Cu d → O p 15% |
| 4.00 | 5.19 | Cu d → O p 21%, Cu d → V d 19% and Cu d → Cu d 19% |
| 8.86 | 3.71 | Cu d → O p 12%, O p → O p 12% and O p → Cu d 8% |

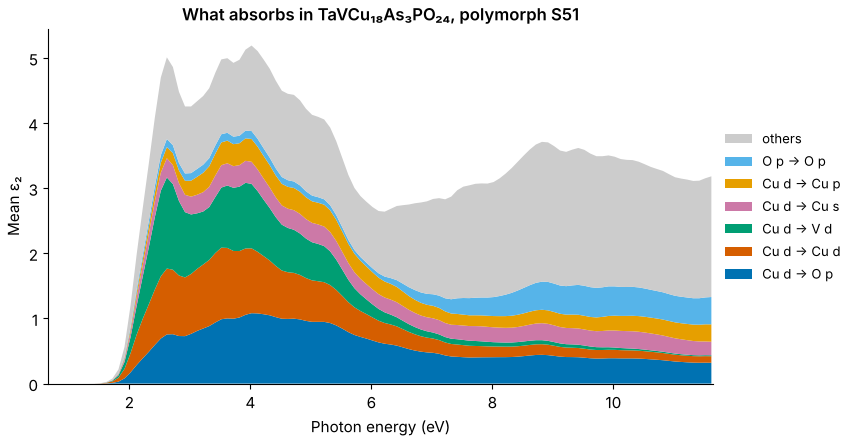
The mean ε₂, moved up by 1.07 eV to HSE06's gap, smoothed by 0.1 eV and split by the shells on which its transitions start and end. The shares are those at the coarser mesh's points, by the states' weights in the atoms' spheres.

#### Energy loss and films

A fast electron loses energy in proportion to −Im(1/ε), which peaks at a plasmon, where ε₁ passes through zero. A peak at which ε₁ stays far from zero comes from transitions between bands, and the main plasmon can lie above the range shown. Local fields, which are left out, move such peaks, and transitions above 30 eV count here only by their static part. The curve is highest near the end of its range, and isn't reliable there, since local fields can damp such a rise strongly and the calculated bands are running out.

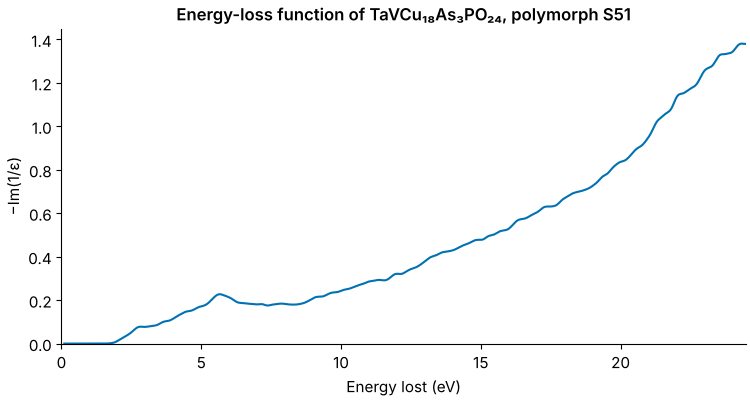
The loss function of the mean permittivity, as fast electrons would see it at small angles, moved up by 1.07 eV to HSE06's gap, smoothed by 0.1 eV.

A free-standing film of thickness d passes the share |(1 − r²) e^(iδ) / (1 − r² e^(2iδ))|² of the light, with r = (√ε − 1)/(√ε + 1) and δ = 2π √ε d/λ. The table gives it in %, for the mean permittivity.

| Wavelength (nm) | 50 nm | 200 nm | 1000 nm |
| --- | --- | --- | --- |
| 193 | 7.2 | 0.0 | 0.0 |
| 248 | 5.8 | 0.0 | 0.0 |
| 355 | 11.5 | 0.1 | 0.0 |
| 405 | 17.6 | 0.4 | 0.0 |
| 486 | 16.9 | 0.7 | 0.0 |
| 589 | 27.5 | 14.5 | 0.0 |
| 656 | 37.0 | 50.5 | 27.3 |
| 1064 | 63.7 | 98.9 | 79.4 |
| 1550 | 78.7 | 52.8 | 63.4 |
| 2500 | 90.6 | 50.2 | 100.0 |

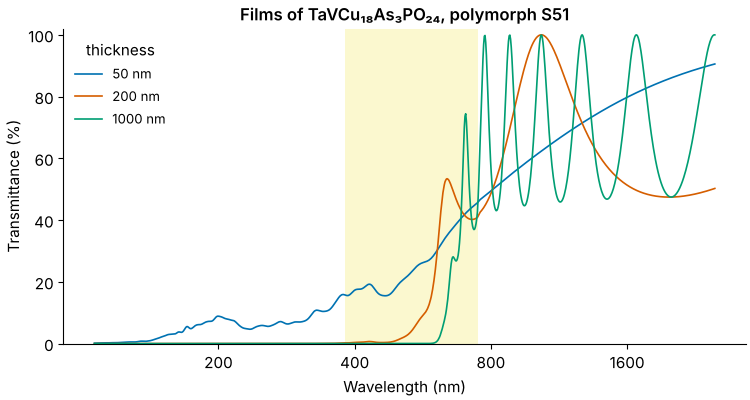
The transmittance of free-standing films of fine grains, with their interference fringes, moved up by 1.07 eV to HSE06's gap. Yellow marks the visible range.

#### Refractive index

Under the gap the principal indices are the roots of the tensor's eigenvalues, and the birefringence is the greatest less the least. The lattice's part, which lowers the index in the infrared, is left out.

| Wavelength (nm) | Least | Middle | Greatest | Mean | Birefringence |
| --- | --- | --- | --- | --- | --- |
| 1064 | 2.471 | 2.594 | 2.666 | 2.577 | 0.195 |
| 1550 | 2.428 | 2.537 | 2.597 | 2.521 | 0.169 |
| 2500 | 2.408 | 2.509 | 2.565 | 2.494 | 0.158 |
| 5000 | 2.399 | 2.497 | 2.552 | 2.483 | 0.153 |

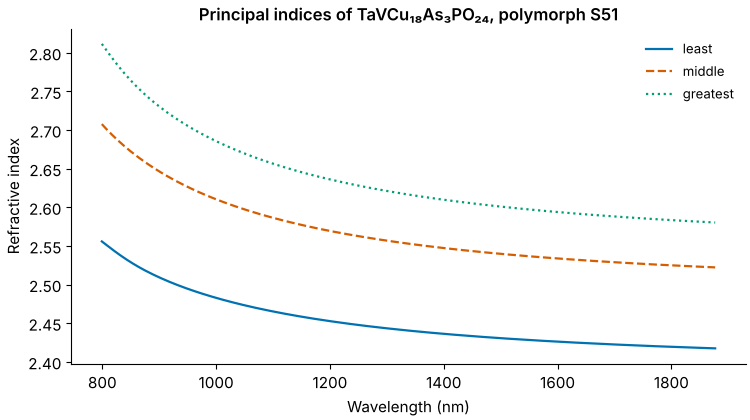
The three principal refractive indices where the crystal doesn't absorb by direct transitions, moved up by 1.07 eV to HSE06's gap. The lattice's part is left out.

Up to 1.24 eV the mean permittivity fits Sellmeier's form n² = 3.8917 + 2.2569 λ²/(λ² − 0.20474), with λ in µm, and misses by 2.2e-04 as a root mean square. From it come the group index, n − λ dn/dλ, and the dispersion of the group velocity, λ³/(2πc²) d²n/dλ². The lattice's part, which turns the dispersion negative in the infrared, is left out.

| Wavelength (nm) | Index | Group index | Dispersion (fs²/mm) |
| --- | --- | --- | --- |
| 1064 | 2.578 | 2.814 | 1686 |
| 1550 | 2.522 | 2.613 | 835 |
| 2500 | 2.495 | 2.527 | 438 |

#### Excitons

The band structure's run gave the edges' curvatures along x, y and z, as inverse masses in units of the free electron's: 0.094, 0.231, 0.546 for holes and 0.472, 0.409, 1.396 for electrons. Their means are 0.290 and 0.759, so the reduced mass is μ = 1/(0.290 + 0.759) = 0.953. With the electronic permittivity ε = 6.15, the hydrogen model binds an exciton by 13.606 eV × μ/ε² = 343 meV, at a radius of 0.529 Å × ε/μ = 3.4 Å. That radius is under 8 Å, the least at which the model is trusted here, so the number only says that the exciton is tightly bound.

#### As a solar absorber

A film of thickness d with a mirror behind it absorbs the share 1 − exp(−2αd) of each energy in the standard spectrum AM1.5G (ASTM G173, 1000 W/m²), which gives its short-circuit current J. Its dark current is taken as the emission of a perfect absorber with its gap of 1.6514 eV, without spin–orbit coupling, at 300 K: J₀ = 2πq (kT)³ (x² + 2x + 2) exp(−x)/(h³c²) = 2.09e-22 mA/cm², with q the electron's charge and x the gap over kT. So a weak edge lowers the current, and isn't allowed to raise the open-circuit voltage, V = kT ln(J/J₀ + 1)/q. The efficiency is the greatest power on the diode's curve, J × V × the fill factor, over the sunlight's. All the sunlight above the gap would give 24.0 mA/cm² and 29.9%, which is Shockley and Queisser's limit. Defects, reflection and transport are left out.

| Thickness (nm) | J (mA/cm²) | Share of the light above the gap (%) | V (V) | Fill factor | Efficiency (%) |
| --- | --- | --- | --- | --- | --- |
| 50 | 11.39 | 47 | 1.353 | 0.907 | 14.0 |
| 100 | 14.15 | 59 | 1.359 | 0.907 | 17.4 |
| 200 | 16.16 | 67 | 1.363 | 0.907 | 20.0 |
| 500 | 18.35 | 76 | 1.366 | 0.907 | 22.7 |
| 1000 | 19.96 | 83 | 1.368 | 0.908 | 24.8 |
| 2000 | 21.51 | 90 | 1.370 | 0.908 | 26.7 |
| 5000 | 23.20 | 97 | 1.372 | 0.908 | 28.9 |

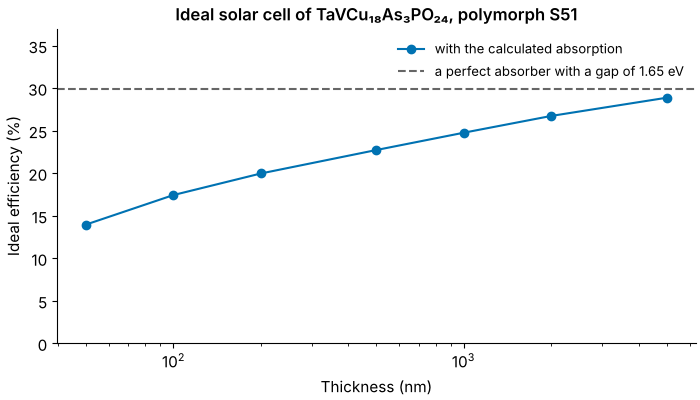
An ideal solar cell's efficiency against the film's thickness, with two passes of the light and a perfect absorber's dark current.

#### Error bars

Each value was found again from the coarser mesh's spectrum, and with the gap raised by its own error bar. Its error bar is the root of the sum of the two changes' squares. That covers the sampling of the Brillouin zone alone. The last column has each value with r²SCAN+rVV10's own gap, and so shows how much it hangs on the functional. Neither covers excitons, local fields or the lattice's motion.

|  | Finer mesh | Coarser mesh | Gap raised by its error bar | ± | With no shift |
| --- | --- | --- | --- | --- | --- |
| Mean electronic permittivity after the shift | 6.148 | 6.212 | 6.133 | 0.065 | 7.852 |
| Least principal permittivity | 5.739 | 5.776 | 5.726 | 0.039 | 7.102 |
| Greatest principal permittivity | 6.487 | 6.554 | 6.469 | 0.069 | 8.490 |
| Mean index at 1064 nm | 2.5769 | 2.5943 | 2.5722 | 0.0180 | – |
| Birefringence at 1064 nm without local fields | 0.1949 | 0.2032 | 0.1932 | 0.0084 | – |
| Energy at which absorption first reaches 1 per µm (eV) | 1.898 | 1.899 | 1.912 | 0.014 | 0.909 |
| Absorption 0.5 eV above the least direct gap (1/µm) | 8.45 | 8.16 | 8.52 | 0.31 | 4.11 |
| Absorption 1 eV above the least direct gap (1/µm) | 25.55 | 24.12 | 25.70 | 1.44 | 14.74 |
| Ideal solar efficiency of a 500 nm film (%) | 22.73 | 23.87 | 22.49 | 1.16 | 15.18 |
| Ideal solar efficiency of a 2 µm film (%) | 26.74 | 28.60 | 26.44 | 1.88 | 16.49 |
| Solar limit of a perfect absorber with the same gap (%) | 29.91 | 29.91 | 29.61 | 0.29 | 18.33 |
| Reflectance at 589 nm (%) | 26.55 | 27.25 | 26.51 | 0.70 | 25.27 |

The error bar of HSE06's gaps is the 0.0145 eV between its two meshes, and covers the mesh alone.

#### Limits

The shift rests on HSE06. Another hybrid can give another gap, which the error bars don't cover.

The exciton's radius is too small for the hydrogen model, so its binding is only a rough size.

Local fields differ between the axes, so they can change the birefringence by far more than its error bar here. A self-consistent response to a field includes them, and this spectrum doesn't.

Gaussians at a few k-points give the absorption just above the edge as separate bumps, and what they spill under the least direct gap is cut from ε₂ but kept in ε₁. So the onset and any thin film's efficiency are rough.



Further known sources of error: the limited number of empty bands.

## Carrier masses, polarons and mobility of TaVCu18As3PO24 (S51)

The bands are VASP's, in r²SCAN, with a Hubbard U where the polymorph has one.

The values are those of state S39, which stands for the polymorph. The share of S39 includes that of S51, which relaxed to nearly the same energy, volume and gap.

### The bands

The cell, in Å, is the one relaxed in r²SCAN+rVV10, with 48 atoms. Tensors below are in its Cartesian frame, directions in square brackets are the nearest short multiples of its vectors, within 8°, and k-points are fractions of its reciprocal vectors.

```
    8.2155    -0.1136     0.0204
   -2.6615     7.8355     0.0909
   -2.4000    -3.6575     8.5336
```

The density was found in r²SCAN without spin–orbit coupling, in VASP, with plane waves to 500 eV on a 4×4×3 mesh. rVV10, which serves the forces, is left out.

VASP printed these iterations, with the energy, its change and the residuals:

```
       N       E                     dE             d eps       ncg     rms          rms(c)
DAV:   1    -0.514004565819E+03   -0.51400E+03   -0.12446E+01 22144   0.338E+01    0.304E+01
DAV:   2    -0.518456264756E+03   -0.44517E+01   -0.16099E+01 20888   0.526E+01    0.402E+01
DAV:   3    -0.513265019486E+03    0.51912E+01   -0.41402E+01 19712   0.736E+01    0.216E+01
DAV:   4    -0.513668777537E+03   -0.40376E+00   -0.44553E+00 19752   0.278E+01    0.163E+01
DAV:   5    -0.512758387521E+03    0.91039E+00   -0.98762E+00 14920   0.220E+01    0.701E+00
DAV:   6    -0.512300793657E+03    0.45759E+00   -0.10878E+00 20688   0.113E+01    0.371E+00
DAV:   7    -0.512189195361E+03    0.11160E+00   -0.39180E-01 21368   0.558E+00    0.303E+00
DAV:   8    -0.512171578003E+03    0.17617E-01   -0.15868E-01 23072   0.220E+00    0.245E+00
DAV:   9    -0.512154343422E+03    0.17235E-01   -0.55180E-02 20952   0.277E+00    0.137E+00
DAV:  10    -0.512142454359E+03    0.11889E-01   -0.40233E-02 21608   0.304E+00    0.651E-01
DAV:  11    -0.512141994578E+03    0.45978E-03   -0.24649E-02 13792   0.155E+00    0.399E-01
DAV:  12    -0.512141980537E+03    0.14041E-04   -0.85954E-03 17580   0.726E-01    0.172E-01
DAV:  13    -0.512142309452E+03   -0.32892E-03   -0.27909E-03 19432   0.391E-01    0.145E-01
DAV:  14    -0.512142393526E+03   -0.84074E-04   -0.70964E-04 13616   0.191E-01    0.127E-01
DAV:  15    -0.512142268158E+03    0.12537E-03   -0.28775E-04 11320   0.254E-01    0.585E-02
DAV:  16    -0.512142269627E+03   -0.14696E-05   -0.11003E-04  8592   0.108E-01    0.286E-02
DAV:  17    -0.512142271660E+03   -0.20327E-05   -0.93552E-05  8208   0.942E-02
   1 F= -.51214227E+03 E0= -.51214227E+03  d E =-.372752E-12
```

Transport needs the bands' slopes within a few kT of each edge, which a uniform mesh smooths over where a valley is narrow. So the levels were found on a 6×6×6 mesh, and its spacing was then halved, up to three times, wherever a band bends sharply near an edge. That gave 185 distinct k-points, 112 of them on the uniform mesh. 22 valence and 6 conduction bands come within 1.2 eV of the edges, and BoltzTraP2 fitted each by a Fourier series that reaches 95 Å in real space. The density, the levels and the fit took 8014 s on 16 CPUs (AMD EPYC).

These are the levels in eV that VASP returned at the 160 k-points that come nearest to either edge, with the nearest first. V1 is the highest valence level and C1 the lowest conduction level.

| k | V3 | V2 | V1 | C1 | C2 | C3 |
| --- | --- | --- | --- | --- | --- | --- |
| (0, 0, 0) | 4.7083 | 4.8306 | 4.9417 | 5.5325 | 5.9980 | 6.1598 |
| (0.083, −0.083, 0) | 4.7024 | 4.8223 | 4.9421 | 5.5444 | 5.9933 | 6.1633 |
| (0.167, −0.167, 0) | 4.6876 | 4.8036 | 4.9405 | 5.5824 | 5.9802 | 6.1700 |
| (0.083, −0.167, 0) | 4.6944 | 4.8175 | 4.9373 | 5.5697 | 5.9909 | 6.1674 |
| (0.167, −0.083, 0) | 4.6929 | 4.8066 | 4.9365 | 5.5719 | 5.9915 | 6.1677 |
| (0.167, −0.083, −0.083) | 4.6938 | 4.8113 | 4.9365 | 5.5697 | 5.9930 | 6.1689 |
| (0.167, −0.25, 0) | 4.7101 | 4.7988 | 4.9361 | 5.6214 | 5.9738 | 6.1731 |
| (0.083, 0, −0.083) | 4.7060 | 4.8245 | 4.9360 | 5.5440 | 6.0019 | 6.1633 |
| (0, 0.083, −0.083) | 4.7070 | 4.8244 | 4.9358 | 5.5438 | 6.0030 | 6.1634 |
| (0.083, 0, 0) | 4.7038 | 4.8239 | 4.9358 | 5.5458 | 6.0008 | 6.1614 |
| (0, 0.083, 0) | 4.7047 | 4.8290 | 4.9356 | 5.5452 | 6.0008 | 6.1614 |
| (0.083, −0.167, 0.083) | 4.6992 | 4.8085 | 4.9356 | 5.5685 | 5.9956 | 6.1691 |
| (0.167, −0.167, −0.083) | 4.6849 | 4.8081 | 4.9350 | 5.6015 | 5.9857 | 6.1703 |
| (0.083, −0.083, −0.083) | 4.7001 | 4.8224 | 4.9349 | 5.5638 | 5.9985 | 6.1634 |
| (0, 0, 0.083) | 4.7053 | 4.8258 | 4.9340 | 5.5522 | 6.0039 | 6.1600 |
| (0.083, −0.083, 0.083) | 4.7000 | 4.8128 | 4.9340 | 5.5646 | 6.0007 | 6.1639 |
| (0.25, −0.25, 0) | 4.7366 | 4.7948 | 4.9331 | 5.6483 | 5.9633 | 6.1726 |
| (0.25, −0.167, −0.083) | 4.6928 | 4.8005 | 4.9326 | 5.6240 | 5.9782 | 6.1740 |
| (0.25, −0.167, 0) | 4.7012 | 4.7911 | 4.9325 | 5.6259 | 5.9758 | 6.1740 |
| (0.167, −0.25, 0.083) | 4.7213 | 4.7855 | 4.9314 | 5.6206 | 5.9810 | 6.1735 |
| (0.167, −0.167, 0.083) | 4.6923 | 4.7907 | 4.9312 | 5.6026 | 5.9897 | 6.1711 |
| (0.083, −0.25, 0.083) | 4.7019 | 4.8023 | 4.9287 | 5.6018 | 5.9944 | 6.1751 |
| (0.25, −0.083, −0.083) | 4.6869 | 4.7979 | 4.9286 | 5.6075 | 5.9931 | 6.1756 |
| (0.167, 0, −0.083) | 4.7002 | 4.8121 | 4.9277 | 5.5641 | 6.0060 | 6.1691 |
| (0.167, −0.333, 0) | 4.7367 | 4.7944 | 4.9271 | 5.6881 | 5.9716 | 6.1788 |
| (0, 0.167, −0.083) | 4.7025 | 4.8207 | 4.9265 | 5.5619 | 6.0074 | 6.1693 |
| (0.083, −0.25, 0) | 4.6887 | 4.8112 | 4.9257 | 5.6232 | 5.9916 | 6.1737 |
| (0.083, 0.083, −0.083) | 4.7062 | 4.8241 | 4.9251 | 5.5496 | 6.0113 | 6.1661 |
| (0.083, −0.167, −0.083) | 4.6879 | 4.8179 | 4.9248 | 5.6098 | 5.9995 | 6.1666 |
| (0.25, −0.083, 0) | 4.6927 | 4.7904 | 4.9237 | 5.6302 | 5.9945 | 6.1745 |
| (0.25, −0.25, 0.083) | 4.7447 | 4.7776 | 4.9229 | 5.6678 | 5.9752 | 6.1738 |
| (0.167, −0.083, −0.167) | 4.6935 | 4.8084 | 4.9221 | 5.6063 | 6.0065 | 6.1713 |
| (0.167, −0.083, 0.083) | 4.6953 | 4.7936 | 4.9218 | 5.6128 | 6.0034 | 6.1677 |
| (0.083, 0, −0.167) | 4.7035 | 4.8167 | 4.9214 | 5.5809 | 6.0133 | 6.1659 |
| (0.167, 0, 0) | 4.7019 | 4.8073 | 4.9212 | 5.5870 | 6.0089 | 6.1662 |
| (0, 0.083, −0.167) | 4.7046 | 4.8115 | 4.9212 | 5.5809 | 6.0154 | 6.1663 |
| (0.083, 0, 0.083) | 4.6975 | 4.8145 | 4.9209 | 5.5865 | 6.0114 | 6.1599 |
| (0, 0.083, 0.083) | 4.6963 | 4.8249 | 4.9207 | 5.5855 | 6.0101 | 6.1596 |
| (0.333, −0.333, 0) | 4.7466 | 4.8417 | 4.9205 | 5.7322 | 5.9554 | 6.1713 |
| (0.167, 0, −0.167) | 4.7020 | 4.8090 | 4.9200 | 5.5799 | 6.0138 | 6.1730 |
| (0.083, −0.167, 0.167) | 4.7022 | 4.7918 | 4.9200 | 5.6056 | 6.0122 | 6.1721 |
| (0.25, −0.083, −0.167) | 4.6891 | 4.7994 | 4.9200 | 5.6231 | 6.0047 | 6.1779 |
| (0.5, 0.5, 0) | 4.7348 | 4.8921 | 4.9197 | 5.8191 | 5.9854 | 6.2176 |
| (0, 0.167, −0.167) | 4.7076 | 4.8074 | 4.9196 | 5.5783 | 6.0173 | 6.1734 |
| (0, 0.167, 0) | 4.6932 | 4.8263 | 4.9194 | 5.5840 | 6.0080 | 6.1660 |
| (0.333, −0.167, 0) | 4.7174 | 4.7910 | 4.9193 | 5.7000 | 5.9781 | 6.1803 |
| (0.083, −0.25, 0.167) | 4.7143 | 4.7855 | 4.9190 | 5.6183 | 6.0099 | 6.1773 |
| (0.083, 0.083, −0.167) | 4.7084 | 4.8158 | 4.9187 | 5.5658 | 6.0183 | 6.1705 |
| (0.083, 0.083, 0) | 4.7003 | 4.8243 | 4.9172 | 5.5719 | 6.0141 | 6.1622 |
| (0.167, −0.167, −0.167) | 4.6858 | 4.8055 | 4.9165 | 5.6587 | 6.0042 | 6.1723 |
| (0.25, 0, −0.083) | 4.7012 | 4.7957 | 4.9149 | 5.6156 | 6.0149 | 6.1769 |
| (0.333, 0.5, 0) | 4.7329 | 4.8602 | 4.9147 | 5.8197 | 5.9923 | 6.1953 |
| (0.333, −0.167, −0.167) | 4.6904 | 4.8094 | 4.9136 | 5.6966 | 5.9923 | 6.1789 |
| (0.167, −0.333, 0.167) | 4.7528 | 4.7662 | 4.9130 | 5.6866 | 5.9963 | 6.1750 |
| (0, 0, 0.167) | 4.6969 | 4.8136 | 4.9123 | 5.6094 | 6.0192 | 6.1608 |
| (0.25, 0, −0.167) | 4.7005 | 4.7959 | 4.9123 | 5.6111 | 6.0201 | 6.1811 |
| (0, 0.25, −0.083) | 4.6949 | 4.8171 | 4.9104 | 5.6085 | 6.0147 | 6.1770 |
| (0, 0.25, −0.167) | 4.7075 | 4.8032 | 4.9101 | 5.6050 | 6.0233 | 6.1811 |
| (0.167, −0.167, 0.167) | 4.6987 | 4.7714 | 4.9089 | 5.6595 | 6.0123 | 6.1743 |
| (0.167, 0.083, −0.167) | 4.7084 | 4.8091 | 4.9073 | 5.5788 | 6.0278 | 6.1771 |
| (0.167, 0.083, −0.083) | 4.7066 | 4.8131 | 4.9071 | 5.5830 | 6.0255 | 6.1713 |
| (0.333, −0.333, −0.167) | 4.7147 | 4.8360 | 4.9070 | 5.7974 | 5.9924 | 6.1800 |
| (0.083, 0.167, −0.167) | 4.7085 | 4.8148 | 4.9058 | 5.5771 | 6.0292 | 6.1773 |
| (0.25, −0.083, 0.083) | 4.7049 | 4.7776 | 4.9057 | 5.6890 | 6.0095 | 6.1749 |
| (0.25, 0, 0) | 4.7115 | 4.7900 | 4.9051 | 5.6569 | 6.0204 | 6.1737 |
| (0.083, 0.167, −0.083) | 4.7011 | 4.8251 | 4.9035 | 5.5809 | 6.0258 | 6.1715 |
| (0.333, 0, −0.167) | 4.7006 | 4.7855 | 4.9031 | 5.6762 | 6.0301 | 6.1894 |
| (0.333, 0.5, 0.167) | 4.7198 | 4.8539 | 4.9017 | 5.8413 | 5.9853 | 6.1954 |
| (0.167, 0, 0.083) | 4.7122 | 4.7958 | 4.9016 | 5.6467 | 6.0235 | 6.1636 |
| (0, 0.167, −0.25) | 4.7118 | 4.7899 | 4.9004 | 5.6305 | 6.0333 | 6.1796 |
| (0.167, 0.5, 0) | 4.7509 | 4.7834 | 4.9001 | 5.8452 | 5.9952 | 6.2003 |
| (0.167, 0, −0.25) | 4.7029 | 4.8012 | 4.9001 | 5.6322 | 6.0282 | 6.1788 |
| (0.167, 0.5, 0.167) | 4.7405 | 4.7931 | 4.8997 | 5.8242 | 5.9920 | 6.1854 |
| (0, 0.167, 0.083) | 4.6845 | 4.8247 | 4.8996 | 5.6433 | 6.0196 | 6.1628 |
| (0.5, 0.5, 0.167) | 4.7115 | 4.8707 | 4.8995 | 5.8577 | 6.0270 | 6.2383 |
| (0.083, 0.083, −0.25) | 4.7085 | 4.8026 | 4.8994 | 5.6182 | 6.0307 | 6.1766 |
| (0.167, −0.333, −0.167) | 4.7152 | 4.7905 | 4.8992 | 5.8237 | 6.0060 | 6.1885 |
| (0, 0.25, 0) | 4.6858 | 4.8232 | 4.8991 | 5.6488 | 6.0160 | 6.1735 |
| (0.083, −0.25, 0.25) | 4.7253 | 4.7654 | 4.8990 | 5.6701 | 6.0341 | 6.1822 |
| (0, 0.25, −0.25) | 4.7183 | 4.7850 | 4.8987 | 5.6375 | 6.0383 | 6.1870 |
| (0.25, 0, −0.25) | 4.7056 | 4.7922 | 4.8987 | 5.6434 | 6.0326 | 6.1868 |
| (0, 0.333, −0.167) | 4.7084 | 4.8008 | 4.8972 | 5.6622 | 6.0300 | 6.1885 |
| (0.333, 0.5, −0.167) | 4.7224 | 4.8223 | 4.8969 | 5.8598 | 6.0892 | 6.2183 |
| (0.083, 0.083, 0.083) | 4.7025 | 4.8177 | 4.8963 | 5.6315 | 6.0278 | 6.1582 |
| (0.083, 0.167, −0.25) | 4.7140 | 4.8001 | 4.8953 | 5.6097 | 6.0381 | 6.1849 |
| (0.167, 0.083, −0.25) | 4.7120 | 4.8001 | 4.8953 | 5.6113 | 6.0358 | 6.1845 |
| (0.25, 0.083, −0.167) | 4.7124 | 4.7956 | 4.8948 | 5.6226 | 6.0429 | 6.1850 |
| (0.167, 0.083, 0) | 4.7141 | 4.8097 | 4.8945 | 5.6244 | 6.0327 | 6.1660 |
| (0.5, 0.333, 0) | 4.7292 | 4.8783 | 4.8939 | 5.8287 | 6.0070 | 6.1983 |
| (0.333, 0, 0) | 4.7084 | 4.7844 | 4.8937 | 5.7504 | 6.0322 | 6.1841 |
| (0.333, −0.333, 0.167) | 4.7285 | 4.8196 | 4.8918 | 5.7972 | 6.0051 | 6.1768 |
| (0.25, 0.083, −0.083) | 4.7164 | 4.7962 | 4.8918 | 5.6449 | 6.0441 | 6.1786 |
| (0.5, 0.333, 0.167) | 4.7137 | 4.8746 | 4.8916 | 5.8497 | 5.9892 | 6.2099 |
| (0.5, 0.167, 0.167) | 4.7032 | 4.8239 | 4.8910 | 5.8473 | 6.0066 | 6.1982 |
| (0.5, 0.167, 0) | 4.7128 | 4.8096 | 4.8909 | 5.8667 | 6.0283 | 6.2040 |
| (0.083, 0.167, 0) | 4.6978 | 4.8285 | 4.8885 | 5.6220 | 6.0314 | 6.1659 |
| (0.5, 0, 0) | 4.7096 | 4.7861 | 4.8870 | 5.8944 | 6.0407 | 6.2089 |
| (0.083, 0.25, −0.167) | 4.7038 | 4.8171 | 4.8864 | 5.6163 | 6.0440 | 6.1856 |
| (0.333, 0.333, 0.167) | 4.7030 | 4.8449 | 4.8849 | 5.8997 | 6.0214 | 6.2535 |
| (0.083, 0.25, −0.25) | 4.7124 | 4.8009 | 4.8847 | 5.6299 | 6.0503 | 6.1938 |
| (0.167, 0.167, −0.167) | 4.7103 | 4.8141 | 4.8846 | 5.6026 | 6.0482 | 6.1831 |
| (0.5, 0, 0.167) | 4.7032 | 4.7816 | 4.8833 | 5.8696 | 6.0547 | 6.2082 |
| (0, 0.333, 0) | 4.7029 | 4.8146 | 4.8832 | 5.7345 | 6.0189 | 6.1837 |
| (0.167, 0.167, −0.25) | 4.7142 | 4.8031 | 4.8816 | 5.6161 | 6.0505 | 6.1924 |
| (0.333, 0, −0.333) | 4.7122 | 4.7829 | 4.8809 | 5.7360 | 6.0542 | 6.1999 |
| (0.333, −0.167, 0.167) | 4.7080 | 4.7637 | 4.8808 | 5.8329 | 6.0287 | 6.1918 |
| (0.5, 0.333, −0.167) | 4.7159 | 4.8270 | 4.8808 | 5.8707 | 6.1135 | 6.2222 |
| (0, 0.333, −0.333) | 4.7267 | 4.7699 | 4.8806 | 5.7223 | 6.0593 | 6.1982 |
| (0.167, 0.5, −0.167) | 4.7286 | 4.7814 | 4.8775 | 5.8601 | 6.0821 | 6.2105 |
| (0.333, 0.333, 0) | 4.7075 | 4.8423 | 4.8773 | 5.8595 | 6.0993 | 6.2565 |
| (0.5, 0.167, 0.333) | 4.6931 | 4.8129 | 4.8772 | 5.8983 | 6.0311 | 6.1982 |
| (0.167, 0.167, −0.083) | 4.7116 | 4.8198 | 4.8769 | 5.6249 | 6.0504 | 6.1754 |
| (0.5, 0, 0.333) | 4.7048 | 4.7777 | 4.8760 | 5.8765 | 6.0747 | 6.2033 |
| (0.167, 0.5, 0.333) | 4.7085 | 4.7931 | 4.8756 | 5.8783 | 6.0216 | 6.1744 |
| (0, 0.5, 0.167) | 4.7204 | 4.7905 | 4.8752 | 5.8410 | 6.0301 | 6.2006 |
| (0.5, 0.167, −0.167) | 4.6957 | 4.7786 | 4.8750 | 5.8827 | 6.1223 | 6.2213 |
| (0.333, −0.167, −0.333) | 4.6959 | 4.8040 | 4.8746 | 5.8303 | 6.0562 | 6.1846 |
| (0, 0.5, 0) | 4.7315 | 4.7902 | 4.8742 | 5.8717 | 5.9950 | 6.2014 |
| (0, 0.167, −0.333) | 4.7173 | 4.7755 | 4.8727 | 5.7130 | 6.0482 | 6.1896 |
| (0, 0.5, 0.333) | 4.7156 | 4.7774 | 4.8725 | 5.8502 | 6.0632 | 6.1855 |
| (0.5, 0, 0.5) | 4.7088 | 4.7805 | 4.8725 | 5.9127 | 6.0835 | 6.1767 |
| (0.167, 0, 0.167) | 4.7210 | 4.7844 | 4.8724 | 5.7372 | 6.0480 | 6.1611 |
| (0.167, 0, −0.333) | 4.7039 | 4.7934 | 4.8721 | 5.7162 | 6.0425 | 6.1874 |
| (0.25, 0.167, −0.167) | 4.7180 | 4.8018 | 4.8714 | 5.6558 | 6.0729 | 6.1898 |
| (0.333, 0.333, −0.167) | 4.7184 | 4.7955 | 4.8713 | 5.8195 | 6.1768 | 6.2230 |
| (0.333, 0.167, −0.167) | 4.7171 | 4.7863 | 4.8712 | 5.7321 | 6.1012 | 6.1972 |
| (0, 0.167, 0.167) | 4.6881 | 4.8198 | 4.8708 | 5.7349 | 6.0396 | 6.1597 |
| (0.25, 0.167, −0.25) | 4.7154 | 4.7979 | 4.8705 | 5.6522 | 6.0697 | 6.2005 |
| (0.167, −0.333, 0.333) | 4.7212 | 4.7685 | 4.8690 | 5.8159 | 6.0704 | 6.1799 |
| (0, 0.5, 0.5) | 4.7118 | 4.7704 | 4.8688 | 5.8932 | 6.0562 | 6.1595 |
| (0.167, 0.167, −0.333) | 4.7167 | 4.7939 | 4.8688 | 5.6631 | 6.0526 | 6.2041 |
| (0.333, −0.333, −0.333) | 4.7006 | 4.8035 | 4.8686 | 5.9328 | 6.1117 | 6.2166 |
| (0.333, 0.333, 0.333) | 4.6878 | 4.8270 | 4.8684 | 5.9378 | 5.9802 | 6.2751 |
| (0.167, 0.333, 0.167) | 4.7221 | 4.7867 | 4.8683 | 5.9242 | 6.0563 | 6.2219 |
| (0.5, 0.333, 0.333) | 4.6809 | 4.8389 | 4.8679 | 5.9284 | 6.0290 | 6.2573 |
| (0.333, 0.5, −0.333) | 4.7067 | 4.7863 | 4.8668 | 5.9023 | 6.2022 | 6.2422 |
| (0.333, 0.5, 0.333) | 4.6874 | 4.8255 | 4.8664 | 5.9224 | 6.0285 | 6.2448 |
| (0.5, 0.5, 0.333) | 4.6922 | 4.8193 | 4.8650 | 5.9290 | 6.1123 | 6.2745 |
| (0.333, 0.167, −0.333) | 4.7094 | 4.7862 | 4.8641 | 5.7304 | 6.0840 | 6.2217 |
| (0.5, 0.167, 0.5) | 4.6890 | 4.7916 | 4.8628 | 5.9225 | 6.0818 | 6.2436 |
| (0.167, 0.25, −0.25) | 4.7094 | 4.8125 | 4.8628 | 5.6478 | 6.0705 | 6.2011 |
| (0.333, 0.167, 0) | 4.6996 | 4.8069 | 4.8626 | 5.8280 | 6.1187 | 6.2033 |
| (0.167, 0.167, 0) | 4.7239 | 4.8172 | 4.8609 | 5.6813 | 6.0615 | 6.1680 |
| (0.167, 0.333, 0) | 4.7405 | 4.7833 | 4.8608 | 5.8170 | 6.0909 | 6.1944 |
| (0.5, 0.167, −0.333) | 4.6995 | 4.7715 | 4.8606 | 5.8899 | 6.1388 | 6.2325 |
| (0.167, −0.167, −0.333) | 4.6894 | 4.7921 | 4.8589 | 5.8633 | 6.0528 | 6.1878 |
| (0.167, 0.333, 0.333) | 4.6994 | 4.7954 | 4.8586 | 5.9661 | 5.9946 | 6.2494 |
| (0, 0.333, 0.167) | 4.7097 | 4.8004 | 4.8581 | 5.9020 | 6.0348 | 6.1880 |
| (0.5, 0.333, −0.333) | 4.7017 | 4.7840 | 4.8576 | 5.9143 | 6.2141 | 6.2552 |
| (0.167, 0.25, −0.167) | 4.7089 | 4.8246 | 4.8573 | 5.6510 | 6.0723 | 6.1902 |
| (0.167, −0.333, −0.333) | 4.7021 | 4.7861 | 4.8572 | 5.9756 | 6.1098 | 6.2214 |
| (0.333, 0, 0.167) | 4.7080 | 4.7900 | 4.8570 | 5.9049 | 6.0853 | 6.1959 |
| (0.333, 0.333, −0.333) | 4.6984 | 4.7936 | 4.8553 | 5.8029 | 6.1439 | 6.2371 |
| (0.167, 0.5, 0.5) | 4.7001 | 4.7944 | 4.8548 | 5.9025 | 6.0735 | 6.2359 |
| (0.167, 0.5, −0.333) | 4.7074 | 4.7985 | 4.8545 | 5.8658 | 6.1271 | 6.2265 |
| (0.333, 0, 0.5) | 4.7083 | 4.7837 | 4.8544 | 5.8974 | 6.0695 | 6.2240 |
| (0.333, 0.167, 0.333) | 4.6963 | 4.8120 | 4.8544 | 5.9647 | 6.0160 | 6.2697 |
| (0.333, 0.167, 0.5) | 4.6957 | 4.7985 | 4.8544 | 5.8336 | 6.0501 | 6.2498 |
| (0, 0.333, 0.5) | 4.7193 | 4.7729 | 4.8543 | 5.8813 | 6.0671 | 6.2336 |
| (0.167, 0.333, −0.333) | 4.7039 | 4.8080 | 4.8514 | 5.7190 | 6.0851 | 6.2232 |

BoltzTraP2 returned 4.9421 eV for the valence band's top and 5.5325 eV for the conduction band's bottom. Their difference is a gap of 0.590 eV, against 0.583 eV in the run that relaxed the cell, which had rVV10 and other settings. A semilocal gap is too narrow, and a hybrid functional widens it by mixing in exact exchange. In separate runs in our DFT code, the dielectric-dependent hybrid of r²SCAN made this state's gap 1.030 eV wider than r²SCAN did, so for transport the two sides were moved that much further apart. That matters only for carriers that heat excites across it, and leaves the masses as they are.

A series can swing between its points, so 32 further k-points beside the edges were calculated and kept out of the fit:

| k | V1 calculated | V1 fitted | C1 calculated | C1 fitted |
| --- | --- | --- | --- | --- |
| (0.012, −0.005, 0.007) | 4.9416 | 4.9415 | 5.5330 | 5.5330 |
| (0.009, 0.026, −0.019) | 4.9410 | 4.9410 | 5.5333 | 5.5333 |
| (−0.032, 0.016, 0.047) | 4.9400 | 4.9399 | 5.5378 | 5.5378 |
| (−0.059, 0.068, −0.038) | 4.9406 | 4.9406 | 5.5426 | 5.5426 |
| (0.012, 0.162, 0.007) | 4.9156 | 4.9155 | 5.5887 | 5.5888 |
| (0.009, 0.193, −0.019) | 4.9133 | 4.9133 | 5.5947 | 5.5948 |
| (−0.032, 0.183, 0.047) | 4.9164 | 4.9164 | 5.6125 | 5.6127 |
| (−0.059, 0.235, −0.038) | 4.9261 | 4.9262 | 5.6005 | 5.6005 |
| (0.012, 0.162, −0.159) | 4.9199 | 4.9199 | 5.5731 | 5.5730 |
| (0.009, 0.193, −0.185) | 4.9136 | 4.9135 | 5.5894 | 5.5895 |
| (−0.032, 0.183, −0.119) | 4.9275 | 4.9275 | 5.5713 | 5.5713 |
| (−0.059, 0.235, −0.205) | 4.9117 | 4.9116 | 5.6247 | 5.6249 |
| (0.178, −0.005, 0.007) | 4.9189 | 4.9188 | 5.5975 | 5.5975 |
| (0.175, 0.026, −0.019) | 4.9153 | 4.9154 | 5.5925 | 5.5925 |
| (0.135, 0.016, 0.047) | 4.9142 | 4.9142 | 5.6001 | 5.6002 |
| (0.108, 0.068, −0.038) | 4.9208 | 4.9208 | 5.5615 | 5.5615 |
| (0.178, −0.005, −0.159) | 4.9208 | 4.9208 | 5.5803 | 5.5803 |
| (0.175, 0.026, −0.185) | 4.9135 | 4.9135 | 5.5858 | 5.5859 |
| (0.135, 0.016, −0.119) | 4.9273 | 4.9273 | 5.5576 | 5.5574 |
| (0.108, 0.068, −0.205) | 4.9109 | 4.9109 | 5.5852 | 5.5853 |
| (0.178, −0.338, 0.007) | 4.9278 | 4.9279 | 5.6895 | 5.6893 |
| (0.175, −0.307, −0.019) | 4.9298 | 4.9298 | 5.6727 | 5.6728 |
| (0.135, −0.317, 0.047) | 4.9270 | 4.9271 | 5.6575 | 5.6569 |
| (0.108, −0.265, −0.038) | 4.9235 | 4.9234 | 5.6530 | 5.6537 |
| (0.178, −0.171, 0.007) | 4.9396 | 4.9397 | 5.5883 | 5.5883 |
| (0.175, −0.141, −0.019) | 4.9403 | 4.9403 | 5.5785 | 5.5785 |
| (0.135, −0.15, 0.047) | 4.9388 | 4.9388 | 5.5731 | 5.5731 |
| (0.108, −0.099, −0.038) | 4.9411 | 4.9411 | 5.5540 | 5.5540 |
| (0.345, −0.338, 0.007) | 4.9183 | 4.9185 | 5.7411 | 5.7407 |
| (0.342, −0.307, −0.019) | 4.9206 | 4.9195 | 5.7261 | 5.7262 |
| (0.301, −0.317, 0.047) | 4.9211 | 4.9209 | 5.7116 | 5.7117 |
| (0.274, −0.265, −0.038) | 4.9306 | 4.9300 | 5.6707 | 5.6713 |

Over all the bands, weighted by how near each level is to its edge, the root mean square miss is 0.7 meV. The series doesn't overshoot the calculated edges.

### Valleys and band edges

A valley is a minimum of a band's distance from the gap. Minima with a barrier of under 15 meV between them count as one valley, which is placed at a point of symmetry if it holds one, and its depth is that of its lowest point. These lie within 0.3 eV of their edge. Copies are those that symmetry makes, less any that are joined in that way, and more copies or bands hold more carriers at the same energy.

| Carriers | k | Depth (eV) | Copies | Bands |
| --- | --- | --- | --- | --- |
| holes | (0, 0, 0) | 0.000 | 1 | 1 |
| holes | (0.5, 0.5, 0) | 0.048 | 1 | 1 |
| holes | (0, 0, 0) | 0.112 | 1 | 1 |
| holes | (0.233, −0.367, 0.104) | 0.180 | 2 | 1 |
| holes | (0, 0.5, 0.5) | 0.239 | 1 | 1 |
| holes | (0.5, 0.5, 0) | 0.244 | 1 | 1 |
| holes | (0, 0.5, 0) | 0.273 | 1 | 1 |
| electrons | (0, 0, 0) | 0.000 | 1 | 1 |

The highest valence band is 0.15 eV wide among the calculated points, and the lowest conduction band 0.49 eV.

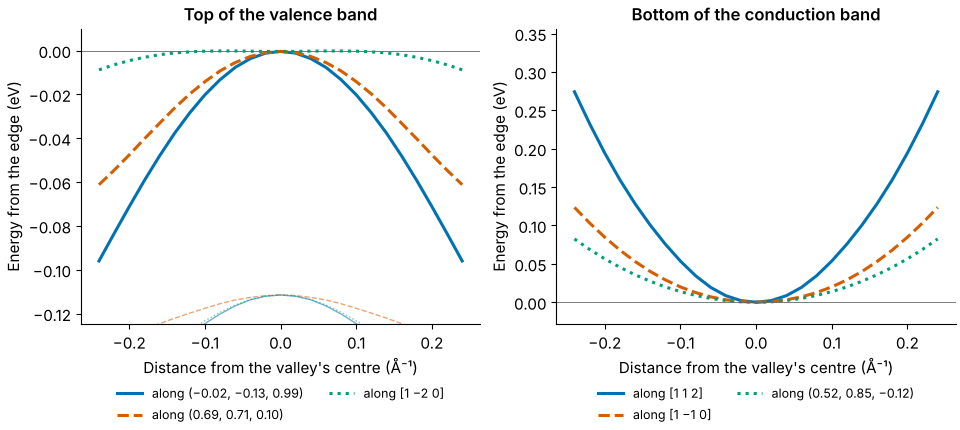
The interpolated bands of TaVCu18As3PO24 (S51) near each edge, in r²SCAN, along the three principal axes of that side's conductivity. Thick lines are the band at the edge, and thin ones any of the next three that come into view. The two panels have their own scales.

The band at the holes' edge, in eV from that edge, through k = (0, 0, 0):

| Distance (Å⁻¹) | Along (−0.02, −0.13, 0.99) | Along (0.69, 0.71, 0.10) | Along [1 −2 0] |
| --- | --- | --- | --- |
| −0.24 | −0.0960 | −0.0612 | −0.0088 |
| −0.22 | −0.0835 | −0.0546 | −0.0065 |
| −0.20 | −0.0712 | −0.0476 | −0.0046 |
| −0.18 | −0.0593 | −0.0403 | −0.0031 |
| −0.16 | −0.0481 | −0.0332 | −0.0019 |
| −0.14 | −0.0377 | −0.0262 | −0.0011 |
| −0.12 | −0.0284 | −0.0198 | −0.0006 |
| −0.10 | −0.0202 | −0.0142 | −0.0003 |
| −0.08 | −0.0133 | −0.0093 | −0.0002 |
| −0.06 | −0.0077 | −0.0055 | −0.0002 |
| −0.04 | −0.0037 | −0.0027 | −0.0003 |
| −0.02 | −0.0012 | −0.0010 | −0.0004 |
| 0.00 | −0.0004 | −0.0004 | −0.0004 |
| 0.02 | −0.0012 | −0.0010 | −0.0004 |
| 0.04 | −0.0037 | −0.0027 | −0.0003 |
| 0.06 | −0.0077 | −0.0055 | −0.0002 |
| 0.08 | −0.0133 | −0.0093 | −0.0002 |
| 0.10 | −0.0202 | −0.0142 | −0.0003 |
| 0.12 | −0.0284 | −0.0198 | −0.0006 |
| 0.14 | −0.0377 | −0.0262 | −0.0011 |
| 0.16 | −0.0481 | −0.0332 | −0.0019 |
| 0.18 | −0.0593 | −0.0403 | −0.0031 |
| 0.20 | −0.0712 | −0.0476 | −0.0046 |
| 0.22 | −0.0835 | −0.0546 | −0.0065 |
| 0.24 | −0.0960 | −0.0612 | −0.0088 |

Its rise is its mean move away from the gap at ±0.04 Å⁻¹, and a parabola has m/mₑ = 3.81 eV Å² × k² over that rise. These masses are the fitted series' at this one point, and the next section's average over all the warm carriers.

| Along | Rise (meV) | Mass (mₑ) |
| --- | --- | --- |
| (−0.02, −0.13, 0.99) | 3.30 | 1.8 |
| (0.69, 0.71, 0.10) | 2.30 | 2.7 |
| [1 −2 0] | −0.10 | flat |

The band at the electrons' edge, in eV from that edge, through k = (0, 0, 0):

| Distance (Å⁻¹) | Along [1 1 2] | Along [1 −1 0] | Along (0.52, 0.85, −0.12) |
| --- | --- | --- | --- |
| −0.24 | 0.2741 | 0.1235 | 0.0824 |
| −0.22 | 0.2326 | 0.1032 | 0.0688 |
| −0.20 | 0.1943 | 0.0847 | 0.0565 |
| −0.18 | 0.1595 | 0.0679 | 0.0455 |
| −0.16 | 0.1284 | 0.0531 | 0.0358 |
| −0.14 | 0.1006 | 0.0401 | 0.0273 |
| −0.12 | 0.0757 | 0.0291 | 0.0199 |
| −0.10 | 0.0536 | 0.0199 | 0.0138 |
| −0.08 | 0.0345 | 0.0126 | 0.0088 |
| −0.06 | 0.0193 | 0.0070 | 0.0049 |
| −0.04 | 0.0085 | 0.0031 | 0.0022 |
| −0.02 | 0.0021 | 0.0008 | 0.0005 |
| 0.00 | 0.0000 | 0.0000 | 0.0000 |
| 0.02 | 0.0021 | 0.0008 | 0.0005 |
| 0.04 | 0.0085 | 0.0031 | 0.0022 |
| 0.06 | 0.0193 | 0.0070 | 0.0049 |
| 0.08 | 0.0345 | 0.0126 | 0.0088 |
| 0.10 | 0.0536 | 0.0199 | 0.0138 |
| 0.12 | 0.0757 | 0.0291 | 0.0199 |
| 0.14 | 0.1006 | 0.0401 | 0.0273 |
| 0.16 | 0.1284 | 0.0531 | 0.0358 |
| 0.18 | 0.1595 | 0.0679 | 0.0455 |
| 0.20 | 0.1943 | 0.0847 | 0.0565 |
| 0.22 | 0.2326 | 0.1032 | 0.0688 |
| 0.24 | 0.2741 | 0.1235 | 0.0824 |

Its rises and masses are found in the same way.

| Along | Rise (meV) | Mass (mₑ) |
| --- | --- | --- |
| [1 1 2] | 8.50 | 0.72 |
| [1 −1 0] | 3.10 | 2.0 |
| (0.52, 0.85, −0.12) | 2.20 | 2.8 |

### Effective masses

The mass that counts for conduction averages over every valley and band that the carriers occupy. With one time τ between collisions, σ = ne²τ/m, so the calculated σ/τ and n give the tensor 1/m without any knowledge of τ.

For holes at 300 K, BoltzTraP2 returned these densities and conductivities, with σ/τ in 10¹⁶ S/(m s):

| Fermi level into the band (eV) | Holes per cm³ | xx | xy | xz | yy | yz | zz |
| --- | --- | --- | --- | --- | --- | --- | --- |
| −0.270 | 1.38×10¹⁶ | 0.0036 | 0.0013 | 0.0001 | 0.0038 | −0.0007 | 0.0096 |
| −0.250 | 2.98×10¹⁶ | 0.0077 | 0.0027 | 0.0001 | 0.0081 | −0.0016 | 0.0208 |
| −0.230 | 6.46×10¹⁶ | 0.0168 | 0.0059 | 0.0003 | 0.0177 | −0.0035 | 0.0452 |
| −0.210 | 1.40×10¹⁷ | 0.0364 | 0.0129 | 0.0007 | 0.0383 | −0.0075 | 0.0979 |
| −0.190 | 3.04×10¹⁷ | 0.0789 | 0.0278 | 0.0015 | 0.0830 | −0.0163 | 0.2122 |
| −0.170 | 6.58×10¹⁷ | 0.1709 | 0.0603 | 0.0032 | 0.1798 | −0.0353 | 0.4599 |
| −0.150 | 1.43×10¹⁸ | 0.3701 | 0.1306 | 0.0068 | 0.3893 | −0.0765 | 0.9961 |
| −0.130 | 3.09×10¹⁸ | 0.8012 | 0.2825 | 0.0147 | 0.8426 | −0.1655 | 2.1555 |
| −0.110 | 6.68×10¹⁸ | 1.7313 | 0.6092 | 0.0314 | 1.8199 | −0.3574 | 4.6553 |
| −0.090 | 1.44×10¹⁹ | 3.7280 | 1.3058 | 0.0658 | 3.9146 | −0.7685 | 10.0125 |
| −0.070 | 3.09×10¹⁹ | 7.9675 | 2.7639 | 0.1322 | 8.3478 | −1.6378 | 21.3454 |
| −0.050 | 6.55×10¹⁹ | 16.7698 | 5.6989 | 0.2421 | 17.4879 | −3.4259 | 44.6895 |

Between those rows, the 1.0×10¹⁷ holes per cm³ of a net doping of 10¹⁷ have this σ/τ, in the same unit:

```
    0.025966     0.009171     0.000482
    0.009171     0.027318    -0.005365
    0.000482    -0.005365     0.069888
```

Dividing by ne²/mₑ = 0.2818, also in that unit, gives 1/m in 1/mₑ:

```
    0.09215     0.03255     0.00171
    0.03255     0.09694    -0.01904
    0.00171    -0.01904     0.24801
```

Its principal masses are 4.0 along (−0.02, −0.13, 0.99), 7.9 along (0.69, 0.71, 0.10) and 16 along [1 −2 0]. The conductivity mass of grains side by side is their harmonic mean, 6.86 mₑ. The Fermi level lies 0.219 eV from the edge, inside the gap, where one parabolic band of free electrons would hold 5.31×10¹⁵ per cm³. The density-of-states mass is therefore (1.00×10¹⁷/5.31×10¹⁵)^(2/3) = 7.08 mₑ.

With four different tenths of the k-points left out of the fit, though never the two at the edges, the conductivity mass is 6.852, 6.943, 6.860 and 6.825. Its largest change, 0.079 mₑ, is taken as the error from the sampling.

For electrons at 300 K, BoltzTraP2 returned these densities and conductivities, with σ/τ in 10¹⁶ S/(m s):

| Fermi level into the band (eV) | Electrons per cm³ | xx | xy | xz | yy | yz | zz |
| --- | --- | --- | --- | --- | --- | --- | --- |
| −0.210 | 1.37×10¹⁶ | 0.0208 | −0.0030 | 0.0037 | 0.0172 | 0.0030 | 0.0513 |
| −0.190 | 2.97×10¹⁶ | 0.0451 | −0.0066 | 0.0081 | 0.0373 | 0.0066 | 0.1113 |
| −0.170 | 6.44×10¹⁶ | 0.0978 | −0.0143 | 0.0176 | 0.0809 | 0.0142 | 0.2411 |
| −0.150 | 1.40×10¹⁷ | 0.2119 | −0.0309 | 0.0382 | 0.1753 | 0.0309 | 0.5223 |
| −0.130 | 3.02×10¹⁷ | 0.4588 | −0.0670 | 0.0826 | 0.3796 | 0.0668 | 1.1307 |
| −0.110 | 6.53×10¹⁷ | 0.9919 | −0.1449 | 0.1785 | 0.8206 | 0.1444 | 2.4441 |
| −0.090 | 1.41×10¹⁸ | 2.1383 | −0.3124 | 0.3845 | 1.7688 | 0.3111 | 5.2664 |
| −0.070 | 3.01×10¹⁸ | 4.5806 | −0.6695 | 0.8226 | 3.7884 | 0.6658 | 11.2715 |
| −0.050 | 6.37×10¹⁸ | 9.6878 | −1.4176 | 1.7348 | 8.0089 | 1.4052 | 23.7936 |
| −0.030 | 1.31×10¹⁹ | 19.9872 | −2.9312 | 3.5585 | 16.5095 | 2.8870 | 48.9059 |
| −0.010 | 2.58×10¹⁹ | 39.4847 | −5.8144 | 6.9548 | 32.5651 | 5.6588 | 95.9545 |
| +0.010 | 4.75×10¹⁹ | 73.0893 | −10.8363 | 12.6442 | 60.1335 | 10.3373 | 175.6580 |
| +0.030 | 8.05×10¹⁹ | 124.8310 | −18.6921 | 21.0271 | 102.3540 | 17.3100 | 295.3880 |

Between those rows, the 1.0×10¹⁷ electrons per cm³ of a net doping of 10¹⁷ have this σ/τ, in the same unit:

```
    0.1519    -0.0222     0.0273
   -0.0222     0.1257     0.0221
    0.0273     0.0221     0.3744
```

Dividing by ne²/mₑ = 0.2818, also in that unit, gives 1/m in 1/mₑ:

```
    0.539    -0.079     0.097
   -0.079     0.446     0.078
    0.097     0.078     1.329
```

Its principal masses are 0.74 along [1 1 2], 1.7 along [1 −1 0] and 2.6 along (0.52, 0.85, −0.12). The conductivity mass of grains side by side is their harmonic mean, 1.30 mₑ. The Fermi level lies 0.159 eV from the edge, inside the gap, where one parabolic band of free electrons would hold 5.34×10¹⁶ per cm³. The density-of-states mass is therefore (1.00×10¹⁷/5.34×10¹⁶)^(2/3) = 1.52 mₑ.

With four different tenths of the k-points left out of the fit, though never the two at the edges, the conductivity mass is 1.300, 1.295, 1.293 and 1.297. Its largest change, 0.0036 mₑ, is taken as the error from the sampling. BoltzTraP2's four fits and sums, for both carriers, took 15 s on 4 CPUs (AMD EPYC).

Hotter carriers reach further from the edge, where a band is no longer a parabola and other valleys begin:

| Carriers | T (K) | Lightest | Middle | Heaviest | Conductivity mass | Density-of-states mass |
| --- | --- | --- | --- | --- | --- | --- |
| holes | 300 | 3.99 | 7.94 | 16.4 | 6.86 | 7.08 |
| holes | 600 | 8.16 | 15.9 | 20.7 | 12.8 | 7.41 |
| holes | 900 | 13.5 | 23.2 | 29.2 | 19.8 | 7.32 |
| electrons | 300 | 0.743 | 1.72 | 2.59 | 1.30 | 1.52 |
| electrons | 600 | 0.810 | 1.75 | 2.64 | 1.37 | 1.52 |
| electrons | 900 | 0.951 | 2.05 | 3.01 | 1.60 | 1.58 |

### Polarons

A carrier in a polar crystal polarises the ions round it, and drags that cloud along. The coupling comes from the gap between the electronic permittivity ε∞ and the static one ε₀, which were calculated with the infrared response:

```
    7.143    -0.055    -0.254
   -0.055     7.037    -0.234
   -0.254    -0.234     7.647
```

```
   11.778     0.404     0.039
    0.404    12.113    -0.578
    0.039    -0.578    12.409
```

For long waves along x, y and z the longitudinal modes are the zeros of ε(ω), and each contributes a part of 1/ε∞ − 1/ε₀, here divided by three for the mean over the directions. The strongest are:

| Wave along | Energy (meV) | Frequency (THz) | Part of 1/ε∞ − 1/ε₀ |
| --- | --- | --- | --- |
| x | 42.8 | 10.35 | 0.0011 |
| y | 19.4 | 4.68 | 0.0009 |
| z | 13.6 | 3.29 | 0.0009 |
| z | 64.1 | 15.50 | 0.0009 |
| z | 72.9 | 17.62 | 0.0008 |
| z | 18.5 | 4.48 | 0.0008 |
| z | 63.7 | 15.39 | 0.0008 |
| x | 13.2 | 3.19 | 0.0007 |
| x | 21.2 | 5.13 | 0.0007 |
| z | 93.2 | 22.53 | 0.0007 |
| x | 31.0 | 7.49 | 0.0007 |
| z | 87.1 | 21.05 | 0.0007 |
| x | 99.3 | 24.01 | 0.0007 |
| y | 42.6 | 10.29 | 0.0006 |
| y | 38.7 | 9.35 | 0.0006 |
| y | 99.3 | 24.00 | 0.0006 |
| y | 98.0 | 23.69 | 0.0006 |
| x | 13.5 | 3.27 | 0.0006 |
| y | 13.5 | 3.27 | 0.0006 |
| z | 97.9 | 23.67 | 0.0006 |
| y | 8.0 | 1.93 | 0.0006 |
| y | 21.3 | 5.14 | 0.0006 |
| x | 27.3 | 6.60 | 0.0006 |
| y | 21.9 | 5.29 | 0.0006 |
| y | 42.2 | 10.21 | 0.0006 |
| x | 22.5 | 5.44 | 0.0006 |
| x | 98.1 | 23.72 | 0.0005 |
| z | 95.3 | 23.04 | 0.0005 |
| y | 28.5 | 6.90 | 0.0005 |
| y | 26.2 | 6.33 | 0.0005 |

All of them add up to 0.0549. They are replaced by the one phonon that a slow carrier would absorb as often, which is 29.5 meV at 300 K.

For holes, with their conductivity mass at 300 K, Fröhlich's coupling is α = (1/ε∞ − 1/ε₀) √(m Ry/ħω) = 0.0549 × √(6.86 × 13.606/0.0295) = 3.09. Feynman's model ties the carrier by a spring to a second particle that stands for the cloud, and chooses its two frequencies v and w, in units of ω, to make the energy least. At 0 K they are 3.44 and 2.54, which binds the polaron by 95.4 meV. At 300 K the free energy is least for 7.47 and 5.13. The length √(ħ/mω) is 6.1 Å, so the radius is 6.1 × √(3v/(2(v² − w²))) = 3.8 Å. That is under 5 Å, no more than a few bonds, so the continuum fails: its binding isn't to be believed, and its mass and mobility aren't given. Such a carrier is likely to trap itself on one site and move by hopping.

For electrons, with their conductivity mass at 300 K, Fröhlich's coupling is α = (1/ε∞ − 1/ε₀) √(m Ry/ħω) = 0.0549 × √(1.30 × 13.606/0.0295) = 1.34. Feynman's model ties the carrier by a spring to a second particle that stands for the cloud, and chooses its two frequencies v and w, in units of ω, to make the energy least. At 0 K they are 3.15 and 2.82, which binds the polaron by 40.4 meV. At 300 K the free energy is least for 6.56 and 5.66. The length √(ħ/mω) is 14.1 Å, so the radius is 14.1 × √(3v/(2(v² − w²))) = 13 Å. That spans many atoms, so the continuum applies. The mass rises by a factor of about (v/w)² = 1.34, and Hellwarth and Biaggio's formula gives a mobility of 17 cm²/(V s).

| Carriers | T (K) | Phonon (meV) | α | v | w | Radius (Å) | Mobility (cm²/(V s)) |
| --- | --- | --- | --- | --- | --- | --- | --- |
| holes | 300 | 29.5 | 3.09 | 7.47 | 5.13 | 3.8 | none |
| holes | 600 | 31.1 | 3.01 | 12.79 | 9.81 | 3.2 | none |
| holes | 900 | 31.2 | 3.00 | 18.37 | 14.83 | 2.9 | none |
| electrons | 300 | 29.5 | 1.34 | 6.56 | 5.66 | 13 | 17 |
| electrons | 600 | 31.1 | 1.31 | 11.68 | 10.49 | 11 | 10 |
| electrons | 900 | 31.2 | 1.31 | 17.08 | 15.63 | 10 | 8.3 |

The model takes one round, parabolic band, with its mass at 300 K in every row, and one phonon, and leaves out the short-range pull of the lattice, which can trap a carrier even where the radius is large. Unlike the Boltzmann solver below, it allows for a collision that only deflects a carrier slightly, and doesn't follow hot carriers into other parts of the bands.

### Deformation potentials

A sound wave scatters a carrier by moving its level. So the cell was stretched and sheared by 1% in each of the six ways, which takes 6 distinct runs, and every level was followed on a 3×3×3 mesh, without spin–orbit coupling. The atoms shift with each strain, as they would in a sound wave, by the linear response of the potential PET-MAD, at most 0.101 Å here. Without rVV10 the cell isn't quite at rest, so a strain can lower the energy. A periodic cell has no vacuum to measure from, so levels are measured from the mean electrostatic potential at the atoms' cores. The table has the highest valence and lowest conduction levels on that mesh. The first strained cell took 871 s on 16 CPUs (AMD EPYC).

For the unstrained cell VASP printed:

```
       N       E                     dE             d eps       ncg     rms          rms(c)
DAV:   1    -0.515878250237E+03   -0.51588E+03   -0.18145E+01 12256   0.447E+01    0.323E+01
DAV:   2    -0.520506092610E+03   -0.46278E+01   -0.18953E+01 11536   0.579E+01    0.435E+01
DAV:   3    -0.513946222142E+03    0.65599E+01   -0.49619E+01 10824   0.933E+01    0.218E+01
DAV:   4    -0.513517510636E+03    0.42871E+00   -0.50864E+00 10376   0.251E+01    0.148E+01
DAV:   5    -0.512560967783E+03    0.95654E+00   -0.34341E+00  9616   0.235E+01    0.687E+00
DAV:   6    -0.512195330789E+03    0.36564E+00   -0.11817E+00 12144   0.109E+01    0.365E+00
DAV:   7    -0.512145624689E+03    0.49706E-01   -0.51608E-01 12648   0.672E+00    0.288E+00
DAV:   8    -0.512143103954E+03    0.25207E-02   -0.24671E-01 10472   0.511E+00    0.196E+00
DAV:   9    -0.512154966881E+03   -0.11863E-01   -0.10544E-01 10864   0.313E+00    0.148E+00
DAV:  10    -0.512142607652E+03    0.12359E-01   -0.56013E-02  9248   0.266E+00    0.749E-01
DAV:  11    -0.512139237527E+03    0.33701E-02   -0.18325E-02 11928   0.153E+00    0.288E-01
DAV:  12    -0.512140053656E+03   -0.81613E-03   -0.62081E-03 12472   0.575E-01    0.241E-01
DAV:  13    -0.512139744885E+03    0.30877E-03   -0.22037E-03  8248   0.497E-01    0.148E-01
DAV:  14    -0.512139639926E+03    0.10496E-03   -0.70404E-04  8664   0.275E-01    0.494E-02
DAV:  15    -0.512139682905E+03   -0.42979E-04   -0.49268E-04  7344   0.146E-01    0.603E-02
DAV:  16    -0.512139668274E+03    0.14631E-04   -0.85672E-05  4192   0.950E-02    0.310E-02
DAV:  17    -0.512139665160E+03    0.31139E-05   -0.27289E-05  4096   0.536E-02
   1 F= -.51213967E+03 E0= -.51213967E+03  d E =-.948781E-41
```

Its potentials at the cores, in eV, are O −120.3397, O −120.5221, O −120.4554, O −120.7048, O −121.0689, O −120.9594, O −121.1014, O −120.9859, O −120.6588, O −120.4598, O −120.7623, O −120.4699, O −120.8674, O −120.6215, O −120.6208, O −120.6586, O −120.5861, O −120.6118, O −120.4820, O −120.5387, O −120.5607, O −120.9473, O −120.5934, O −120.7390, P −135.7956, V −103.3685, Cu −59.0810, Cu −59.3147, Cu −59.0085, Cu −59.3180, Cu −58.9529, Cu −59.4138, Cu −59.2889, Cu −59.0800, Cu −59.2792, Cu −59.3759, Cu −59.0264, Cu −58.9342, Cu −59.0034, Cu −59.2947, Cu −59.3315, Cu −59.0916, Cu −58.9481, Cu −58.9094, As −39.7016, As −39.6021, As −39.5331 and Ta −96.6566. A shift in the table is the change in a level less the change in their mean.

| Strain | Energy change (meV) | Core potential (eV) | Valence top (eV) | Conduction bottom (eV) | Top's shift (meV) | Bottom's shift (meV) |
| --- | --- | --- | --- | --- | --- | --- |
| none | 0.0 | −91.9922 | 4.9416 | 5.5324 | 0.0 | 0.0 |
| +xx | −30.2 | −92.0798 | 4.8226 | 5.4170 | −31.4 | −27.8 |
| +yy | −34.0 | −92.0810 | 4.8335 | 5.4303 | −19.3 | −13.3 |
| +zz | −13.5 | −92.0818 | 4.8224 | 5.4063 | −29.6 | −36.5 |
| +yz | 3.0 | −91.9899 | 4.9383 | 5.5149 | −5.6 | −19.8 |
| +xz | 4.0 | −91.9923 | 4.9434 | 5.5280 | +1.9 | −4.3 |
| +xy | 2.3 | −91.9914 | 4.9436 | 5.5430 | +1.2 | +9.8 |

A deformation potential is the size of a level's shift over the strain. AMSET takes each level's own. To sum them up, each level counts by exp(−ΔE/30 meV), where ΔE is its distance from the edge. These levels have 81% of the weight at the holes' edge, with their potentials in eV:

| Level | k | ΔE (meV) | Weight | xx | yy | zz | yz | xz | xy |
| --- | --- | --- | --- | --- | --- | --- | --- | --- | --- |
| V1 | (0, 0, 0) | 0 | 0.219 | 3.14 | 1.93 | 2.96 | 0.56 | 0.19 | 0.12 |
| V1 | (0.333, −0.333, 0) | 21 | 0.107 | 2.85 | 2.26 | 4.19 | 0.86 | 0.02 | 0.73 |
| V1 | (−0.333, 0.333, 0) | 21 | 0.107 | 2.85 | 2.26 | 4.19 | 0.86 | 0.02 | 0.73 |
| V1 | (0.333, 0, 0) | 48 | 0.044 | 3.05 | 1.70 | 3.52 | 0.17 | 0.52 | 0.58 |
| V1 | (−0.333, 0, 0) | 48 | 0.044 | 3.05 | 1.70 | 3.52 | 0.17 | 0.52 | 0.58 |
| V1 | (0, 0.333, 0) | 59 | 0.031 | 2.68 | 2.43 | 3.99 | 1.19 | 0.61 | 1.01 |
| V1 | (0, −0.333, 0) | 59 | 0.031 | 2.68 | 2.43 | 3.99 | 1.19 | 0.61 | 1.01 |
| V1 | (0.333, 0, −0.333) | 61 | 0.029 | 3.23 | 1.73 | 3.94 | 0.05 | 0.58 | 0.56 |
| V1 | (−0.333, 0, 0.333) | 61 | 0.029 | 3.23 | 1.73 | 3.94 | 0.05 | 0.58 | 0.56 |
| V1 | (0, 0.333, −0.333) | 61 | 0.028 | 2.83 | 2.04 | 3.31 | 0.49 | 0.37 | 0.68 |
| V1 | (0, −0.333, 0.333) | 61 | 0.028 | 2.83 | 2.04 | 3.31 | 0.49 | 0.37 | 0.68 |
| V1 | (0.333, 0.333, 0) | 65 | 0.025 | 2.32 | 2.23 | 4.09 | 1.14 | 0.42 | 1.28 |
| V1 | (−0.333, −0.333, 0) | 65 | 0.025 | 2.32 | 2.23 | 4.09 | 1.14 | 0.42 | 1.28 |
| V1 | (0.333, −0.333, −0.333) | 73 | 0.019 | 2.58 | 2.23 | 4.45 | 0.99 | 0.18 | 0.90 |
| V1 | (−0.333, 0.333, 0.333) | 73 | 0.019 | 2.58 | 2.23 | 4.45 | 0.99 | 0.18 | 0.90 |
| V1 | (0.333, 0.333, 0.333) | 74 | 0.019 | 2.91 | 2.81 | 5.22 | 1.61 | 0.24 | 1.60 |

The mean over all the levels is:

```
    2.90     0.70     0.29
    0.70     2.11     0.74
    0.29     0.74     3.79
```

These levels have 99% of the weight at the electrons' edge, with their potentials in eV:

| Level | k | ΔE (meV) | Weight | xx | yy | zz | yz | xz | xy |
| --- | --- | --- | --- | --- | --- | --- | --- | --- | --- |
| C1 | (0, 0, 0) | 0 | 0.988 | 2.78 | 1.33 | 3.65 | 1.98 | 0.43 | 0.98 |

### Mobility from the Boltzmann equation

AMSET 0.6.0 sums each state's rate of scattering into all the others, weighted by the overlaps of their orbitals (from the strained runs' mesh, without spin–orbit coupling), and then solves the Boltzmann equation with each state's own time. It counts polar optical phonons, from the permittivities and the one effective phonon above; sound waves, from the deformation potentials and the elastic constants; their piezoelectric fields; and ionised dopants, screened by the carriers. The carriers aren't allowed to screen the phonons' fields. To shorten its table of energies, AMSET is given a gap of 25 kT at most, which shows in the Fermi levels that it prints and lets heat excite too many carriers. That can spoil the conductivity and the Seebeck coefficient of the lightest doping, of which only the mobility is used. The elastic constants from the calculation of the elasticity, in GPa, were:

```
  149.2    61.1   100.1     3.6     6.8    -5.8
   61.1   114.5    88.4    15.4    -7.2   -16.7
  100.1    88.4   209.2    13.9     0.6   -12.0
    3.6    15.4    13.9    25.4     4.7    -2.3
    6.8    -7.2     0.6     4.7    25.4     4.2
   -5.8   -16.7   -12.0    -2.3     4.2    18.4
```

The piezoelectric constants from the calculation of the infrared response, in C/m², with rows for x, y and z and columns for the strains xx, yy, zz, yz, xz and xy, were:

```
    0.060     0.047    -0.057    -0.020     0.033     0.014
    0.036    -0.046     0.064    -0.010    -0.011    -0.009
    0.067     0.049     0.074    -0.021     0.014    -0.012
```

For electrons at 300 K the rates were summed on a 19×19×17 mesh. Its first doping is so light that it stands for the pure crystal, and a negative one means electrons. AMSET printed:

```
DOS parameters:
  ├── emin: -0.15 eV
  ├── emax: 1.34 eV
  ├── dos weight: 2
  └── n points: 346
Generating tetrahedral DOS:
  └── time: 0.1328 s
Intrinsic DOS Fermi level: 0.3231 eV
Calculated Fermi levels:
  conc [cm⁻³]    temp [K]    E_fermi [eV]
-------------  ----------  --------------
    -1.00e+15         300          0.3756
    -3.00e+17         300          0.5182
    -1.00e+18         300          0.5494
    -3.00e+18         300          0.5782
    -1.00e+19         300          0.6107
    -3.00e+19         300          0.6430
    -1.00e+20         300          0.6875
    -3.00e+20         300          0.7518
    -1.00e+21         300          0.8802
Calculated Fermi–Dirac cut-offs:
  ├── min: -0.099 eV
  └── max: 1.089 eV
Scattering mechanisms to be calculated: ADP, IMP, PIE, POP
Initializing deformation potential interpolator
Inverse screening length (β) and impurity concentration (Nᵢᵢ):
  conc [cm⁻³]    temp [K]    β² [a₀⁻²]    Nᵢᵢ [cm⁻³]
-------------  ----------  -----------  ------------
    -1.00e+15         300     2.30e-07      1.00e+15
    -3.00e+17         300     4.85e-05      3.00e+17
    -1.00e+18         300     1.61e-04      1.00e+18
    -3.00e+18         300     4.75e-04      3.00e+18
    -1.00e+19         300     1.51e-03      1.00e+19
    -3.00e+19         300     3.96e-03      3.00e+19
    -1.00e+20         300     9.37e-03      1.00e+20
    -3.00e+20         300     1.63e-02      3.00e+20
    -1.00e+21         300     3.14e-02      1.00e+21
Initializing POP scattering
  ├── average N_po: 0.4694
  ├── ω_po: 44.82 2π THz
  └── ħω: 0.0295 eV
Forking 16 processes to calculate scattering
  └── time: 0.6968 s
Scattering information:
  └── # ir k-points: 3069
Calculating rates for spin-up band 1
  ├── # k-points within Fermi–Dirac cut-offs: 6137
  └── time: 330.7256 s
Calculating rates for spin-up band 2
  ├── # k-points within Fermi–Dirac cut-offs: 6137
  └── time: 386.0003 s
Calculating rates for spin-up band 3
  ├── # k-points within Fermi–Dirac cut-offs: 1761
  └── time: 113.4001 s
Calculating rates for spin-up band 4
  ├── # k-points within Fermi–Dirac cut-offs: 0
  └── time: 0.0008 s
Interpolating missing scattering rates
  └── time: 0.0804 s
Filling scattering rates [s⁻¹] outside FD cutoffs with:
  conc [cm⁻³]    temp [K]       ADP       IMP       PIE       POP
-------------  ----------  --------  --------  --------  --------
    -1.00e+15         300  3.29e+13  1.90e+11  1.91e+11  2.11e+14
    -3.00e+17         300  3.29e+13  3.97e+12  1.91e+11  2.11e+14
    -1.00e+18         300  3.29e+13  7.57e+12  1.91e+11  2.11e+14
    -3.00e+18         300  3.29e+13  1.39e+13  1.91e+11  2.11e+14
    -1.00e+19         300  3.29e+13  2.66e+13  1.91e+11  2.11e+14
    -3.00e+19         300  3.29e+13  4.54e+13  1.91e+11  2.11e+14
    -1.00e+20         300  3.29e+13  8.04e+13  1.91e+11  2.10e+14
    -3.00e+20         300  3.29e+13  1.48e+14  1.91e+11  2.10e+14
    -1.00e+21         300  3.29e+13  2.51e+14  1.91e+11  2.08e+14
Calculating conductivity, Seebeck, and electronic thermal conductivity
  └── time: 0.1244 s
Calculating overall mobility
  └── time: 0.1245 s
Average conductivity (σ), Seebeck (S) and mobility (μ) results:
  conc [cm⁻³]    temp [K]    σ [S/m]    S [µV/K]    μ [cm²/Vs]
-------------  ----------  ---------  ----------  ------------
    -1.00e+15         300   2.45e-01   -1.04e+03          12.4
    -3.00e+17         300   5.51e+01   -6.16e+02          11.5
    -1.00e+18         300   1.75e+02   -5.17e+02          10.9
    -3.00e+18         300   4.91e+02   -4.28e+02          10.2
    -1.00e+19         300   1.51e+03   -3.31e+02           9.4
    -3.00e+19         300   4.20e+03   -2.45e+02           8.7
    -1.00e+20         300   1.28e+04   -1.59e+02           8.0
    -3.00e+20         300   3.56e+04   -9.22e+01           7.4
    -1.00e+21         300   8.11e+04   -1.21e+01           5.1
```

Without the dopants' scattering, the mobility that it returned for the pure crystal is, in cm²/(V s):

```
    8.76    -1.11     1.48
   -1.11     7.35     1.26
    1.48     1.26    21.42
```

Its mean is 12.5, and a coarser mesh of 15×15×13 gives 13.3. Single entries are less sure, and any that symmetry forbids come from the mesh. By how much the mobility falls as each cause's rates rise, the scattering is 94% by polar optical phonons, 6% by sound waves' deformation of the bands and under 1% by sound waves' piezoelectric fields. With a mass of 1.30 mₑ the time between collisions is τ = μm/e = 9.2 fs. The thermal speed √(3kT/m) is 1.0 Å/fs, so the free path is 9.5 Å. AMSET's two meshes together took 1110 s on 16 CPUs (AMD EPYC).

| Electrons per cm³ | Fermi level into the band (eV) | μ xx | μ yy | μ zz | Mean μ | Mean without the dopants' scattering |
| --- | --- | --- | --- | --- | --- | --- |
| 3×10¹⁷ | −0.128 | 8.05 | 6.76 | 19.6 | 11.5 | 12.5 |
| 10¹⁸ | −0.097 | 7.68 | 6.44 | 18.6 | 10.9 | 12.4 |
| 3×10¹⁸ | −0.068 | 7.25 | 6.08 | 17.3 | 10.2 | 12.3 |
| 10¹⁹ | −0.036 | 6.76 | 5.66 | 15.8 | 9.41 | 11.9 |
| 3×10¹⁹ | −0.003 | 6.34 | 5.29 | 14.6 | 8.74 | 11.2 |
| 10²⁰ | +0.041 | 5.91 | 4.88 | 13.2 | 8.00 | 10.1 |
| 3×10²⁰ | +0.105 | 5.66 | 4.57 | 12.0 | 7.42 | 9.94 |
| 10²¹ | +0.234 | 3.72 | 2.99 | 8.47 | 5.06 | 7.88 |

For electrons at 600 K the rates were summed on a 15×15×13 mesh. Its first doping is so light that it stands for the pure crystal, and a negative one means electrons. AMSET printed:

```
Average conductivity (σ), Seebeck (S) and mobility (μ) results:
  conc [cm⁻³]    temp [K]    σ [S/m]    S [µV/K]    μ [cm²/Vs]
-------------  ----------  ---------  ----------  ------------
    -1.00e+15         600   1.55e-01   -1.09e+03           4.9
    -3.00e+17         600   2.29e+01   -7.13e+02           4.8
    -1.00e+18         600   7.54e+01   -6.11e+02           4.7
    -3.00e+18         600   2.21e+02   -5.18e+02           4.6
    -1.00e+19         600   7.14e+02   -4.17e+02           4.5
    -3.00e+19         600   2.05e+03   -3.25e+02           4.3
    -1.00e+20         600   6.44e+03   -2.25e+02           4.0
    -3.00e+20         600   1.74e+04   -1.35e+02           3.6
    -1.00e+21         600   3.78e+04   -3.10e+01           2.4
```

Without the dopants' scattering, the mobility that it returned for the pure crystal is, in cm²/(V s):

```
    3.54    -0.47     0.50
   -0.47     2.91     0.40
    0.50     0.40     8.19
```

Its mean is 4.88, and a coarser mesh of 13×13×11 gives 5.02. By how much the mobility falls as each cause's rates rise, the scattering is 94% by polar optical phonons, 6% by sound waves' deformation of the bands and under 1% by sound waves' piezoelectric fields. With a mass of 1.37 mₑ the time between collisions is τ = μm/e = 3.8 fs. The thermal speed √(3kT/m) is 1.4 Å/fs, so the free path is 5.4 Å. That is only a few atomic spacings, so band transport is doubtful here. AMSET's two meshes together took 1580 s on 16 CPUs (AMD EPYC).

| Electrons per cm³ | Fermi level into the band (eV) | μ xx | μ yy | μ zz | Mean μ | Mean without the dopants' scattering |
| --- | --- | --- | --- | --- | --- | --- |
| 3×10¹⁷ | −0.311 | 3.46 | 2.85 | 8.01 | 4.77 | 4.88 |
| 10¹⁸ | −0.249 | 3.42 | 2.80 | 7.89 | 4.70 | 4.87 |
| 3×10¹⁸ | −0.192 | 3.35 | 2.75 | 7.73 | 4.61 | 4.87 |
| 10¹⁹ | −0.129 | 3.25 | 2.66 | 7.45 | 4.45 | 4.84 |
| 3×10¹⁹ | −0.069 | 3.13 | 2.56 | 7.13 | 4.27 | 4.77 |
| 10²⁰ | +0.002 | 2.97 | 2.42 | 6.67 | 4.02 | 4.60 |
| 3×10²⁰ | +0.084 | 2.70 | 2.18 | 5.99 | 3.62 | 4.27 |
| 10²¹ | +0.216 | 1.69 | 1.38 | 4.01 | 2.36 | 3.02 |

For electrons at 900 K the rates were summed on a 15×15×13 mesh. Its first doping is so light that it stands for the pure crystal, and a negative one means electrons. AMSET printed:

```
Average conductivity (σ), Seebeck (S) and mobility (μ) results:
  conc [cm⁻³]    temp [K]    σ [S/m]    S [µV/K]    μ [cm²/Vs]
-------------  ----------  ---------  ----------  ------------
    -1.00e+15         900   7.90e-01   -9.14e+02           2.5
    -3.00e+17         900   1.21e+01   -7.52e+02           2.5
    -1.00e+18         900   3.99e+01   -6.50e+02           2.5
    -3.00e+18         900   1.18e+02   -5.56e+02           2.5
    -1.00e+19         900   3.86e+02   -4.53e+02           2.4
    -3.00e+19         900   1.12e+03   -3.59e+02           2.3
    -1.00e+20         900   3.51e+03   -2.56e+02           2.2
    -3.00e+20         900   9.37e+03   -1.61e+02           1.9
    -1.00e+21         900   2.08e+04   -5.26e+01           1.3
```

Without the dopants' scattering, the mobility that it returned for the pure crystal is, in cm²/(V s):

```
    1.84    -0.25     0.21
   -0.25     1.51     0.15
    0.21     0.15     4.26
```

Its mean is 2.54, and a coarser mesh of 13×13×11 gives 2.59. By how much the mobility falls as each cause's rates rise, the scattering is 93% by polar optical phonons, 7% by sound waves' deformation of the bands and under 1% by sound waves' piezoelectric fields. With a mass of 1.60 mₑ the time between collisions is τ = μm/e = 2.3 fs. The thermal speed √(3kT/m) is 1.6 Å/fs, so the free path is 3.7 Å. That is only a few atomic spacings, so band transport is doubtful here. AMSET's two meshes together took 1263 s on 16 CPUs (AMD EPYC).

| Electrons per cm³ | Fermi level into the band (eV) | μ xx | μ yy | μ zz | Mean μ | Mean without the dopants' scattering |
| --- | --- | --- | --- | --- | --- | --- |
| 3×10¹⁷ | −0.521 | 1.82 | 1.49 | 4.22 | 2.51 | 2.54 |
| 10¹⁸ | −0.428 | 1.81 | 1.48 | 4.19 | 2.49 | 2.54 |
| 3×10¹⁸ | −0.342 | 1.79 | 1.46 | 4.14 | 2.46 | 2.53 |
| 10¹⁹ | −0.248 | 1.75 | 1.43 | 4.05 | 2.41 | 2.53 |
| 3×10¹⁹ | −0.161 | 1.70 | 1.38 | 3.91 | 2.33 | 2.50 |
| 10²⁰ | −0.061 | 1.60 | 1.30 | 3.68 | 2.19 | 2.43 |
| 3×10²⁰ | +0.042 | 1.42 | 1.15 | 3.27 | 1.95 | 2.22 |
| 10²¹ | +0.188 | 0.918 | 0.753 | 2.23 | 1.30 | 1.57 |

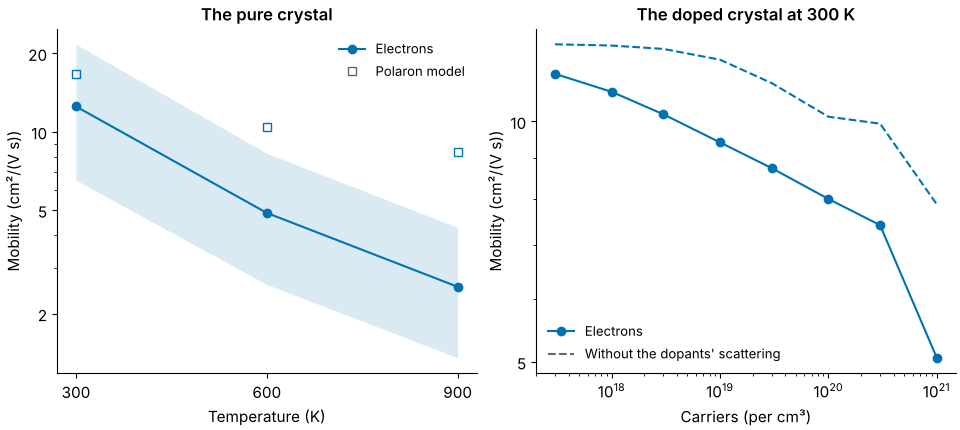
The mobility of electrons in TaVCu18As3PO24 (S51), from the Boltzmann equation with calculated scattering rates. Lines are means over the three directions, and the shading on the left runs from the worst direction to the best. Open squares are the polaron model's values, which count polar phonons alone and keep the mass at 300 K. On the right each carrier comes from one singly charged dopant.

### Rates of scattering

A carrier can emit a polar phonon only once it has that much energy, so that rate steps up there. Dopants scatter slow carriers most.

At 300 K AMSET returned these rates for electrons, per ps, averaged over the states in each range of energy. The dopants' are for 10¹⁹ per cm³.

| Energy from the edge (eV) | States | Deformation | Dopants | Piezoelectric | Polar phonons |
| --- | --- | --- | --- | --- | --- |
| 0.005 | 13 | 3.26 | 139 | 0.637 | 57.8 |
| 0.015 | 30 | 3.75 | 58.3 | 0.204 | 54.6 |
| 0.025 | 28 | 4.68 | 39.9 | 0.149 | 53.0 |
| 0.034 | 44 | 5.24 | 28.7 | 0.118 | 95.6 |
| 0.044 | 34 | 6.08 | 23.3 | 0.104 | 141 |
| 0.052 | 48 | 6.08 | 19.2 | 0.0925 | 147 |
| 0.064 | 64 | 6.78 | 15.3 | 0.0797 | 156 |
| 0.073 | 44 | 7.33 | 13.9 | 0.0766 | 159 |
| 0.083 | 54 | 7.00 | 11.5 | 0.0667 | 155 |
| 0.092 | 78 | 7.56 | 9.99 | 0.0629 | 156 |
| 0.102 | 48 | 7.73 | 9.43 | 0.0595 | 153 |
| 0.112 | 76 | 7.82 | 8.01 | 0.0555 | 154 |
| 0.122 | 64 | 7.76 | 7.38 | 0.0512 | 149 |
| 0.130 | 76 | 8.26 | 6.87 | 0.0505 | 149 |
| 0.140 | 72 | 8.83 | 6.33 | 0.0487 | 148 |
| 0.150 | 82 | 8.40 | 5.77 | 0.0455 | 147 |
| 0.160 | 76 | 8.87 | 5.45 | 0.0450 | 145 |
| 0.169 | 82 | 8.88 | 5.28 | 0.0439 | 144 |
| 0.179 | 106 | 9.58 | 4.88 | 0.0424 | 143 |
| 0.190 | 98 | 9.66 | 4.84 | 0.0426 | 143 |
| 0.199 | 88 | 9.99 | 4.46 | 0.0422 | 142 |
| 0.210 | 78 | 10.6 | 4.55 | 0.0430 | 143 |
| 0.218 | 122 | 10.7 | 4.46 | 0.0425 | 143 |
| 0.228 | 110 | 11.6 | 4.31 | 0.0439 | 144 |

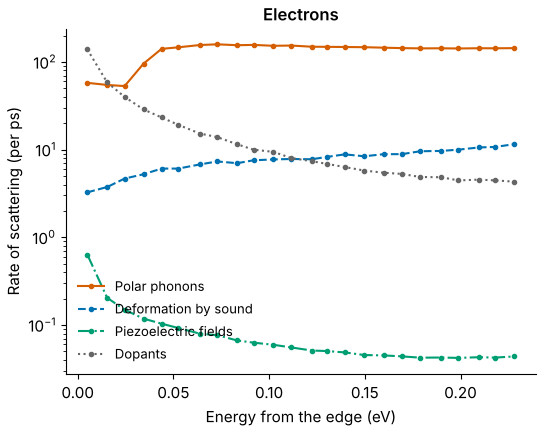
The rates at which electrons in TaVCu18As3PO24 (S51) are scattered at 300 K, by cause, averaged over the states at each energy. The dopants' rate is for the doping that the table gives.

### The undoped crystal, and its dopants

A band holds carriers as N = 2(m kT/2πħ²)^(3/2) levels at its edge would, with m the density-of-states mass above. Heat then excites nᵢ = √(N_c N_v) exp(−E_g/2kT) of each kind. The gap is 0.590 + 1.030 = 1.620 eV, with the correction from the dielectric-dependent hybrid of r²SCAN, and is kept at its value for atoms at rest. Hybrids differ in how much exact exchange they mix in, and so in the gap. In the calculation of this polymorph's optics, HSE06 widens it by 1.651 − 0.582 = 1.069 eV. That would multiply nᵢ at 300 K by exp((1.030 − 1.069) eV/2kT), which is about 0.47. That the two agree doesn't bound the gap's error.

| T (K) | N_c (per cm³) | N_v (per cm³) | E_g/2kT | nᵢ (per cm³) | Fermi level above the valence top (eV) |
| --- | --- | --- | --- | --- | --- |
| 300 | 4.70×10¹⁹ | 4.72×10²⁰ | 31.34 | 3.65×10⁶ | 0.840 |
| 600 | 1.33×10²⁰ | 1.43×10²¹ | 15.67 | 6.84×10¹³ | 0.872 |
| 900 | 2.58×10²⁰ | 2.58×10²¹ | 10.45 | 2.37×10¹⁶ | 0.900 |

A singly charged acceptor that kept the band's shape would hold one of its holes as a hydrogen atom does. With the mean static permittivity of 12.10, it is bound by 13.606 eV × 6.86/12.10² = 638 meV, at a radius of 0.529 Å × 12.10/6.86 = 0.93 Å. That is under 5 Å, too small for this picture, so the real level depends on the dopant and is likely to be deep.

A singly charged donor that kept the band's shape would hold one of its electrons as a hydrogen atom does. With the mean static permittivity of 12.10, it is bound by 13.606 eV × 1.30/12.10² = 121 meV, at a radius of 0.529 Å × 12.10/1.30 = 4.9 Å. That is under 5 Å, too small for this picture, so the real level depends on the dopant and is likely to be deep.

Doping fills the band, which moves the absorption edge up once the Fermi level is inside it, and the free carriers reflect light below their plasma energy ħ√((σ/τ)/(ε_vac ε∞)), where ε_vac is the vacuum's permittivity. Carriers with a mass over 3 are left out. With a mean ε∞ of 7.28, at 300 K:

| Carriers | Per cm³ | Fermi level into the band (eV) | Mean σ/τ (10¹⁶ S/(m s)) | Plasma energy (eV) |
| --- | --- | --- | --- | --- |
| electrons | 10¹⁸ | −0.099 | 2.17 | 0.0121 |
| electrons | 10¹⁹ | −0.038 | 21.7 | 0.0382 |
| electrons | 10²⁰ | +0.039 | 216 | 0.121 |
| electrons | 10²¹ | +0.233 | 1800 | 0.348 |

### The Hall effect

With one kind of carrier alone, a Hall measurement gives n/r in place of the carriers' density n. With one time between collisions, the factor r is 1 for a single parabolic band, and departs from it where bands are warped or where light and heavy carriers conduct together. The sums were taken on a mesh of 75×75×63. For each carrier, S is the sum of v²(−∂f/∂E) along an axis, in 1/mₑ, and A is that of the slopes times the band's curvature in the plane of two axes, in 1/mₑ². For a field along axis 3, r₃ = A₁₂/(S₁S₂), and likewise for the others. None is given where the carriers would have to move along an axis with a mass over 3, since they would hop. A time that changes with energy would raise r. The fit and these sums took 14 s on 16 CPUs (AMD EPYC).

For electrons, axes 1, 2 and 3 lie along [1 1 2], [1 −1 0] and (0.52, 0.85, −0.12).

| T (K) | Per cm³ | S₁ | S₂ | S₃ | A₂₃ | A₁₃ | A₁₂ | r₁ | r₂ | r₃ |
| --- | --- | --- | --- | --- | --- | --- | --- | --- | --- | --- |
| 300 | 10¹⁷ | 1.345 | 0.5814 | 0.3865 | 0.2228 | 0.5195 | 0.7806 | 0.99 | 1.00 | 1.00 |
| 300 | 10¹⁹ | 1.342 | 0.5833 | 0.3872 | 0.2237 | 0.5191 | 0.7812 | 0.99 | 1.00 | 1.00 |
| 300 | 10²⁰ | 1.312 | 0.5969 | 0.3914 | 0.2301 | 0.5129 | 0.7815 | 0.99 | 1.00 | 1.00 |
| 600 | 10¹⁷ | 1.235 | 0.5720 | 0.3791 | 0.2132 | 0.4718 | 0.7193 | 0.98 | 1.01 | 1.02 |
| 600 | 10¹⁹ | 1.232 | 0.5718 | 0.3789 | 0.2130 | 0.4706 | 0.7176 | 0.98 | 1.01 | 1.02 |
| 600 | 10²⁰ | 1.205 | 0.5677 | 0.3764 | 0.2096 | 0.4583 | 0.7010 | 0.98 | 1.01 | 1.02 |
| 900 | 10¹⁷ | 1.050 | 0.4866 | 0.3336 | 0.1712 | 0.3777 | 0.5749 | 1.06 | 1.08 | 1.13 |
| 900 | 10¹⁹ | 1.047 | 0.4852 | 0.3329 | 0.1706 | 0.3761 | 0.5725 | 1.06 | 1.08 | 1.13 |
| 900 | 10²⁰ | 1.018 | 0.4727 | 0.3263 | 0.1641 | 0.3613 | 0.5500 | 1.06 | 1.09 | 1.14 |

### Limits

A mass's error bar is its largest change when a tenth of the k-points is left out of the fit. An error bar on a value with calculated scattering is its change on a coarser mesh. That covers the sampling alone, and not the functional or the model. No Boltzmann mobility is given for holes. The holes' conductivity mass is over 3 electron masses, so they would go only about an atomic spacing between collisions, and band transport doesn't describe them. Scattering by optical phonons' short-range forces, by other defects and by grain boundaries is left out, which makes a mobility too high. AMSET counts each collision with a polar phonon in full, though most only deflect a carrier slightly, which makes it too low. These mobilities are of carriers that stay in their bands. One that traps itself on a site hops in every direction, and its band's mobility then doesn't apply. AMSET can't tell whether that happens. Whether the crystal can be doped is a question for its defects.

Further known sources of error: a numerical error that none of the above covers.

## The gap against temperature of TaVCu18As3PO24 in polymorph S51

Structure: S39 (P1), 48 atoms

Atoms move even at 0 K, and that moves the band edges. The shift is found here by freezing the motion. In a supercell every phonon is given its root mean square amplitude at a temperature, with a random sign, and DFT gives the levels of that one arrangement. Each pattern of signs is calculated forward and reversed, which cancels every term that is odd in the displacements, and several patterns show how much is left of the cross terms between modes. The same signs serve at every temperature. Freezing the atoms is sound between levels that lie far more than a phonon's energy apart, and is rough for closer ones.

The levels are from VASP with r²SCAN+rVV10 at a cutoff of 500 eV. The density is summed at the one wave vector (¼, ¼, ¼) of the supercell, which can split degenerate levels a little, and the wave vectors of the band edges are added with no weight. The weighted point alone sets the Fermi level, so the occupations that VASP prints at the others mean nothing, and the edges are found by counting bands. Only differences from the same supercell at rest are used. A single edge's shift is measured from the cell's mean electrostatic potential, and only the gap's is free of that reference.

### The supercells and their phonons

A displaced supercell samples only the phonons whose waves fit it, so it should be wide in every direction. Among the multiples of the cell of its size, the roundest was taken, and a smaller one to show how much the size matters.

| Supercell | Atoms | Rows, in the cell's vectors | Lengths (Å) | Volume (Å³) |
| --- | --- | --- | --- | --- |
| Main | 144 | 0 1 1; −1 0 −1; −2 −1 0 | 10.84, 11.01, 15.73 | 1650 |
| Small | 48 | 1 0 0; 0 1 0; 0 0 1 | 8.22, 8.28, 9.59 | 550 |

The phonons come from PET-MAD, a potential learned from r²SCAN, which is the one meant here unless another is named, by displacements of 0.02 Å at DFT's lattice. Its atoms were first relaxed, and moved by at most 0.080 Å. The modes are then laid on DFT's own positions. All of that took 160 s of wall time on 16 virtual x86-64 CPUs (AMD EPYC), loading included. The main supercell has 429 modes besides the translations, all real. Their frequencies in THz are:

```
1.12 1.16 1.16 1.22 1.22 1.25 1.33 1.36 1.36 1.41 1.42 1.42 1.45 1.45 1.49 1.50
1.51 1.51 1.52 1.52 1.57 1.61 1.61 1.73 1.73 1.83 1.83 1.87 1.89 1.89 1.93 1.93
1.93 1.98 2.05 2.05 2.05 2.09 2.09 2.12 2.13 2.13 2.21 2.22 2.22 2.26 2.27 2.27
2.30 2.30 2.30 2.34 2.35 2.40 2.40 2.42 2.46 2.46 2.49 2.50 2.53 2.53 2.55 2.55
2.58 2.63 2.64 2.64 2.66 2.66 2.70 2.70 2.70 2.72 2.72 2.77 2.77 2.77 2.80 2.80
2.84 2.86 2.86 2.88 2.90 2.92 2.92 2.97 2.97 2.97 3.02 3.02 3.04 3.04 3.07 3.07
3.10 3.13 3.13 3.15 3.15 3.18 3.23 3.23 3.26 3.29 3.29 3.30 3.38 3.40 3.40 3.43
3.49 3.49 3.51 3.54 3.54 3.55 3.62 3.62 3.69 3.70 3.70 3.77 3.80 3.80 3.86 3.87
3.87 3.90 3.90 3.93 3.94 3.94 4.00 4.04 4.04 4.06 4.10 4.14 4.14 4.15 4.18 4.18
4.22 4.24 4.24 4.27 4.27 4.29 4.29 4.33 4.33 4.37 4.37 4.38 4.43 4.43 4.47 4.50
4.50 4.53 4.53 4.54 4.62 4.68 4.68 4.69 4.75 4.75 4.77 4.77 4.80 4.85 4.89 4.89
4.91 4.96 4.96 4.98 4.98 5.07 5.07 5.24 5.28 5.28 5.32 5.38 5.38 5.52 5.52 5.66
5.66 5.70 5.71 5.76 5.83 5.83 5.91 5.91 5.92 6.05 6.17 6.17 6.19 6.35 6.41 6.41
6.45 6.45 6.45 6.53 6.53 6.70 6.70 6.72 6.86 6.86 6.86 6.95 6.95 7.00 7.00 7.11
7.20 7.25 7.25 7.45 7.53 7.55 7.55 7.58 7.66 7.66 7.71 7.75 7.75 7.83 7.83 7.93
8.02 8.02 8.06 8.26 8.30 8.30 8.45 8.45 8.48 8.58 8.60 8.60 8.74 8.74 8.77 8.87
8.95 8.95 8.98 8.98 9.09 9.15 9.16 9.16 9.28 9.34 9.39 9.39 9.42 9.42 9.73 9.73
9.88 9.88 9.95 10.04 10.07 10.07 10.32 10.40 10.44 10.44 11.56 11.56 11.65 11.65 11.77 11.85
11.92 11.92 11.93 12.04 12.04 12.09 12.23 12.26 12.26 12.33 12.44 12.44 12.46 12.58 12.65 12.65
12.75 12.75 12.75 12.82 12.92 12.92 13.06 13.06 13.19 13.33 13.33 13.34 13.40 13.43 13.43 13.52
13.52 13.57 13.62 13.62 13.79 13.79 13.85 14.01 14.01 14.01 14.10 14.12 14.12 14.18 14.18 14.27
14.33 14.33 14.43 14.51 14.51 14.51 14.66 14.66 14.77 14.81 14.81 14.85 15.46 15.47 15.47 16.41
16.44 16.44 16.79 16.81 16.81 20.54 20.58 20.58 20.84 20.84 20.84 20.96 20.98 20.98 21.08 21.09
21.09 21.44 21.50 21.50 21.52 21.52 21.52 21.63 21.63 21.67 21.78 21.81 21.81 21.86 21.87 21.87
21.94 22.03 22.03 22.09 22.09 22.14 22.36 22.36 22.36 22.51 22.57 22.57 22.57 22.67 22.67 22.82
22.88 22.88 22.91 22.91 22.91 23.01 23.01 23.07 23.09 23.19 23.19 23.21 23.21 23.24 23.35 23.35
23.38 26.82 26.82 26.82 28.72 28.75 28.75 29.18 29.18 29.18 29.44 29.48 29.48
```

A mode of angular frequency ω has the mean square amplitude σ² = (ħ/2ω) coth(ħω/2kT), in coordinates weighted by the square root of the mass. Summed over the modes, that gives each element's root mean square displacement along one axis, in pm:

| T (K) | O | P | V | Cu | As | Ta |
| --- | --- | --- | --- | --- | --- | --- |
| 0 | 6.0 | 4.2 | 4.0 | 5.2 | 3.6 | 3.1 |
| 75 | 6.6 | 4.8 | 4.5 | 6.7 | 4.3 | 4.1 |
| 150 | 7.7 | 5.8 | 5.6 | 8.9 | 5.4 | 5.4 |
| 300 | 10.1 | 7.7 | 7.5 | 12.3 | 7.3 | 7.5 |
| 600 | 13.8 | 10.7 | 10.5 | 17.3 | 10.3 | 10.6 |

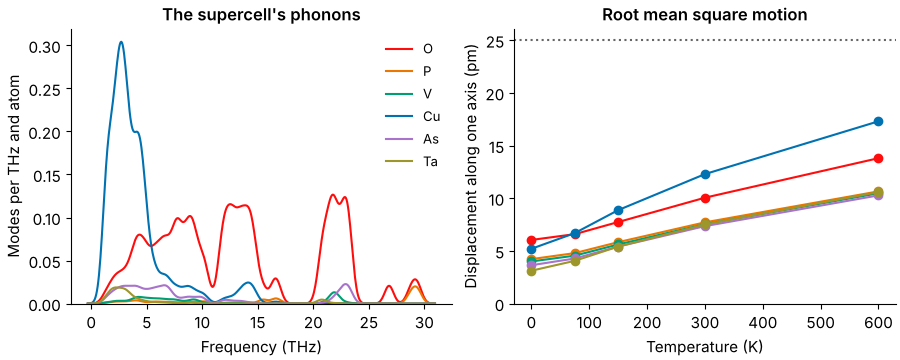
The phonons from which the supercell of 144 atoms is displaced, divided among the elements by their shares of each mode's kinetic energy (left), and each element's harmonic motion (right). Temperatures at which any element passes the dotted line aren't used.

Harmonic motion is taken as a guide only up to 25 pm, and the supercells are displaced as at 0, 300 and 600 K.

### The main supercell, of 144 atoms

At rest its 1254 electrons fill 627 bands. VASP's settings, its cycles and its levels round the gap were:

```
ENCUT = 500
EDIFF = 4.32e-05
NBANDS = 757
ISMEAR = 0
SIGMA = 0.02
METAGGA = R2SCAN
LUSE_VDW = True
BPARAM = 11.95
CPARAM = 0.0093
ISYM = -1
```

```
       N       E                     dE             d eps       ncg     rms          rms(c)
DAV:   1    -0.151138154696E+04   -0.15114E+04   -0.50015E+01  5415   0.495E+01    0.531E+01
DAV:   2    -0.151935966926E+04   -0.79781E+01   -0.52595E+01  4875   0.577E+01    0.695E+01
DAV:   3    -0.150698257032E+04    0.12377E+02   -0.70149E+01  4665   0.983E+01    0.388E+01
DAV:   4    -0.150406788181E+04    0.29147E+01   -0.12512E+01  4395   0.253E+01    0.248E+01
DAV:   5    -0.150096768368E+04    0.31002E+01   -0.12992E+01  4455   0.274E+01    0.135E+01
DAV:   6    -0.149933612276E+04    0.16316E+01   -0.35532E+00  4875   0.128E+01    0.734E+00
DAV:   7    -0.149914854929E+04    0.18757E+00   -0.16484E+00  5460   0.688E+00    0.649E+00
DAV:   8    -0.149918047828E+04   -0.31929E-01   -0.89078E-01  4740   0.500E+00    0.503E+00
DAV:   9    -0.149919740680E+04   -0.16929E-01   -0.76951E-01  3960   0.546E+00    0.319E+00
DAV:  10    -0.149915278406E+04    0.44623E-01   -0.23653E-01  4305   0.374E+00    0.130E+00
DAV:  11    -0.149915347849E+04   -0.69443E-03   -0.10130E-01  5340   0.169E+00    0.853E-01
DAV:  12    -0.149914989195E+04    0.35865E-02   -0.13817E-02  4890   0.798E-01    0.478E-01
DAV:  13    -0.149915005037E+04   -0.15841E-03   -0.54903E-03  4455   0.381E-01    0.318E-01
DAV:  14    -0.149915039307E+04   -0.34270E-03   -0.40566E-03  4860   0.401E-01    0.216E-01
DAV:  15    -0.149915018790E+04    0.20516E-03   -0.13297E-03  3855   0.253E-01    0.100E-01
DAV:  16    -0.149915017143E+04    0.16475E-04   -0.54654E-04  3720   0.112E-01    0.482E-02
DAV:  17    -0.149915017260E+04   -0.11738E-05   -0.12363E-04  2670   0.584E-02
   1 F= -.14991502E+04 E0= -.14991502E+04  d E =-.275401E-30
```

```
 k-point     2 :       0.0000    0.0000    0.0000
  band No.  band energies     occupation
    622       4.7742      2.00000
    623       4.7743      2.00000
    624       4.8114      2.00000
    625       4.8357      2.00000
    626       4.8359      2.00000
    627       4.9241      2.00000
    628       5.5020      0.00000
    629       5.7729      0.00000
    630       5.7730      0.00000
    631       5.9789      0.00000
    632       6.1243      0.00000
    633       6.1248      0.00000
```

In the supercell's zone the valence edge lies at Γ, and the conduction edge at Γ. The gap at rest is 5.5020 − 4.9241 = 0.5779 eV, the energy is −1499.1502 eV, and the root mean square force 0.009 eV/Å.

Vibrations mix levels that are closer than a phonon's energy, which here reaches 122 meV. So each edge is followed as the mean of a group of levels, cut off at the widest spacing that starts within 100 meV of the edge and ends beyond 35 meV. That is one level for the valence edge, at 4.9241 eV, and one level for the conduction edge, at 5.5020 eV. Their separation at rest is 0.5779 eV, and its change is taken as the gap's shift.

#### Main supercell at 0 K

Pattern 1, forward: 30 cycles, energy −1494.7794 eV, root mean square force 0.785 eV/Å.

```
 k-point     2 :       0.0000    0.0000    0.0000
  band No.  band energies     occupation
    622       4.7858      2.00000
    623       4.7938      2.00000
    624       4.8111      2.00000
    625       4.8546      2.00000
    626       4.9125      2.00000
    627       4.9621      2.00000
    628       5.4501      0.00000
    629       5.7168      0.00000
    630       5.7467      0.00000
    631       5.9635      0.00000
    632       6.0443      0.00000
    633       6.0783      0.00000
```

Pattern 1, reversed: 28 cycles, energy −1494.8489 eV, root mean square force 0.764 eV/Å.

```
 k-point     2 :       0.0000    0.0000    0.0000
  band No.  band energies     occupation
    622       4.7311      2.00000
    623       4.7599      2.00000
    624       4.7905      2.00000
    625       4.8227      2.00000
    626       4.8288      2.00000
    627       4.9254      2.00000
    628       5.4238      0.00000
    629       5.6758      0.00000
    630       5.7115      0.00000
    631       5.9219      0.00000
    632       6.0386      0.00000
    633       6.0552      0.00000
```

Pattern 2, forward: 19 cycles, energy −1494.7234 eV, root mean square force 0.827 eV/Å.

```
 k-point     2 :       0.0000    0.0000    0.0000
  band No.  band energies     occupation
    622       4.7454      2.00000
    623       4.7831      2.00000
    624       4.7984      2.00000
    625       4.8423      2.00000
    626       4.8703      2.00000
    627       5.0044      2.00000
    628       5.4383      0.00000
    629       5.6550      0.00000
    630       5.7698      0.00000
    631       5.9213      0.00000
    632       6.0540      0.00000
    633       6.0999      0.00000
```

Pattern 2, reversed: 19 cycles, energy −1494.8804 eV, root mean square force 0.791 eV/Å.

```
 k-point     2 :       0.0000    0.0000    0.0000
  band No.  band energies     occupation
    622       4.7415      2.00000
    623       4.7511      2.00000
    624       4.7990      2.00000
    625       4.8360      2.00000
    626       4.8608      2.00000
    627       4.9446      2.00000
    628       5.4279      0.00000
    629       5.6651      0.00000
    630       5.7616      0.00000
    631       5.9465      0.00000
    632       6.0041      0.00000
    633       6.0585      0.00000
```

Pattern 3, forward: 19 cycles, energy −1494.7696 eV, root mean square force 0.807 eV/Å.

```
 k-point     2 :       0.0000    0.0000    0.0000
  band No.  band energies     occupation
    622       4.7466      2.00000
    623       4.7708      2.00000
    624       4.8077      2.00000
    625       4.8588      2.00000
    626       4.9226      2.00000
    627       4.9608      2.00000
    628       5.4059      0.00000
    629       5.6587      0.00000
    630       5.6894      0.00000
    631       5.9824      0.00000
    632       6.0680      0.00000
    633       6.1107      0.00000
```

Pattern 3, reversed: 17 cycles, energy −1494.8807 eV, root mean square force 0.750 eV/Å.

```
 k-point     2 :       0.0000    0.0000    0.0000
  band No.  band energies     occupation
    622       4.7490      2.00000
    623       4.8031      2.00000
    624       4.8291      2.00000
    625       4.8595      2.00000
    626       4.8721      2.00000
    627       4.9315      2.00000
    628       5.4690      0.00000
    629       5.7479      0.00000
    630       5.7579      0.00000
    631       5.9154      0.00000
    632       6.0193      0.00000
    633       6.0813      0.00000
```

| Pattern | Separation, forward (eV) | Reversed (eV) | Their mean (eV) | Less that at rest (meV) | Valence edge's shift (meV) | Conduction edge's shift (meV) |
| --- | --- | --- | --- | --- | --- | --- |
| 1 | 0.4880 | 0.4984 | 0.4932 | −84.7 | +19.6 | −65.1 |
| 2 | 0.4339 | 0.4833 | 0.4586 | −119.3 | +50.4 | −68.9 |
| 3 | 0.4451 | 0.5375 | 0.4913 | −86.6 | +22.0 | −64.5 |

The mean shift of the gap is −96.9 meV, with a standard error of 11.2 meV over the 3 patterns.

#### Main supercell at 300 K

Pattern 1, forward: 20 cycles, energy −1490.8554 eV, root mean square force 0.871 eV/Å.

```
 k-point     2 :       0.0000    0.0000    0.0000
  band No.  band energies     occupation
    622       4.7459      2.00000
    623       4.8021      2.00000
    624       4.8287      2.00000
    625       4.8585      2.00000
    626       4.9059      2.00000
    627       4.9464      2.00000
    628       5.3526      0.00000
    629       5.6170      0.00000
    630       5.7104      0.00000
    631       5.9368      0.00000
    632       6.0082      0.00000
    633       6.0380      0.00000
```

Pattern 1, reversed: 24 cycles, energy −1491.0875 eV, root mean square force 0.859 eV/Å.

```
 k-point     2 :       0.0000    0.0000    0.0000
  band No.  band energies     occupation
    622       4.7093      2.00000
    623       4.7352      2.00000
    624       4.7663      2.00000
    625       4.8192      2.00000
    626       4.8265      2.00000
    627       4.9277      2.00000
    628       5.3187      0.00000
    629       5.5965      0.00000
    630       5.6555      0.00000
    631       5.8847      0.00000
    632       5.9887      0.00000
    633       6.0132      0.00000
```

Pattern 2, forward: 25 cycles, energy −1491.3943 eV, root mean square force 0.898 eV/Å.

```
 k-point     2 :       0.0000    0.0000    0.0000
  band No.  band energies     occupation
    622       4.7161      2.00000
    623       4.7596      2.00000
    624       4.7665      2.00000
    625       4.8212      2.00000
    626       4.8664      2.00000
    627       4.9970      2.00000
    628       5.3445      0.00000
    629       5.5610      0.00000
    630       5.7290      0.00000
    631       5.8671      0.00000
    632       5.9770      0.00000
    633       6.0327      0.00000
```

Pattern 2, reversed: 20 cycles, energy −1491.6458 eV, root mean square force 0.846 eV/Å.

```
 k-point     2 :       0.0000    0.0000    0.0000
  band No.  band energies     occupation
    622       4.7184      2.00000
    623       4.7403      2.00000
    624       4.7790      2.00000
    625       4.8645      2.00000
    626       4.8806      2.00000
    627       4.9756      2.00000
    628       5.3366      0.00000
    629       5.5792      0.00000
    630       5.7293      0.00000
    631       5.7849      0.00000
    632       5.9181      0.00000
    633       6.0382      0.00000
```

Pattern 3, forward: 29 cycles, energy −1491.2314 eV, root mean square force 0.866 eV/Å.

```
 k-point     2 :       0.0000    0.0000    0.0000
  band No.  band energies     occupation
    622       4.7487      2.00000
    623       4.7946      2.00000
    624       4.8036      2.00000
    625       4.8551      2.00000
    626       4.9179      2.00000
    627       4.9436      2.00000
    628       5.2881      0.00000
    629       5.5270      0.00000
    630       5.6008      0.00000
    631       5.9308      0.00000
    632       5.9878      0.00000
    633       6.0439      0.00000
```

Pattern 3, reversed: 17 cycles, energy −1491.4437 eV, root mean square force 0.808 eV/Å.

```
 k-point     2 :       0.0000    0.0000    0.0000
  band No.  band energies     occupation
    622       4.7267      2.00000
    623       4.7728      2.00000
    624       4.8142      2.00000
    625       4.8478      2.00000
    626       4.8647      2.00000
    627       4.9110      2.00000
    628       5.3931      0.00000
    629       5.6933      0.00000
    630       5.7153      0.00000
    631       5.8650      0.00000
    632       5.9557      0.00000
    633       6.0042      0.00000
```

| Pattern | Separation, forward (eV) | Reversed (eV) | Their mean (eV) | Less that at rest (meV) | Valence edge's shift (meV) | Conduction edge's shift (meV) |
| --- | --- | --- | --- | --- | --- | --- |
| 1 | 0.4062 | 0.3910 | 0.3986 | −179.3 | +12.9 | −166.4 |
| 2 | 0.3475 | 0.3610 | 0.3542 | −223.6 | +62.2 | −161.4 |
| 3 | 0.3445 | 0.4821 | 0.4133 | −164.6 | +3.2 | −161.4 |

The mean shift of the gap is −189.2 meV, with a standard error of 17.7 meV over the 3 patterns.

#### Main supercell at 600 K

Pattern 1, forward: 35 cycles, energy −1482.6403 eV, root mean square force 1.264 eV/Å.

```
 k-point     2 :       0.0000    0.0000    0.0000
  band No.  band energies     occupation
    622       4.7014      2.00000
    623       4.7875      2.00000
    624       4.8195      2.00000
    625       4.8371      2.00000
    626       4.8682      2.00000
    627       4.9420      2.00000
    628       5.2379      0.00000
    629       5.4978      0.00000
    630       5.6401      0.00000
    631       5.8850      0.00000
    632       5.9440      0.00000
    633       5.9929      0.00000
```

Pattern 1, reversed: 17 cycles, energy −1484.0689 eV, root mean square force 1.149 eV/Å.

```
 k-point     2 :       0.0000    0.0000    0.0000
  band No.  band energies     occupation
    622       4.6816      2.00000
    623       4.7141      2.00000
    624       4.7724      2.00000
    625       4.8253      2.00000
    626       4.8367      2.00000
    627       4.9234      2.00000
    628       5.1823      0.00000
    629       5.4858      0.00000
    630       5.5550      0.00000
    631       5.8173      0.00000
    632       5.9257      0.00000
    633       5.9597      0.00000
```

Pattern 2, forward: 34 cycles, energy −1485.3290 eV, root mean square force 1.107 eV/Å.

```
 k-point     2 :       0.0000    0.0000    0.0000
  band No.  band energies     occupation
    622       4.6940      2.00000
    623       4.7249      2.00000
    624       4.7324      2.00000
    625       4.8130      2.00000
    626       4.8237      2.00000
    627       4.9839      2.00000
    628       5.2368      0.00002
    629       5.4547      0.00000
    630       5.6661      0.00000
    631       5.8053      0.00000
    632       5.8867      0.00000
    633       5.9164      0.00000
```

Pattern 2, reversed: 34 cycles, energy −1485.8209 eV, root mean square force 1.046 eV/Å.

```
 k-point     2 :       0.0000    0.0000    0.0000
  band No.  band energies     occupation
    622       4.6982      2.00000
    623       4.7286      2.00000
    624       4.7805      2.00000
    625       4.8914      2.00000
    626       4.9125      2.00000
    627       4.9713      2.00000
    628       5.2195      0.00000
    629       5.4749      0.00000
    630       5.5963      0.00000
    631       5.6479      0.00000
    632       5.8148      0.00000
    633       5.9976      0.00000
```

Pattern 3, forward: 21 cycles, energy −1484.8228 eV, root mean square force 1.057 eV/Å.

```
 k-point     2 :       0.0000    0.0000    0.0000
  band No.  band energies     occupation
    622       4.7546      2.00000
    623       4.7728      2.00000
    624       4.7965      2.00000
    625       4.8340      2.00000
    626       4.8818      2.00000
    627       4.9475      2.00000
    628       5.1500      0.20838
    629       5.3840      0.00000
    630       5.4962      0.00000
    631       5.8459      0.00000
    632       5.8751      0.00000
    633       5.9317      0.00000
```

Pattern 3, reversed: 17 cycles, energy −1485.2304 eV, root mean square force 1.010 eV/Å.

```
 k-point     2 :       0.0000    0.0000    0.0000
  band No.  band energies     occupation
    622       4.6755      2.00000
    623       4.7133      2.00000
    624       4.7655      2.00000
    625       4.8012      2.00000
    626       4.8243      2.00000
    627       4.9184      2.00000
    628       5.2873      0.00000
    629       5.5966      0.00000
    630       5.6414      0.00000
    631       5.7853      0.00000
    632       5.8719      0.00000
    633       5.8840      0.00000
```

| Pattern | Separation, forward (eV) | Reversed (eV) | Their mean (eV) | Less that at rest (meV) | Valence edge's shift (meV) | Conduction edge's shift (meV) |
| --- | --- | --- | --- | --- | --- | --- |
| 1 | 0.2959 | 0.2589 | 0.2774 | −300.5 | +8.6 | −291.9 |
| 2 | 0.2529 | 0.2482 | 0.2505 | −327.4 | +53.5 | −273.9 |
| 3 | 0.2025 | 0.3689 | 0.2857 | −292.2 | +8.8 | −283.3 |

The mean shift of the gap is −306.7 meV, with a standard error of 10.6 meV over the 3 patterns.

### The small supercell, of 48 atoms

At rest its 418 electrons fill 209 bands. VASP's settings, its cycles and its levels round the gap were:

```
ENCUT = 500
EDIFF = 1.44e-05
NBANDS = 253
ISMEAR = 0
SIGMA = 0.02
METAGGA = R2SCAN
LUSE_VDW = True
BPARAM = 11.95
CPARAM = 0.0093
ISYM = -1
```

```
       N       E                     dE             d eps       ncg     rms          rms(c)
DAV:   1    -0.500343252817E+03   -0.50034E+03   -0.91065E+00  1350   0.251E+01    0.335E+01
DAV:   2    -0.501207018295E+03   -0.86377E+00   -0.10473E+01  1305   0.394E+01    0.249E+01
DAV:   3    -0.501448697901E+03   -0.24168E+00   -0.11781E+01  1380   0.481E+01    0.195E+01
DAV:   4    -0.500520597492E+03    0.92810E+00   -0.29714E+00  1605   0.210E+01    0.946E+00
DAV:   5    -0.499935139348E+03    0.58546E+00   -0.27969E+00  1620   0.184E+01    0.462E+00
DAV:   6    -0.499800365501E+03    0.13477E+00   -0.64370E-01  1800   0.517E+00    0.367E+00
DAV:   7    -0.499791850739E+03    0.85148E-02   -0.10210E-01  1500   0.305E+00    0.264E+00
DAV:   8    -0.499772691114E+03    0.19160E-01   -0.86724E-02  1740   0.402E+00    0.173E+00
DAV:   9    -0.499757869189E+03    0.14822E-01   -0.48474E-02  1515   0.248E+00    0.743E-01
DAV:  10    -0.499756546228E+03    0.13230E-02   -0.24198E-02  1890   0.105E+00    0.476E-01
DAV:  11    -0.499756761803E+03   -0.21557E-03   -0.48149E-03  1620   0.549E-01    0.373E-01
DAV:  12    -0.499756763462E+03   -0.16592E-05   -0.18208E-03  1350   0.488E-01    0.244E-01
DAV:  13    -0.499756453549E+03    0.30991E-03   -0.10868E-03  1485   0.430E-01    0.132E-01
DAV:  14    -0.499756454142E+03   -0.59284E-06   -0.51299E-04  1530   0.138E-01    0.664E-02
DAV:  15    -0.499756451514E+03    0.26279E-05   -0.54938E-05   945   0.727E-02
   1 F= -.49975645E+03 E0= -.49975645E+03  d E =-.547267E-34
```

```
 k-point     2 :       0.0000    0.0000    0.0000
  band No.  band energies     occupation
    204       4.5490      2.00000
    205       4.5594      2.00000
    206       4.6714      2.00000
    207       4.6887      2.00000
    208       4.8153      2.00000
    209       4.9145      2.00000
    210       5.5008      0.00000
    211       5.9812      0.00000
    212       6.1417      0.00000
    213       6.6975      0.00000
    214       6.9303      0.00000
    215       6.9708      0.00000
```

In the supercell's zone the valence edge lies at Γ, and the conduction edge at Γ. The gap at rest is 5.5008 − 4.9145 = 0.5863 eV, the energy is −499.7565 eV, and the root mean square force 0.017 eV/Å.

Vibrations mix levels that are closer than a phonon's energy, which here reaches 122 meV. So each edge is followed as the mean of a group of levels, cut off at the widest spacing that starts within 100 meV of the edge and ends beyond 35 meV. That is the mean of 2 levels within 0.099 eV for the valence edge, at 4.8649 eV, and one level for the conduction edge, at 5.5008 eV. Their separation at rest is 0.6359 eV, and its change is taken as the gap's shift.

#### Small supercell at 300 K

Pattern 1, forward: 19 cycles, energy −497.1559 eV, root mean square force 0.804 eV/Å.

```
 k-point     2 :       0.0000    0.0000    0.0000
  band No.  band energies     occupation
    204       4.4999      2.00000
    205       4.5450      2.00000
    206       4.5854      2.00000
    207       4.6441      2.00000
    208       4.6728      2.00000
    209       4.9134      1.95679
    210       5.3983      0.00000
    211       5.9968      0.00000
    212       6.2421      0.00000
    213       6.4903      0.00000
    214       6.7701      0.00000
    215       7.0161      0.00000
```

Pattern 1, reversed: 16 cycles, energy −497.1851 eV, root mean square force 0.798 eV/Å.

```
 k-point     2 :       0.0000    0.0000    0.0000
  band No.  band energies     occupation
    204       4.4573      2.00000
    205       4.5241      2.00000
    206       4.5880      2.00000
    207       4.6755      2.00000
    208       4.7627      2.00000
    209       4.8320      2.00000
    210       5.3457      0.00000
    211       5.9202      0.00000
    212       5.9828      0.00000
    213       6.6117      0.00000
    214       6.8657      0.00000
    215       6.8879      0.00000
```

Pattern 2, forward: 16 cycles, energy −497.2261 eV, root mean square force 0.775 eV/Å.

```
 k-point     2 :       0.0000    0.0000    0.0000
  band No.  band energies     occupation
    204       4.4950      2.00000
    205       4.5708      2.00000
    206       4.6920      2.00000
    207       4.7374      2.00000
    208       4.7690      2.00000
    209       4.8921      2.00000
    210       5.2972      0.00000
    211       5.8704      0.00000
    212       6.0755      0.00000
    213       6.4543      0.00000
    214       6.6456      0.00000
    215       6.7652      0.00000
```

Pattern 2, reversed: 16 cycles, energy −497.1801 eV, root mean square force 0.858 eV/Å.

```
 k-point     2 :       0.0000    0.0000    0.0000
  band No.  band energies     occupation
    204       4.4788      2.00000
    205       4.5114      2.00000
    206       4.5722      2.00000
    207       4.7209      2.00000
    208       4.7676      2.00000
    209       4.8666      2.00000
    210       5.4293      0.00000
    211       6.0846      0.00000
    212       6.1279      0.00000
    213       6.6968      0.00000
    214       6.8662      0.00000
    215       7.0971      0.00000
```

| Pattern | Separation, forward (eV) | Reversed (eV) | Their mean (eV) | Less that at rest (meV) | Valence edge's shift (meV) | Conduction edge's shift (meV) |
| --- | --- | --- | --- | --- | --- | --- |
| 1 | 0.6052 | 0.5484 | 0.5768 | −59.1 | −69.7 | −128.8 |
| 2 | 0.4666 | 0.6122 | 0.5394 | −96.5 | −41.1 | −137.6 |

The mean shift of the gap is −77.8 meV, with a standard error of 18.7 meV over the 2 patterns.

### Wider groups of levels

Displacements also make the edge's levels repel those a little further out. That narrows the gap in the real crystal too, but a supercell holds only a few of those levels, and one that happens to lie close can push far too hard. In a flat band the outermost level is also just that of the site which the displacements favour most. The mean of a wider group, cut off at the widest spacing between 0.15 and 0.35 eV from the edge, has none of these effects among its own levels, real or not, though it keeps those with deeper ones, and may take in other bands that move differently. Its difference from the edge's own shift is counted as an error. In the main supercell the wide groups have 6 and 1 of the valence and conduction levels, whose means lie 0.6761 eV apart at rest. In the small supercell the wide groups have 2 and 1 of the valence and conduction levels, whose means lie 0.6359 eV apart at rest.

| Supercell | T (K) | Pattern | Separation, forward (eV) | Reversed (eV) | Their mean less that at rest (meV) |
| --- | --- | --- | --- | --- | --- |
| Main | 0 | 1 | 0.5968 | 0.6141 | −70.6 |
| Main | 0 | 2 | 0.5976 | 0.6057 | −74.4 |
| Main | 0 | 3 | 0.5613 | 0.6283 | −81.2 |
| Main | 300 | 1 | 0.5047 | 0.5213 | −163.1 |
| Main | 300 | 2 | 0.5234 | 0.5102 | −159.3 |
| Main | 300 | 3 | 0.4442 | 0.5702 | −168.9 |
| Main | 600 | 1 | 0.4120 | 0.3900 | −275.1 |
| Main | 600 | 2 | 0.4415 | 0.3891 | −260.8 |
| Main | 600 | 3 | 0.3188 | 0.5043 | −264.5 |
| Small | 300 | 1 | 0.6052 | 0.5484 | −59.1 |
| Small | 300 | 2 | 0.4666 | 0.6122 | −96.5 |

### The amplitudes against DFT's forces

The displaced supercells also test the amplitudes. DFT's forces F do the work W = −F·u against the displacements u, which for harmonic motion is twice the energy E above rest. So 2E − W/2 is the quadratic part of DFT's energy, which should equal the potential's harmonic energy, and W/2 − E is the quartic part.

| T (K) | Pattern | Potential's harmonic energy (eV) | E, mean of the pair (eV) | W, mean of the pair (eV) | Quadratic part (eV) | Quartic part (eV) |
| --- | --- | --- | --- | --- | --- | --- |
| 0 | 1 | 4.151 | 4.336 | 8.739 | 4.302 | 0.034 |
| 0 | 2 | 4.151 | 4.348 | 8.738 | 4.327 | 0.021 |
| 0 | 3 | 4.151 | 4.325 | 8.663 | 4.319 | 0.006 |
| 300 | 1 | 7.004 | 8.179 | 17.815 | 7.450 | 0.729 |
| 300 | 2 | 7.004 | 7.630 | 15.711 | 7.405 | 0.225 |
| 300 | 3 | 7.004 | 7.813 | 16.171 | 7.540 | 0.273 |
| 600 | 1 | 11.899 | 15.796 | 38.800 | 12.191 | 3.604 |
| 600 | 2 | 11.899 | 13.575 | 29.198 | 12.552 | 1.024 |
| 600 | 3 | 11.899 | 14.124 | 30.946 | 12.774 | 1.349 |

The mean work over twice the potential's mean harmonic energy is r = 1.050 at 0 K, r = 1.183 at 300 K and r = 1.386 at 600 K. A ratio above 1, from either part, means that DFT's own amplitudes would be smaller. Their squares, and with them the shift, go as 1/√r at 0 K and nearer to 1/r when warm.

### Polar waves longer than the supercell

The Born charges haven't been calculated, so the part of the polar phonons whose waves are longer than the supercell isn't given. It would narrow the gap further.

### Thermal expansion

The supercells keep the static lattice. In the calculation of compression and biaxial strain, VASP's relaxations under pressure changed this polymorph's gap by dE/d ln V = 1.41 eV. The calculation of thermal expansion and heat capacity works to first order in the phonons' Grüneisen tensors, in the structure search's learned potential, which isn't PET-MAD. It gave the volume's expansion coefficient, in 10⁻⁶/K, as 30.1 at 100 K, 36.8 at 200 K, 39.0 at 300 K, 40.1 at 400 K and 41.2 at 600 K. That is joined by straight lines from zero at 0 K and integrated. This leaves out the expansion by zero-point motion, and takes the cell to swell in the shape in which it shrinks under pressure.

| T (K) | ΔV/V | Shift of the gap (meV) |
| --- | --- | --- |
| 300 | 0.00864 | 1.41 eV × 0.00864 = +12.2 |
| 600 | 0.02073 | 1.41 eV × 0.02073 = +29.2 |

### Error bars and the sum

The sampling error is the standard error over the patterns. The error from the choice of levels is the difference from the wide groups' mean shifts, of −75.4 meV at 0 K, −163.7 meV at 300 K and −266.8 meV at 600 K. The error from the size is the difference between the two supercells' wide groups at 300 K, |−163.7 − (−77.8)| = 85.9 meV, or that difference's standard error of 18.9 meV if it is more. It includes the smaller supercell's sampling noise and its coarser sum over the electrons' wave vectors, and tests no direction in which the two are equally long. At another temperature it is multiplied by the ratio of the wide groups' shifts, capped at 2. The error from the amplitudes is the shift times |1/√r − 1| at 0 K, and times |1/r − 1| above.

| T (K) | Sampling (meV) | Choice of levels (meV) | Supercell's size, by the wider groups (meV) | Amplitudes (meV) | In quadrature (meV) | DFT's restoring work over the harmonic one |
| --- | --- | --- | --- | --- | --- | --- |
| 0 | 11.2 | 21.4 | 39.6 | 2.3 | 46.5 | 1.05 |
| 300 | 17.7 | 25.4 | 85.9 | 29.2 | 95.9 | 1.18 |
| 600 | 10.6 | 39.9 | 140.0 | 85.4 | 169.1 | 1.39 |

The parts add up as follows, and their bars in quadrature.

| T (K) | In the supercell (meV) | By expansion (meV) | In all (meV) |
| --- | --- | --- | --- |
| 0 | −97 ± 46 | 0 | −97 ± 46 |
| 300 | −189 ± 96 | +12 | −177 ± 96 |
| 600 | −307 ± 169 | +29 | −278 ± 169 |

Between 300 and 600 K the slope is (−278 − (−177))/300 = −0.337 meV/K. The patterns' own slopes in the supercell are −0.404, −0.346 and −0.425 meV/K, with a standard error of 0.024. The errors from the levels, the size and the amplitudes change between those temperatures by 0.048, 0.180 and 0.187 meV/K, and all four in quadrature give ±0.265 meV/K.

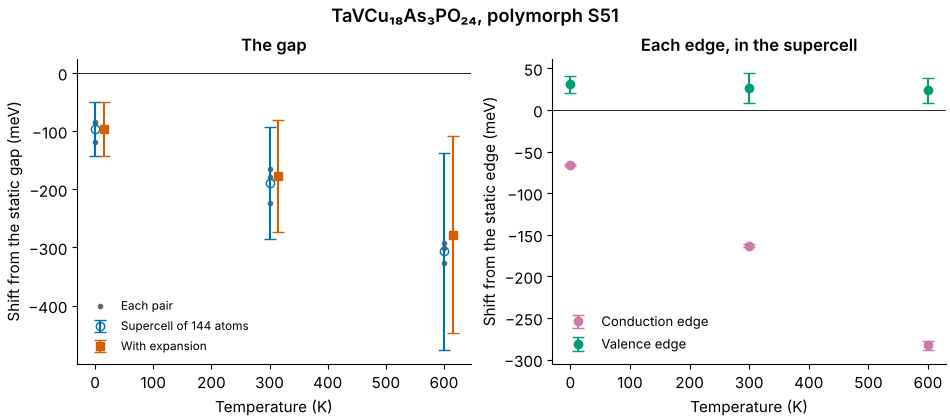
The gap's shift from its value with the atoms at rest, with its error bars (left), and each edge's shift in the main supercell, with its standard error (right). Points of one temperature are set a little apart.

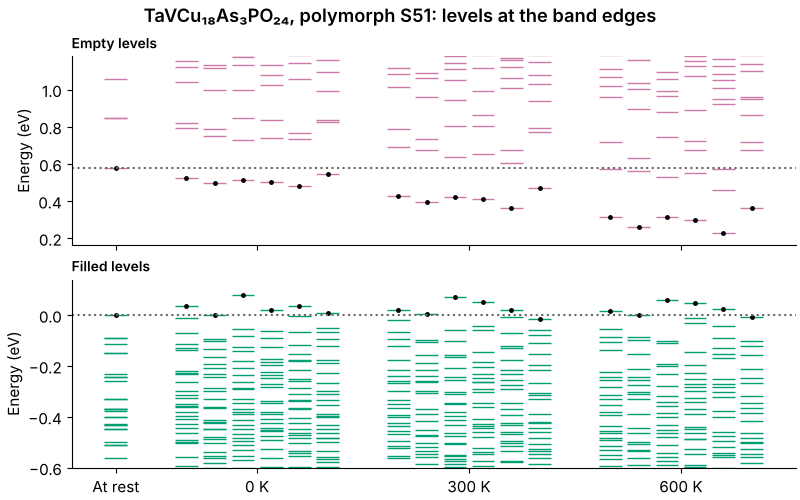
The levels at each band edge's wave vector in the main supercell, at rest and in each displaced arrangement that is used, measured from the highest filled level at rest. Black dots are the means that stand for the edges, and the dotted lines are those at rest.

### Limits

No bar covers the functional's error in the coupling, or the error of the expansion's part. Self-trapping and spin–orbit coupling are left out. Each edge is followed at one wave vector, and another may pass it.

The valence edge lies among many close levels, so its outermost ones pick out whichever sites the displacements favour. Reversal doesn't cancel that, and it grows with the supercell. Its wider group moves by +9, +1 and −16 meV, which that edge's standard errors don't cover, and the error from the choice of levels is one-sided, towards a smaller shift.

At 600 K DFT's restoring work is over 1.25 times the harmonic one. The amplitudes' error is then one-sided, towards a smaller shift.

The polar waves longer than the supercell are left out, and would narrow the gap further.

The expansion by zero-point motion is left out.

### Wall time and hardware

Phonons by finite displacements in PET-MAD, supercells of 144 and 48 atoms: 160 s of wall time on 16 virtual x86-64 CPUs (AMD EPYC), loading included
VASP, r²SCAN+rVV10, self-consistent supercell of 144 atoms: a median of 60 min of wall time each (20 to 100 over 2 runs, to the nearest minute), on 60 virtual x86-64 CPUs of shared hosts
VASP, r²SCAN+rVV10, self-consistent supercell of 144 atoms: a median of 65 min of wall time each (49 to 202 over 17 runs, to the nearest minute), on 16 virtual x86-64 CPUs of shared hosts
VASP, r²SCAN+rVV10, self-consistent supercell of 48 atoms: a median of 2 min of wall time each (1 to 4 over 5 runs, to the nearest minute), on 60 virtual x86-64 CPUs of shared hosts

## The melt of TaVCu18As3PO24

Classical molecular dynamics of the melt in a learned interatomic potential, with diffusion from mean squared displacements and viscosity from the Green–Kubo relation. A melt has no memory of a polymorph, so this holds for the composition. The box holds 384 atoms for 82 ps, so the melt cannot part into two liquids or lose a gas as a real one might, and diffusion in so small a box is somewhat too slow. The nuclei are classical, and the potential has no explicit electrons.

A box of 384 atoms was melted at 2040 K and drawn out into a cube. Copies were run at 1.05, 1.2 and 1.35 times 1500 K, a working value that was set from the runs on polymorph S51 and is not a melting point. Each settled for 12 ps and was measured for 20 ps at zero pressure, and then ran for 50 ps at its mean volume with a weak thermostat. The time step was 2 fs.

A run is left out if it swelled to over 2.5 times the volume of the crystal at rest, as when something boils off, or if its volume drifted steadily by over 6% from the first three tenths of the measured stretch to the last three. So is any run hotter than one that swelled.

| T (K) | Volume over the crystal's | Drift (%) | Kept |
| --- | --- | --- | --- |
| 1570 | 1.21 ± 0.01 | 1.9 | yes |
| 1800 | 1.26 ± 0.02 | 2.3 | yes |
| 2020 | 1.27 ± 0.01 | 0.4 | yes |

### Density and heat capacity

The enthalpy is measured from the crystal at rest, whose volume is 11.94 Å³ per atom. Errors are from five blocks, and are doubled, since a melt's blocks are correlated. The density is 1.66054 × 41.988/V, where 41.988 is the mean atomic mass.

| T set (K) | T found (K) | Enthalpy (meV/atom) | V (Å³/atom) | Density (g/cm³) |
| --- | --- | --- | --- | --- |
| 1570 | 1555 | 524.7 ± 9.1 | 14.50 ± 0.11 | 4.808 ± 0.037 |
| 1800 | 1757 | 596.3 ± 10.4 | 15.05 ± 0.27 | 4.633 ± 0.082 |
| 2020 | 1997 | 672.7 ± 8.8 | 15.15 ± 0.17 | 4.601 ± 0.051 |

A melt that is still settling, or boiling, shows a drift. These are successive tenths of each measured stretch, as the enthalpy and V.

| Tenth | 1570 K | 1800 K | 2020 K |
| --- | --- | --- | --- |
| 1 | 521.6, 14.70 | 583.3, 14.48 | 668.8, 14.77 |
| 2 | 538.0, 14.17 | 598.8, 14.87 | 662.0, 15.26 |
| 3 | 529.1, 14.31 | 591.4, 15.32 | 674.0, 15.09 |
| 4 | 534.8, 14.50 | 592.6, 15.28 | 685.7, 15.47 |
| 5 | 539.9, 14.27 | 585.1, 15.09 | 696.7, 15.71 |
| 6 | 529.0, 14.54 | 587.3, 14.85 | 675.3, 15.13 |
| 7 | 514.5, 14.55 | 599.3, 14.89 | 662.1, 14.82 |
| 8 | 512.7, 14.68 | 593.0, 14.91 | 663.4, 15.31 |
| 9 | 516.2, 14.47 | 627.7, 15.42 | 654.6, 15.21 |
| 10 | 511.5, 14.84 | 604.4, 15.38 | 684.6, 14.76 |

A straight line's slope is Σ (T − T̄) y / Σ (T − T̄)², with the temperatures found, and its error is from the points' errors or their scatter, whichever is larger. With y = ln V the expansion is 9.51/97923 = 97 ± 44 × 10⁻⁶/K, and with y the enthalpy the heat capacity is 32735/97923 = 0.3343 meV/K per atom, or 3.88 ± 0.33 k.

### Structure

g(r) is the density of one element's atoms at a distance r from another's, over their mean density. It was gathered in steps of 0.05 Å, and is printed in steps of 0.1 Å from the first that isn't empty.

At 1570 K:

| r (Å) | O–O | O–P | O–V | O–Cu | O–As | O–Ta | P–P | P–V | P–Cu | P–As | P–Ta | V–V | V–Cu | V–As | V–Ta | Cu–Cu | Cu–As | Cu–Ta | As–As | As–Ta | Ta–Ta |
| --- | --- | --- | --- | --- | --- | --- | --- | --- | --- | --- | --- | --- | --- | --- | --- | --- | --- | --- | --- | --- | --- |
| 1.35 | 0 | 0.16 | 0 | 0 | 0 | 0 | 0 | 0 | 0 | 0 | 0 | 0 | 0 | 0 | 0 | 0 | 0 | 0 | 0 | 0 | 0 |
| 1.45 | 0 | 9.09 | 0.01 | 0 | 0.01 | 0 | 0 | 0 | 0 | 0 | 0 | 0 | 0 | 0 | 0 | 0 | 0 | 0 | 0 | 0 | 0 |
| 1.55 | 0 | 19.95 | 1.40 | 0 | 1.40 | 0 | 0 | 0 | 0 | 0 | 0 | 0 | 0 | 0 | 0 | 0 | 0 | 0 | 0 | 0 | 0 |
| 1.65 | 0 | 7.72 | 8.70 | 0.26 | 10.01 | 0.22 | 0 | 0 | 0 | 0 | 0 | 0 | 0 | 0 | 0 | 0 | 0 | 0 | 0 | 0 | 0 |
| 1.75 | 0 | 1.13 | 11.39 | 1.74 | 10.74 | 3.37 | 0 | 0 | 0 | 0 | 0 | 0 | 0 | 0 | 0 | 0 | 0 | 0 | 0 | 0 | 0 |
| 1.85 | 0 | 0.14 | 5.97 | 3.50 | 4.10 | 8.86 | 0 | 0 | 0 | 0 | 0 | 0 | 0 | 0 | 0 | 0 | 0 | 0 | 0 | 0 | 0 |
| 1.95 | 0 | 0.01 | 1.86 | 3.31 | 1.07 | 8.21 | 0 | 0 | 0 | 0 | 0 | 0 | 0 | 0 | 0 | 0 | 0 | 0 | 0 | 0 | 0 |
| 2.05 | 0 | 0.01 | 0.60 | 2.31 | 0.33 | 4.85 | 0 | 0 | 0 | 0 | 0 | 0 | 0 | 0 | 0 | 0.01 | 0.01 | 0 | 0 | 0 | 0 |
| 2.15 | 0.01 | 0 | 0.12 | 1.50 | 0.11 | 2.34 | 0 | 0 | 0 | 0 | 0 | 0 | 0 | 0 | 0 | 0.10 | 0.07 | 0 | 0 | 0 | 0 |
| 2.25 | 0.11 | 0 | 0.07 | 1.02 | 0.05 | 1.21 | 0 | 0 | 0.01 | 0 | 0 | 0 | 0.02 | 0 | 0 | 0.37 | 0.19 | 0 | 0 | 0 | 0 |
| 2.35 | 0.38 | 0 | 0.04 | 0.77 | 0.04 | 0.58 | 0 | 0 | 0.10 | 0 | 0 | 0 | 0.12 | 0 | 0 | 0.78 | 0.22 | 0.03 | 0 | 0 | 0 |
| 2.45 | 1.00 | 0 | 0.06 | 0.64 | 0.06 | 0.38 | 0 | 0 | 0.30 | 0 | 0 | 0 | 0.33 | 0 | 0 | 1.11 | 0.30 | 0.07 | 0 | 0 | 0 |
| 2.55 | 1.45 | 0 | 0.03 | 0.61 | 0.06 | 0.22 | 0 | 0 | 0.54 | 0 | 0.17 | 0 | 0.55 | 0 | 0 | 1.35 | 0.44 | 0.16 | 0 | 0 | 0 |
| 2.65 | 1.85 | 0.01 | 0.05 | 0.58 | 0.07 | 0.19 | 0 | 0.08 | 1.13 | 0.03 | 0.08 | 0 | 1.13 | 0 | 0 | 1.40 | 0.76 | 0.40 | 0.02 | 0 | 0 |
| 2.75 | 1.94 | 0.04 | 0.09 | 0.62 | 0.13 | 0.10 | 0 | 0.15 | 1.71 | 0 | 0.58 | 0 | 1.34 | 0 | 0 | 1.49 | 1.24 | 0.67 | 0.06 | 0.02 | 0 |
| 2.85 | 1.84 | 0.06 | 0.12 | 0.65 | 0.14 | 0.14 | 0 | 0.07 | 2.23 | 0.05 | 1.02 | 0.27 | 1.65 | 0.25 | 0.27 | 1.45 | 1.75 | 1.19 | 0.08 | 0.11 | 0.13 |
| 2.95 | 1.59 | 0.10 | 0.17 | 0.71 | 0.22 | 0.12 | 0 | 0.26 | 2.50 | 0.06 | 1.27 | 0.51 | 1.97 | 0.19 | 0.25 | 1.42 | 2.15 | 1.52 | 0.18 | 0.40 | 0.13 |
| 3.05 | 1.30 | 0.19 | 0.15 | 0.72 | 0.27 | 0.13 | 0 | 0.06 | 2.72 | 0.16 | 1.08 | 1.67 | 1.96 | 0.22 | 0.24 | 1.35 | 2.45 | 1.82 | 0.25 | 0.40 | 0.59 |
| 3.15 | 1.09 | 0.26 | 0.24 | 0.82 | 0.35 | 0.17 | 0 | 0.22 | 2.68 | 0.22 | 2.00 | 2.24 | 2.41 | 0.49 | 0.50 | 1.35 | 2.40 | 2.20 | 0.48 | 0.72 | 0.89 |
| 3.25 | 0.99 | 0.29 | 0.36 | 0.86 | 0.40 | 0.24 | 0 | 0.21 | 2.31 | 0.12 | 2.77 | 2.31 | 2.18 | 0.65 | 0.84 | 1.25 | 2.50 | 2.16 | 0.43 | 0.93 | 1.26 |
| 3.35 | 0.95 | 0.46 | 0.42 | 0.90 | 0.51 | 0.29 | 0 | 0.05 | 1.78 | 0.08 | 3.46 | 1.49 | 2.05 | 0.64 | 0.54 | 1.16 | 2.14 | 2.30 | 0.51 | 1.41 | 0.79 |
| 3.45 | 1.00 | 0.64 | 0.54 | 0.95 | 0.61 | 0.33 | 0 | 0.05 | 1.38 | 0.09 | 3.92 | 1.03 | 1.93 | 0.75 | 0.93 | 1.14 | 1.77 | 2.32 | 0.44 | 1.75 | 0.66 |
| 3.55 | 1.13 | 0.74 | 0.64 | 0.98 | 0.65 | 0.40 | 0 | 0.13 | 1.06 | 0.16 | 3.12 | 1.24 | 1.54 | 0.50 | 1.05 | 1.01 | 1.42 | 1.98 | 0.43 | 1.75 | 0.35 |
| 3.65 | 1.17 | 0.79 | 0.76 | 1.02 | 0.73 | 0.54 | 0 | 0.13 | 0.94 | 0.26 | 1.58 | 0.33 | 1.25 | 0.25 | 1.20 | 1.00 | 1.14 | 1.77 | 0.47 | 1.28 | 0.33 |
| 3.75 | 1.11 | 0.91 | 0.84 | 1.05 | 0.82 | 0.64 | 0.24 | 0.16 | 0.76 | 0.26 | 0.95 | 0.40 | 1.06 | 0.41 | 0.82 | 0.96 | 0.95 | 1.49 | 0.48 | 0.84 | 0.24 |
| 3.85 | 1.03 | 1.03 | 0.91 | 1.09 | 0.91 | 0.76 | 0.45 | 0.26 | 0.72 | 0.41 | 0.64 | 0.45 | 0.93 | 0.40 | 0.86 | 0.89 | 0.88 | 1.14 | 0.59 | 0.52 | 0.37 |
| 3.95 | 0.93 | 1.12 | 0.96 | 1.11 | 0.99 | 0.80 | 0.43 | 0.28 | 0.73 | 0.43 | 0.57 | 0.35 | 0.81 | 0.40 | 0.18 | 0.85 | 0.82 | 0.92 | 0.46 | 0.43 | 0.29 |
| 4.05 | 0.85 | 1.39 | 1.10 | 1.17 | 1.11 | 0.95 | 0.88 | 0.44 | 0.69 | 0.53 | 0.64 | 0.47 | 0.87 | 0.43 | 0.41 | 0.83 | 0.78 | 0.75 | 0.72 | 0.55 | 0.07 |
| 4.15 | 0.80 | 1.36 | 1.22 | 1.21 | 1.23 | 1.05 | 1.16 | 0.55 | 0.79 | 0.57 | 0.61 | 0.84 | 0.80 | 0.64 | 0.19 | 0.80 | 0.76 | 0.80 | 0.84 | 0.52 | 0.19 |
| 4.25 | 0.76 | 1.37 | 1.27 | 1.24 | 1.27 | 1.14 | 1.54 | 0.77 | 0.75 | 0.67 | 0.61 | 0.86 | 0.77 | 0.67 | 0.31 | 0.80 | 0.75 | 0.66 | 0.86 | 0.44 | 0.12 |
| 4.35 | 0.74 | 1.45 | 1.32 | 1.26 | 1.32 | 1.21 | 1.87 | 0.82 | 0.80 | 0.78 | 0.64 | 0.76 | 0.73 | 0.76 | 0.41 | 0.82 | 0.73 | 0.72 | 1.03 | 0.55 | 0.06 |
| 4.45 | 0.76 | 1.43 | 1.33 | 1.23 | 1.37 | 1.42 | 1.45 | 1.01 | 0.77 | 0.80 | 0.78 | 0.89 | 0.82 | 1.06 | 0.53 | 0.85 | 0.80 | 0.75 | 0.97 | 0.60 | 0 |
| 4.55 | 0.79 | 1.38 | 1.43 | 1.19 | 1.36 | 1.39 | 2.35 | 0.88 | 0.72 | 0.97 | 0.56 | 1.39 | 0.79 | 1.17 | 0.43 | 0.85 | 0.75 | 0.69 | 1.12 | 0.77 | 0.11 |
| 4.65 | 0.83 | 1.38 | 1.30 | 1.12 | 1.37 | 1.39 | 1.90 | 1.38 | 0.84 | 1.06 | 0.61 | 1.49 | 0.83 | 1.12 | 0.72 | 0.89 | 0.80 | 0.78 | 1.25 | 0.71 | 0.15 |
| 4.75 | 0.90 | 1.37 | 1.27 | 1.07 | 1.32 | 1.36 | 2.31 | 1.23 | 0.89 | 1.10 | 1.15 | 1.08 | 0.91 | 1.12 | 0.86 | 0.91 | 0.82 | 0.79 | 1.11 | 0.76 | 0.25 |
| 4.85 | 0.92 | 1.26 | 1.26 | 1.01 | 1.28 | 1.35 | 2.31 | 1.13 | 0.88 | 1.30 | 0.66 | 0.85 | 0.91 | 1.27 | 0.78 | 0.96 | 0.87 | 0.79 | 1.66 | 1.00 | 0.56 |
| 4.95 | 0.95 | 1.14 | 1.16 | 0.98 | 1.21 | 1.29 | 2.30 | 1.47 | 0.92 | 1.18 | 1.20 | 1.27 | 0.95 | 1.41 | 0.61 | 0.97 | 0.87 | 0.87 | 1.50 | 1.06 | 0.27 |
| 5.05 | 1.01 | 1.07 | 1.10 | 0.92 | 1.13 | 1.20 | 3.00 | 1.87 | 0.93 | 1.40 | 1.21 | 1.26 | 0.95 | 1.43 | 0.98 | 0.99 | 0.89 | 0.88 | 1.74 | 1.01 | 0.44 |
| 5.15 | 1.06 | 0.99 | 1.06 | 0.92 | 1.09 | 1.15 | 2.63 | 1.25 | 0.99 | 1.29 | 1.19 | 0.71 | 0.95 | 1.59 | 1.32 | 1.03 | 0.93 | 0.96 | 1.40 | 1.26 | 0.58 |
| 5.25 | 1.08 | 0.94 | 0.99 | 0.89 | 0.99 | 1.12 | 3.18 | 1.41 | 1.02 | 1.38 | 1.47 | 1.33 | 0.98 | 1.25 | 1.35 | 1.05 | 0.95 | 0.91 | 1.45 | 1.31 | 0.72 |
| 5.35 | 1.11 | 0.93 | 0.95 | 0.89 | 0.94 | 1.06 | 2.51 | 1.39 | 0.96 | 1.37 | 1.55 | 0.89 | 1.03 | 1.62 | 1.51 | 1.08 | 1.03 | 0.97 | 1.54 | 1.21 | 0.85 |
| 5.45 | 1.12 | 0.90 | 0.90 | 0.89 | 0.87 | 0.97 | 2.65 | 1.70 | 1.05 | 1.32 | 1.45 | 0.97 | 1.11 | 1.46 | 1.70 | 1.09 | 1.00 | 1.01 | 1.55 | 1.40 | 0.52 |
| 5.55 | 1.13 | 0.83 | 0.85 | 0.89 | 0.89 | 0.90 | 2.08 | 1.56 | 1.12 | 1.27 | 1.72 | 1.40 | 1.04 | 1.55 | 1.31 | 1.09 | 1.04 | 1.08 | 1.61 | 1.43 | 0.93 |
| 5.65 | 1.13 | 0.86 | 0.87 | 0.89 | 0.88 | 0.86 | 2.74 | 1.47 | 1.08 | 1.32 | 1.79 | 1.39 | 1.01 | 1.46 | 1.44 | 1.09 | 1.04 | 1.12 | 1.49 | 1.59 | 1.25 |
| 5.75 | 1.10 | 0.91 | 0.86 | 0.90 | 0.87 | 0.82 | 2.21 | 1.24 | 1.05 | 1.21 | 1.76 | 1.37 | 1.09 | 1.42 | 1.66 | 1.10 | 1.01 | 1.08 | 1.40 | 1.42 | 1.14 |
| 5.85 | 1.11 | 0.88 | 0.88 | 0.92 | 0.88 | 0.81 | 1.81 | 1.31 | 1.00 | 1.35 | 1.41 | 1.00 | 1.06 | 1.36 | 1.62 | 1.09 | 1.05 | 1.12 | 1.53 | 1.20 | 1.17 |
| 5.95 | 1.11 | 0.95 | 0.94 | 0.92 | 0.90 | 0.85 | 1.59 | 1.03 | 1.00 | 1.23 | 1.53 | 1.34 | 0.98 | 1.49 | 1.42 | 1.08 | 1.02 | 1.10 | 1.47 | 1.41 | 1.22 |

At 1800 K:

| r (Å) | O–O | O–P | O–V | O–Cu | O–As | O–Ta | P–P | P–V | P–Cu | P–As | P–Ta | V–V | V–Cu | V–As | V–Ta | Cu–Cu | Cu–As | Cu–Ta | As–As | As–Ta | Ta–Ta |
| --- | --- | --- | --- | --- | --- | --- | --- | --- | --- | --- | --- | --- | --- | --- | --- | --- | --- | --- | --- | --- | --- |
| 1.35 | 0 | 0.25 | 0 | 0 | 0 | 0 | 0 | 0 | 0 | 0 | 0 | 0 | 0 | 0 | 0 | 0 | 0 | 0 | 0 | 0 | 0 |
| 1.45 | 0 | 8.90 | 0.07 | 0 | 0.01 | 0 | 0 | 0 | 0 | 0 | 0 | 0 | 0 | 0 | 0 | 0 | 0 | 0 | 0 | 0 | 0 |
| 1.55 | 0 | 20.32 | 2.15 | 0.01 | 1.72 | 0 | 0 | 0 | 0 | 0 | 0 | 0 | 0 | 0 | 0 | 0 | 0 | 0 | 0 | 0 | 0 |
| 1.65 | 0 | 8.33 | 8.65 | 0.33 | 9.93 | 0.24 | 0 | 0 | 0 | 0 | 0 | 0 | 0 | 0 | 0 | 0 | 0 | 0 | 0 | 0 | 0 |
| 1.75 | 0 | 1.48 | 10.47 | 1.90 | 10.79 | 4.18 | 0 | 0 | 0 | 0 | 0 | 0 | 0 | 0 | 0 | 0 | 0 | 0 | 0 | 0 | 0 |
| 1.85 | 0 | 0.16 | 6.01 | 3.46 | 4.30 | 9.61 | 0 | 0 | 0 | 0 | 0 | 0 | 0 | 0 | 0 | 0 | 0 | 0 | 0 | 0 | 0 |
| 1.95 | 0 | 0.03 | 2.55 | 3.22 | 1.25 | 7.75 | 0 | 0 | 0 | 0 | 0 | 0 | 0 | 0 | 0 | 0 | 0 | 0 | 0 | 0 | 0 |
| 2.05 | 0 | 0.01 | 0.86 | 2.29 | 0.36 | 4.18 | 0 | 0 | 0 | 0 | 0 | 0 | 0.01 | 0 | 0 | 0.02 | 0.03 | 0 | 0 | 0 | 0 |
| 2.15 | 0.02 | 0 | 0.26 | 1.51 | 0.14 | 2.14 | 0 | 0 | 0 | 0 | 0 | 0 | 0.01 | 0 | 0 | 0.16 | 0.05 | 0 | 0 | 0 | 0 |
| 2.25 | 0.13 | 0 | 0.22 | 1.05 | 0.07 | 1.16 | 0 | 0 | 0.01 | 0 | 0 | 0 | 0.02 | 0 | 0 | 0.48 | 0.15 | 0 | 0 | 0 | 0 |
| 2.35 | 0.45 | 0 | 0.10 | 0.80 | 0.07 | 0.58 | 0 | 0 | 0.08 | 0 | 0 | 0 | 0.16 | 0 | 0 | 0.83 | 0.19 | 0 | 0 | 0 | 0 |
| 2.45 | 0.98 | 0 | 0.05 | 0.66 | 0.08 | 0.41 | 0 | 0 | 0.32 | 0 | 0 | 0 | 0.38 | 0 | 0 | 1.17 | 0.34 | 0.09 | 0 | 0 | 0 |
| 2.55 | 1.52 | 0.01 | 0.06 | 0.62 | 0.07 | 0.28 | 0 | 0 | 0.57 | 0 | 0 | 0 | 0.60 | 0 | 0 | 1.36 | 0.59 | 0.19 | 0 | 0 | 0 |
| 2.65 | 1.80 | 0.02 | 0.10 | 0.62 | 0.11 | 0.18 | 0 | 0.08 | 1.18 | 0.03 | 0.08 | 0 | 0.96 | 0 | 0.08 | 1.50 | 0.86 | 0.39 | 0.02 | 0 | 0 |
| 2.75 | 1.88 | 0.04 | 0.11 | 0.62 | 0.13 | 0.18 | 0 | 0.45 | 1.71 | 0.08 | 0.38 | 0.15 | 1.38 | 0 | 0.22 | 1.46 | 1.28 | 0.75 | 0.03 | 0.05 | 0 |
| 2.85 | 1.80 | 0.06 | 0.12 | 0.64 | 0.15 | 0.17 | 0 | 0.64 | 2.15 | 0.14 | 0.64 | 0.28 | 1.46 | 0.14 | 0.56 | 1.48 | 1.82 | 1.16 | 0.09 | 0.24 | 0 |
| 2.95 | 1.60 | 0.09 | 0.17 | 0.69 | 0.22 | 0.18 | 0 | 0.86 | 2.39 | 0.33 | 0.99 | 0.66 | 1.57 | 0.39 | 0.99 | 1.45 | 2.14 | 1.42 | 0.22 | 0.29 | 0.13 |
| 3.05 | 1.33 | 0.16 | 0.23 | 0.74 | 0.27 | 0.19 | 0 | 1.67 | 2.57 | 0.14 | 0.87 | 0.25 | 1.73 | 0.33 | 1.35 | 1.39 | 2.37 | 1.67 | 0.35 | 0.43 | 0.98 |
| 3.15 | 1.11 | 0.24 | 0.35 | 0.79 | 0.35 | 0.17 | 0 | 2.03 | 2.50 | 0.48 | 1.27 | 1.27 | 1.83 | 0.39 | 1.33 | 1.28 | 2.34 | 1.89 | 0.36 | 0.66 | 1.39 |
| 3.25 | 0.99 | 0.39 | 0.39 | 0.83 | 0.41 | 0.26 | 0 | 2.07 | 2.27 | 0.18 | 1.73 | 1.08 | 1.94 | 0.66 | 1.31 | 1.27 | 2.30 | 2.02 | 0.74 | 0.58 | 1.75 |
| 3.35 | 0.96 | 0.47 | 0.49 | 0.88 | 0.49 | 0.34 | 0 | 1.29 | 1.82 | 0.22 | 3.43 | 0.72 | 1.77 | 0.80 | 2.77 | 1.20 | 2.12 | 1.95 | 0.53 | 0.97 | 0.61 |
| 3.45 | 1.02 | 0.62 | 0.59 | 0.92 | 0.54 | 0.37 | 0 | 0.87 | 1.34 | 0.18 | 3.23 | 1.06 | 1.58 | 0.92 | 3.33 | 1.12 | 1.67 | 2.06 | 0.43 | 1.32 | 1.35 |
| 3.55 | 1.11 | 0.68 | 0.69 | 0.96 | 0.63 | 0.45 | 0.09 | 0.50 | 1.10 | 0.27 | 2.23 | 0.82 | 1.43 | 0.61 | 3.05 | 1.07 | 1.39 | 1.83 | 0.39 | 0.79 | 1.37 |
| 3.65 | 1.15 | 0.85 | 0.84 | 1.00 | 0.73 | 0.58 | 0.09 | 0.26 | 0.87 | 0.20 | 1.56 | 0.17 | 1.21 | 0.43 | 2.45 | 0.99 | 1.20 | 1.63 | 0.40 | 0.90 | 2.49 |
| 3.75 | 1.11 | 0.89 | 0.87 | 1.05 | 0.76 | 0.68 | 0.24 | 0.33 | 0.78 | 0.16 | 0.99 | 0.17 | 1.11 | 0.47 | 2.37 | 0.93 | 0.97 | 1.37 | 0.35 | 0.56 | 1.81 |
| 3.85 | 1.02 | 1.03 | 0.96 | 1.06 | 0.86 | 0.82 | 0.16 | 0.27 | 0.67 | 0.31 | 0.54 | 0.54 | 0.92 | 0.52 | 1.36 | 0.90 | 0.89 | 1.12 | 0.41 | 0.41 | 2.03 |
| 3.95 | 0.92 | 1.13 | 1.05 | 1.11 | 0.98 | 0.96 | 0.37 | 0.37 | 0.71 | 0.44 | 0.55 | 0.37 | 0.86 | 0.56 | 0.96 | 0.86 | 0.81 | 0.91 | 0.57 | 0.44 | 1.11 |
| 4.05 | 0.85 | 1.30 | 1.10 | 1.16 | 1.05 | 1.01 | 0.42 | 0.32 | 0.66 | 0.63 | 0.28 | 0.35 | 0.72 | 0.51 | 1.12 | 0.85 | 0.76 | 0.90 | 0.47 | 0.41 | 1.12 |
| 4.15 | 0.80 | 1.34 | 1.29 | 1.20 | 1.18 | 1.11 | 0.73 | 0.93 | 0.76 | 0.92 | 0.47 | 0.46 | 0.78 | 0.74 | 0.70 | 0.83 | 0.81 | 0.70 | 0.80 | 0.31 | 0.27 |
| 4.25 | 0.77 | 1.34 | 1.38 | 1.23 | 1.23 | 1.18 | 0.70 | 0.70 | 0.71 | 0.65 | 0.51 | 0.32 | 0.76 | 0.76 | 0.54 | 0.83 | 0.78 | 0.74 | 0.74 | 0.45 | 0.38 |
| 4.35 | 0.75 | 1.39 | 1.38 | 1.25 | 1.25 | 1.32 | 0.73 | 0.73 | 0.74 | 0.97 | 0.67 | 0.72 | 0.79 | 0.80 | 0.70 | 0.85 | 0.81 | 0.72 | 0.82 | 0.38 | 0.37 |
| 4.45 | 0.78 | 1.40 | 1.36 | 1.23 | 1.30 | 1.39 | 0.87 | 1.10 | 0.72 | 1.09 | 0.73 | 0.81 | 0.81 | 0.90 | 0.67 | 0.83 | 0.83 | 0.73 | 1.02 | 0.41 | 0.53 |
| 4.55 | 0.81 | 1.38 | 1.33 | 1.17 | 1.32 | 1.37 | 1.05 | 0.89 | 0.80 | 1.01 | 0.75 | 0.83 | 0.86 | 1.05 | 1.22 | 0.85 | 0.83 | 0.72 | 0.97 | 0.64 | 0.50 |
| 4.65 | 0.82 | 1.34 | 1.34 | 1.12 | 1.34 | 1.44 | 1.17 | 1.41 | 0.82 | 1.02 | 0.91 | 0.69 | 0.78 | 1.23 | 1.27 | 0.90 | 0.84 | 0.78 | 1.06 | 0.60 | 0.43 |
| 4.75 | 0.89 | 1.28 | 1.26 | 1.07 | 1.25 | 1.28 | 1.67 | 1.35 | 0.83 | 1.38 | 0.71 | 0.77 | 0.83 | 1.38 | 1.04 | 0.92 | 0.88 | 0.82 | 1.13 | 0.67 | 0.25 |
| 4.85 | 0.93 | 1.22 | 1.17 | 1.02 | 1.24 | 1.27 | 1.42 | 1.47 | 0.93 | 1.31 | 0.59 | 0.93 | 0.86 | 1.24 | 1.34 | 0.95 | 0.93 | 0.84 | 1.42 | 0.77 | 0.34 |
| 4.95 | 0.96 | 1.13 | 1.18 | 0.98 | 1.18 | 1.26 | 1.27 | 1.43 | 0.92 | 1.40 | 1.01 | 0.98 | 0.90 | 1.15 | 1.62 | 0.98 | 0.94 | 0.83 | 1.47 | 0.85 | 0.52 |
| 5.05 | 1.02 | 1.06 | 1.11 | 0.95 | 1.13 | 1.19 | 2.21 | 1.49 | 0.93 | 1.30 | 1.08 | 1.04 | 0.92 | 1.50 | 1.47 | 1.01 | 0.93 | 0.83 | 1.49 | 0.94 | 0.72 |
| 5.15 | 1.05 | 1.00 | 0.98 | 0.92 | 1.12 | 1.18 | 2.03 | 1.58 | 1.01 | 1.55 | 1.35 | 1.30 | 0.93 | 1.42 | 1.60 | 1.04 | 0.98 | 0.93 | 1.46 | 1.04 | 0.69 |
| 5.25 | 1.08 | 0.98 | 1.00 | 0.90 | 1.01 | 1.03 | 2.08 | 1.25 | 0.97 | 1.44 | 1.33 | 1.04 | 0.97 | 1.42 | 1.77 | 1.05 | 1.02 | 0.92 | 1.52 | 1.15 | 1.04 |
| 5.35 | 1.09 | 0.90 | 0.99 | 0.91 | 0.97 | 1.07 | 2.01 | 1.55 | 1.02 | 1.47 | 1.65 | 1.29 | 1.02 | 1.25 | 1.67 | 1.05 | 1.00 | 0.95 | 1.56 | 1.16 | 0.76 |
| 5.45 | 1.10 | 0.89 | 0.93 | 0.91 | 0.93 | 0.94 | 1.70 | 1.39 | 1.06 | 1.50 | 1.47 | 1.08 | 0.94 | 1.33 | 1.93 | 1.06 | 1.04 | 0.99 | 1.47 | 1.03 | 0.81 |
| 5.55 | 1.11 | 0.82 | 0.91 | 0.89 | 0.89 | 0.89 | 2.20 | 1.38 | 1.04 | 1.68 | 1.66 | 0.64 | 1.03 | 1.52 | 1.60 | 1.08 | 1.04 | 1.11 | 1.47 | 1.24 | 1.12 |
| 5.65 | 1.13 | 0.94 | 0.92 | 0.90 | 0.88 | 0.91 | 1.87 | 1.73 | 1.07 | 1.43 | 1.24 | 1.23 | 1.07 | 1.38 | 1.69 | 1.08 | 1.08 | 1.07 | 1.44 | 1.29 | 0.68 |
| 5.75 | 1.12 | 0.90 | 0.89 | 0.90 | 0.88 | 0.84 | 1.50 | 1.15 | 1.04 | 1.40 | 1.34 | 0.80 | 1.00 | 1.37 | 1.75 | 1.08 | 1.09 | 1.10 | 1.40 | 1.38 | 1.29 |
| 5.85 | 1.11 | 0.93 | 0.85 | 0.92 | 0.89 | 0.83 | 1.58 | 1.38 | 1.02 | 1.38 | 1.36 | 1.17 | 1.02 | 1.10 | 1.98 | 1.06 | 1.04 | 1.08 | 1.55 | 1.20 | 1.14 |
| 5.95 | 1.10 | 0.97 | 0.94 | 0.94 | 0.96 | 0.78 | 1.75 | 1.25 | 1.01 | 1.23 | 1.45 | 0.78 | 1.06 | 1.20 | 1.46 | 1.08 | 1.05 | 1.08 | 1.30 | 1.28 | 1.07 |

At 2020 K:

| r (Å) | O–O | O–P | O–V | O–Cu | O–As | O–Ta | P–P | P–V | P–Cu | P–As | P–Ta | V–V | V–Cu | V–As | V–Ta | Cu–Cu | Cu–As | Cu–Ta | As–As | As–Ta | Ta–Ta |
| --- | --- | --- | --- | --- | --- | --- | --- | --- | --- | --- | --- | --- | --- | --- | --- | --- | --- | --- | --- | --- | --- |
| 1.35 | 0 | 0.26 | 0 | 0 | 0 | 0 | 0 | 0 | 0 | 0 | 0 | 0 | 0 | 0 | 0 | 0 | 0 | 0 | 0 | 0 | 0 |
| 1.45 | 0 | 9.45 | 0.06 | 0 | 0.05 | 0 | 0 | 0 | 0 | 0 | 0 | 0 | 0 | 0 | 0 | 0 | 0 | 0 | 0 | 0 | 0 |
| 1.55 | 0 | 18.93 | 2.03 | 0.02 | 1.88 | 0 | 0 | 0 | 0 | 0 | 0 | 0 | 0 | 0 | 0 | 0 | 0 | 0 | 0 | 0 | 0 |
| 1.65 | 0 | 8.98 | 8.83 | 0.42 | 9.26 | 0.47 | 0 | 0 | 0 | 0 | 0 | 0 | 0 | 0 | 0 | 0 | 0 | 0 | 0 | 0 | 0 |
| 1.75 | 0 | 1.60 | 10.48 | 1.89 | 9.71 | 4.33 | 0 | 0 | 0 | 0 | 0 | 0 | 0 | 0 | 0 | 0 | 0 | 0 | 0 | 0 | 0 |
| 1.85 | 0 | 0.30 | 5.94 | 3.24 | 4.40 | 8.94 | 0 | 0 | 0 | 0 | 0 | 0 | 0 | 0 | 0 | 0 | 0 | 0 | 0 | 0 | 0 |
| 1.95 | 0 | 0.05 | 2.52 | 3.09 | 1.49 | 7.44 | 0 | 0 | 0 | 0 | 0 | 0 | 0 | 0 | 0 | 0 | 0 | 0 | 0 | 0 | 0 |
| 2.05 | 0 | 0 | 0.81 | 2.32 | 0.53 | 4.75 | 0 | 0 | 0 | 0 | 0 | 0 | 0 | 0 | 0 | 0.04 | 0.05 | 0 | 0 | 0 | 0 |
| 2.15 | 0.04 | 0.02 | 0.39 | 1.59 | 0.23 | 2.13 | 0 | 0 | 0.01 | 0 | 0 | 0 | 0.01 | 0 | 0 | 0.21 | 0.11 | 0 | 0 | 0 | 0 |
| 2.25 | 0.18 | 0 | 0.18 | 1.16 | 0.13 | 1.11 | 0 | 0 | 0.05 | 0 | 0 | 0 | 0.06 | 0 | 0 | 0.56 | 0.18 | 0.01 | 0 | 0 | 0 |
| 2.35 | 0.47 | 0 | 0.08 | 0.87 | 0.10 | 0.59 | 0 | 0 | 0.10 | 0 | 0 | 0 | 0.18 | 0 | 0 | 0.87 | 0.30 | 0.04 | 0 | 0 | 0 |
| 2.45 | 1.01 | 0 | 0.08 | 0.73 | 0.10 | 0.51 | 0 | 0 | 0.48 | 0 | 0 | 0 | 0.42 | 0 | 0 | 1.18 | 0.42 | 0.09 | 0.02 | 0 | 0 |
| 2.55 | 1.47 | 0.01 | 0.09 | 0.67 | 0.12 | 0.30 | 0 | 0 | 0.80 | 0 | 0 | 0 | 0.89 | 0 | 0 | 1.36 | 0.60 | 0.24 | 0.02 | 0 | 0 |
| 2.65 | 1.74 | 0.02 | 0.06 | 0.64 | 0.13 | 0.18 | 0 | 0.16 | 1.39 | 0.05 | 0 | 0 | 1.01 | 0 | 0 | 1.39 | 0.93 | 0.48 | 0.02 | 0.08 | 0 |
| 2.75 | 1.82 | 0.01 | 0.06 | 0.65 | 0.18 | 0.17 | 0 | 0.15 | 1.85 | 0.08 | 0.38 | 0 | 1.53 | 0.18 | 0 | 1.45 | 1.30 | 0.76 | 0.05 | 0.08 | 0 |
| 2.85 | 1.76 | 0.05 | 0.09 | 0.67 | 0.22 | 0.13 | 0 | 0.29 | 2.13 | 0.24 | 0.21 | 0 | 1.65 | 0.24 | 0.21 | 1.39 | 1.58 | 1.17 | 0.22 | 0.17 | 0 |
| 2.95 | 1.54 | 0.09 | 0.13 | 0.71 | 0.26 | 0.18 | 0 | 0.33 | 2.48 | 0.31 | 0.13 | 0.13 | 1.87 | 0.33 | 0.27 | 1.38 | 1.92 | 1.48 | 0.27 | 0.36 | 0.13 |
| 3.05 | 1.34 | 0.15 | 0.20 | 0.74 | 0.34 | 0.18 | 0 | 0.31 | 2.53 | 0.46 | 0.62 | 0 | 1.99 | 0.56 | 0.50 | 1.31 | 2.11 | 1.85 | 0.35 | 0.48 | 0.87 |
| 3.15 | 1.13 | 0.28 | 0.27 | 0.77 | 0.38 | 0.18 | 0 | 0.58 | 2.47 | 0.51 | 0.53 | 0 | 1.90 | 0.62 | 0.24 | 1.30 | 2.14 | 2.00 | 0.52 | 0.78 | 1.87 |
| 3.25 | 1.01 | 0.31 | 0.33 | 0.81 | 0.46 | 0.24 | 0 | 0.17 | 2.11 | 0.50 | 0.99 | 0.22 | 2.08 | 0.75 | 0.82 | 1.24 | 2.08 | 1.95 | 0.62 | 0.97 | 1.64 |
| 3.35 | 1.01 | 0.36 | 0.40 | 0.86 | 0.55 | 0.28 | 0 | 0.51 | 1.83 | 0.29 | 1.70 | 0.10 | 2.04 | 1.03 | 0.72 | 1.20 | 1.89 | 2.04 | 0.54 | 1.31 | 1.14 |
| 3.45 | 1.02 | 0.52 | 0.53 | 0.91 | 0.59 | 0.35 | 0 | 0.15 | 1.60 | 0.34 | 1.16 | 0.39 | 1.69 | 0.94 | 1.17 | 1.10 | 1.63 | 2.15 | 0.67 | 1.68 | 1.46 |
| 3.55 | 1.12 | 0.64 | 0.63 | 0.95 | 0.66 | 0.48 | 0 | 0.09 | 1.18 | 0.18 | 1.15 | 0 | 1.49 | 0.74 | 1.66 | 1.05 | 1.38 | 1.79 | 0.49 | 1.84 | 1.74 |
| 3.65 | 1.14 | 0.77 | 0.73 | 0.95 | 0.75 | 0.57 | 0 | 0.09 | 0.94 | 0.49 | 0.61 | 0.35 | 1.31 | 0.71 | 1.87 | 1.00 | 1.21 | 1.73 | 0.69 | 1.28 | 2.00 |
| 3.75 | 1.06 | 0.89 | 0.76 | 1.01 | 0.87 | 0.70 | 0.16 | 0.21 | 0.78 | 0.44 | 0.66 | 0.41 | 1.05 | 0.58 | 0.87 | 0.96 | 1.06 | 1.41 | 0.57 | 0.75 | 2.56 |
| 3.85 | 1.00 | 0.95 | 0.88 | 1.08 | 0.92 | 0.72 | 0.08 | 0.16 | 0.70 | 0.48 | 0.35 | 0.15 | 0.95 | 0.35 | 0.78 | 0.92 | 0.90 | 1.13 | 0.68 | 0.77 | 1.48 |
| 3.95 | 0.91 | 1.05 | 1.00 | 1.10 | 1.01 | 0.87 | 0.22 | 0.15 | 0.81 | 0.46 | 0.26 | 0.52 | 0.83 | 0.58 | 0.59 | 0.87 | 0.82 | 1.01 | 0.65 | 0.62 | 1.33 |
| 4.05 | 0.87 | 1.14 | 1.07 | 1.16 | 1.08 | 1.04 | 0.35 | 0.35 | 0.73 | 0.55 | 0.32 | 0.63 | 0.84 | 0.53 | 0.39 | 0.85 | 0.85 | 0.89 | 0.70 | 0.65 | 0.70 |
| 4.15 | 0.81 | 1.24 | 1.19 | 1.20 | 1.21 | 1.05 | 0.54 | 0.40 | 0.82 | 0.62 | 0.40 | 0.73 | 0.81 | 0.72 | 0.47 | 0.83 | 0.79 | 0.81 | 0.75 | 0.56 | 0.61 |
| 4.25 | 0.79 | 1.37 | 1.25 | 1.22 | 1.25 | 1.19 | 1.02 | 0.48 | 0.78 | 0.80 | 0.35 | 0.83 | 0.83 | 0.82 | 0.51 | 0.84 | 0.79 | 0.70 | 0.90 | 0.48 | 0.38 |
| 4.35 | 0.77 | 1.37 | 1.32 | 1.23 | 1.30 | 1.32 | 1.16 | 0.73 | 0.73 | 1.04 | 0.27 | 1.28 | 0.82 | 0.78 | 0.58 | 0.83 | 0.78 | 0.65 | 0.80 | 0.66 | 0.31 |
| 4.45 | 0.80 | 1.30 | 1.37 | 1.21 | 1.30 | 1.35 | 0.70 | 0.87 | 0.82 | 1.00 | 0.41 | 0.82 | 0.79 | 1.07 | 0.35 | 0.85 | 0.80 | 0.72 | 0.93 | 0.95 | 0.53 |
| 4.55 | 0.81 | 1.37 | 1.26 | 1.17 | 1.30 | 1.40 | 1.29 | 0.95 | 0.83 | 1.09 | 0.64 | 1.35 | 0.91 | 0.94 | 0.64 | 0.88 | 0.80 | 0.74 | 1.00 | 0.79 | 0.45 |
| 4.65 | 0.85 | 1.41 | 1.28 | 1.12 | 1.29 | 1.35 | 1.45 | 0.80 | 0.88 | 1.20 | 0.88 | 1.18 | 0.87 | 1.08 | 0.62 | 0.89 | 0.84 | 0.79 | 1.00 | 0.96 | 0.48 |
| 4.75 | 0.88 | 1.27 | 1.26 | 1.09 | 1.22 | 1.31 | 1.23 | 0.95 | 0.93 | 1.31 | 0.54 | 0.93 | 0.84 | 1.16 | 0.75 | 0.92 | 0.83 | 0.77 | 1.15 | 1.04 | 0.51 |
| 4.85 | 0.92 | 1.21 | 1.24 | 1.04 | 1.20 | 1.32 | 1.73 | 0.99 | 0.97 | 1.46 | 0.74 | 1.77 | 0.88 | 1.49 | 0.79 | 0.95 | 0.94 | 0.81 | 1.03 | 0.93 | 0.49 |
| 4.95 | 0.96 | 1.17 | 1.15 | 0.99 | 1.22 | 1.29 | 1.75 | 1.20 | 0.90 | 1.53 | 1.16 | 1.51 | 1.00 | 1.38 | 0.94 | 0.97 | 0.91 | 0.86 | 1.21 | 1.17 | 0.76 |
| 5.05 | 1.00 | 1.14 | 1.14 | 0.96 | 1.11 | 1.18 | 1.22 | 0.98 | 0.99 | 1.69 | 1.31 | 1.46 | 0.94 | 1.42 | 0.86 | 1.01 | 0.94 | 0.84 | 1.23 | 1.14 | 1.09 |
| 5.15 | 1.04 | 1.01 | 1.12 | 0.93 | 1.09 | 1.15 | 1.61 | 1.63 | 1.07 | 1.65 | 1.42 | 1.75 | 0.92 | 1.25 | 1.18 | 1.01 | 1.02 | 0.92 | 1.21 | 1.26 | 1.09 |
| 5.25 | 1.06 | 0.96 | 1.02 | 0.91 | 1.04 | 1.09 | 1.59 | 1.34 | 1.02 | 1.41 | 1.24 | 1.73 | 1.01 | 1.49 | 1.28 | 1.01 | 1.00 | 0.94 | 1.17 | 1.25 | 1.18 |
| 5.35 | 1.09 | 0.91 | 0.92 | 0.91 | 0.95 | 1.02 | 1.82 | 1.05 | 1.04 | 1.56 | 1.15 | 1.38 | 0.99 | 1.53 | 0.95 | 1.05 | 1.01 | 0.99 | 1.24 | 1.27 | 1.21 |
| 5.45 | 1.10 | 0.83 | 0.96 | 0.90 | 0.93 | 1.01 | 1.56 | 1.72 | 1.03 | 1.51 | 1.38 | 1.75 | 1.00 | 1.41 | 1.56 | 1.06 | 1.04 | 1.02 | 1.34 | 1.43 | 1.13 |
| 5.55 | 1.10 | 0.85 | 0.87 | 0.90 | 0.94 | 0.94 | 1.13 | 1.09 | 1.14 | 1.58 | 1.45 | 1.69 | 1.04 | 1.40 | 1.24 | 1.08 | 1.02 | 1.05 | 1.27 | 1.25 | 1.02 |
| 5.65 | 1.13 | 0.88 | 0.87 | 0.90 | 0.89 | 0.88 | 1.20 | 1.38 | 1.08 | 1.58 | 1.52 | 1.74 | 1.01 | 1.54 | 1.11 | 1.05 | 1.05 | 1.01 | 1.30 | 1.39 | 1.27 |
| 5.75 | 1.12 | 0.92 | 0.91 | 0.92 | 0.90 | 0.85 | 1.26 | 1.35 | 1.06 | 1.69 | 1.47 | 1.71 | 0.99 | 1.34 | 1.03 | 1.07 | 1.03 | 1.09 | 1.14 | 1.35 | 1.50 |
| 5.85 | 1.12 | 0.87 | 0.89 | 0.92 | 0.93 | 0.85 | 1.05 | 1.27 | 1.03 | 1.47 | 1.12 | 1.18 | 1.00 | 1.26 | 1.23 | 1.08 | 1.03 | 1.03 | 1.22 | 1.44 | 1.55 |
| 5.95 | 1.10 | 0.94 | 0.90 | 0.93 | 0.94 | 0.86 | 1.14 | 1.29 | 1.09 | 1.25 | 1.40 | 1.21 | 1.01 | 1.45 | 0.98 | 1.07 | 1.04 | 1.11 | 1.26 | 1.50 | 1.80 |

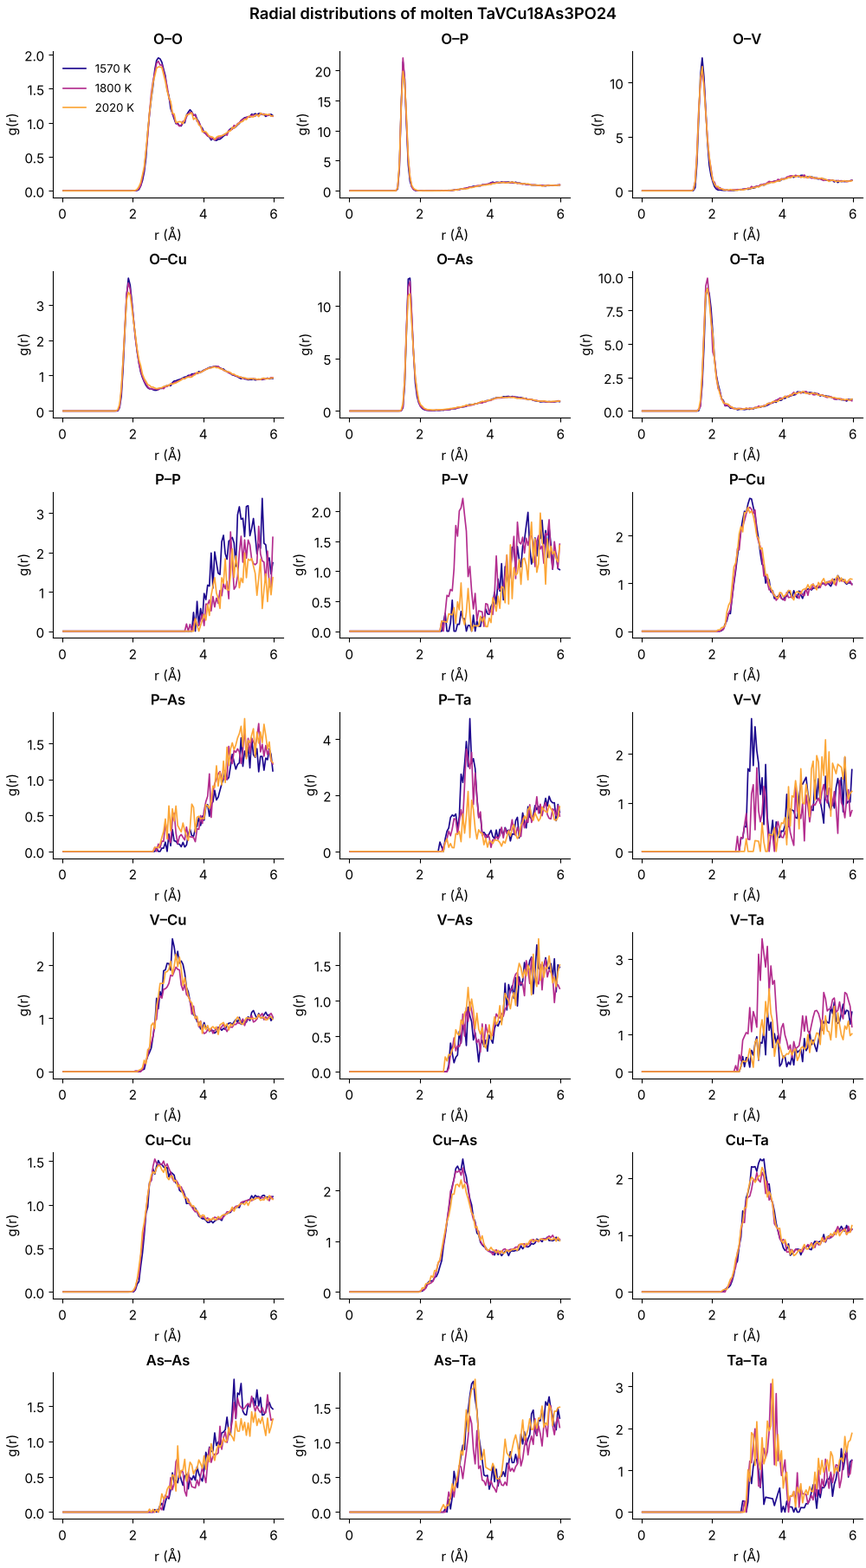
The radial distribution of each pair of elements in molten TaVCu18As3PO24, at 1570, 1800 and 2020 K.

The number of neighbours is the integral of 4πr²ρ g(r) out to the minimum after the first peak, on the finer steps. A peak under 0.8 doesn't count, and a pair is left out unless g(r), smoothed, then falls to under 1 and under 0.6 of the peak within the range gathered.

| T (K) | Pair | Peak (Å) | Height | Minimum (Å) | Of the second round the first | Of the first round the second |
| --- | --- | --- | --- | --- | --- | --- |
| 1570 | O–O | 2.73 | 2.0 | 4.40 | 11.32 | 11.32 |
| 1800 | O–O | 2.73 | 1.9 | 4.35 | 10.61 | 10.61 |
| 2020 | O–O | 2.73 | 1.8 | 4.35 | 10.52 | 10.52 |
| 1570 | O–P | 1.53 | 21.4 | 2.20 | 0.17 | 4.00 |
| 1800 | O–P | 1.53 | 22.1 | 2.20 | 0.17 | 4.00 |
| 2020 | O–P | 1.53 | 19.9 | 2.30 | 0.17 | 4.00 |
| 1570 | O–V | 1.73 | 12.3 | 2.60 | 0.17 | 4.06 |
| 1800 | O–V | 1.73 | 11.0 | 2.50 | 0.17 | 4.09 |
| 2020 | O–V | 1.73 | 11.5 | 2.70 | 0.17 | 4.10 |
| 1570 | O–Cu | 1.88 | 3.7 | 2.65 | 2.16 | 2.88 |
| 1800 | O–Cu | 1.88 | 3.6 | 2.65 | 2.11 | 2.81 |
| 2020 | O–Cu | 1.88 | 3.3 | 2.75 | 2.28 | 3.04 |
| 1570 | O–As | 1.73 | 12.6 | 2.35 | 0.45 | 3.64 |
| 1800 | O–As | 1.73 | 12.3 | 2.35 | 0.45 | 3.60 |
| 2020 | O–As | 1.73 | 11.1 | 2.45 | 0.44 | 3.53 |
| 1570 | O–Ta | 1.88 | 9.2 | 2.95 | 0.22 | 5.22 |
| 1800 | O–Ta | 1.88 | 9.9 | 2.95 | 0.21 | 5.06 |
| 2020 | O–Ta | 1.88 | 9.1 | 2.85 | 0.21 | 4.98 |
| 1800 | P–V | 3.23 | 2.2 | 3.75 | 0.19 | 0.19 |
| 1570 | P–Cu | 3.08 | 2.8 | 4.05 | 7.91 | 0.44 |
| 1800 | P–Cu | 3.08 | 2.6 | 4.00 | 7.27 | 0.40 |
| 2020 | P–Cu | 3.03 | 2.6 | 3.85 | 7.00 | 0.39 |
| 1570 | P–Ta | 3.43 | 4.7 | 4.15 | 0.50 | 0.50 |
| 1800 | P–Ta | 3.33 | 3.6 | 4.05 | 0.37 | 0.37 |
| 2020 | P–Ta | 3.38 | 2.1 | 4.35 | 0.21 | 0.21 |
| 1570 | V–V | 3.12 | 2.7 | 3.90 | 0.23 | 0.23 |
| 1800 | V–V | 3.28 | 1.7 | 3.75 | 0.12 | 0.12 |
| 1570 | V–Cu | 3.12 | 2.5 | 4.30 | 9.27 | 0.52 |
| 1800 | V–Cu | 3.23 | 2.0 | 4.10 | 7.27 | 0.40 |
| 2020 | V–Cu | 3.23 | 2.2 | 4.45 | 9.44 | 0.52 |
| 1800 | V–As | 3.43 | 1.0 | 3.75 | 0.28 | 0.09 |
| 2020 | V–As | 3.38 | 1.2 | 3.90 | 0.42 | 0.14 |
| 1570 | V–Ta | 3.58 | 1.6 | 4.20 | 0.19 | 0.19 |
| 1800 | V–Ta | 3.43 | 3.5 | 4.30 | 0.53 | 0.53 |
| 2020 | V–Ta | 3.62 | 2.2 | 4.10 | 0.22 | 0.22 |
| 1570 | Cu–Cu | 2.73 | 1.5 | 4.20 | 7.36 | 7.36 |
| 1800 | Cu–Cu | 2.62 | 1.5 | 4.20 | 7.22 | 7.22 |
| 2020 | Cu–Cu | 2.73 | 1.5 | 4.20 | 7.12 | 7.12 |
| 1570 | Cu–As | 3.23 | 2.6 | 4.35 | 1.58 | 9.48 |
| 1800 | Cu–As | 3.23 | 2.4 | 4.10 | 1.34 | 8.01 |
| 2020 | Cu–As | 3.18 | 2.2 | 4.40 | 1.51 | 9.03 |
| 1570 | Cu–Ta | 3.48 | 2.3 | 4.30 | 0.52 | 9.29 |
| 1800 | Cu–Ta | 3.43 | 2.1 | 4.25 | 0.46 | 8.22 |
| 2020 | Cu–Ta | 3.43 | 2.2 | 4.35 | 0.49 | 8.86 |
| 1570 | As–Ta | 3.53 | 1.9 | 4.00 | 0.23 | 0.69 |
| 1800 | As–Ta | 3.43 | 1.4 | 4.15 | 0.17 | 0.52 |
| 2020 | As–Ta | 3.58 | 1.9 | 4.25 | 0.27 | 0.82 |
| 1570 | Ta–Ta | 3.23 | 1.3 | 4.45 | 0.14 | 0.14 |

### Diffusion

The mean squared displacement of O, in Å²:

| Time (ps) | 1570 K | 1800 K | 2020 K |
| --- | --- | --- | --- |
| 0.1 | 0.46 | 0.55 | 0.65 |
| 0.2 | 0.82 | 1.02 | 1.24 |
| 0.3 | 1.12 | 1.41 | 1.74 |
| 0.4 | 1.38 | 1.76 | 2.20 |
| 0.7 | 2.01 | 2.65 | 3.39 |
| 1.2 | 2.86 | 3.89 | 5.03 |
| 1.9 | 3.92 | 5.41 | 7.09 |
| 3.1 | 5.52 | 7.72 | 10.31 |
| 5.0 | 7.64 | 11.10 | 14.90 |
| 7.5 | 10.09 | 15.28 | 20.22 |
| 10.0 | 12.18 | 19.63 | 25.48 |
| 12.5 | 14.33 | 23.72 | 30.44 |
| 15.0 | 16.19 | 27.62 | 35.55 |
| 17.5 | 17.59 | 31.28 | 40.77 |
| 20.0 | 19.49 | 35.86 | 46.39 |

The mean squared displacement of P, in Å²:

| Time (ps) | 1570 K | 1800 K | 2020 K |
| --- | --- | --- | --- |
| 0.1 | 0.20 | 0.24 | 0.28 |
| 0.2 | 0.40 | 0.50 | 0.60 |
| 0.3 | 0.56 | 0.72 | 0.87 |
| 0.4 | 0.70 | 0.92 | 1.12 |
| 0.7 | 1.01 | 1.42 | 1.76 |
| 1.2 | 1.42 | 2.08 | 2.58 |
| 1.9 | 1.98 | 3.03 | 3.68 |
| 3.1 | 2.67 | 4.56 | 5.77 |
| 5.0 | 3.72 | 7.31 | 8.95 |
| 7.5 | 5.05 | 11.16 | 13.59 |
| 10.0 | 6.18 | 14.50 | 18.36 |
| 12.5 | 7.55 | 17.68 | 23.10 |
| 15.0 | 9.08 | 20.08 | 27.30 |
| 17.5 | 10.20 | 23.02 | 32.52 |
| 20.0 | 10.93 | 26.00 | 37.68 |

The mean squared displacement of V, in Å²:

| Time (ps) | 1570 K | 1800 K | 2020 K |
| --- | --- | --- | --- |
| 0.1 | 0.21 | 0.25 | 0.29 |
| 0.2 | 0.42 | 0.52 | 0.61 |
| 0.3 | 0.59 | 0.74 | 0.89 |
| 0.4 | 0.74 | 0.93 | 1.14 |
| 0.7 | 1.07 | 1.43 | 1.78 |
| 1.2 | 1.53 | 2.17 | 2.73 |
| 1.9 | 1.99 | 3.15 | 4.05 |
| 3.1 | 2.85 | 4.83 | 6.34 |
| 5.0 | 4.24 | 7.90 | 9.83 |
| 7.5 | 6.00 | 11.43 | 14.38 |
| 10.0 | 7.66 | 15.59 | 19.13 |
| 12.5 | 9.46 | 18.40 | 24.00 |
| 15.0 | 11.54 | 23.16 | 29.20 |
| 17.5 | 13.04 | 26.52 | 33.86 |
| 20.0 | 14.97 | 33.22 | 37.48 |

The mean squared displacement of Cu, in Å²:

| Time (ps) | 1570 K | 1800 K | 2020 K |
| --- | --- | --- | --- |
| 0.1 | 0.41 | 0.48 | 0.56 |
| 0.2 | 1.03 | 1.22 | 1.45 |
| 0.3 | 1.54 | 1.87 | 2.29 |
| 0.4 | 1.98 | 2.45 | 3.06 |
| 0.7 | 3.13 | 4.05 | 5.23 |
| 1.2 | 4.90 | 6.55 | 8.70 |
| 1.9 | 7.30 | 9.93 | 13.42 |
| 3.1 | 11.39 | 15.69 | 21.52 |
| 5.0 | 17.59 | 24.64 | 34.16 |
| 7.5 | 25.54 | 36.34 | 51.33 |
| 10.0 | 33.48 | 47.80 | 68.16 |
| 12.5 | 40.78 | 59.00 | 85.39 |
| 15.0 | 48.50 | 69.29 | 101.41 |
| 17.5 | 55.69 | 80.86 | 118.81 |
| 20.0 | 63.69 | 92.35 | 135.74 |

The mean squared displacement of As, in Å²:

| Time (ps) | 1570 K | 1800 K | 2020 K |
| --- | --- | --- | --- |
| 0.1 | 0.20 | 0.24 | 0.29 |
| 0.2 | 0.42 | 0.55 | 0.68 |
| 0.3 | 0.61 | 0.82 | 1.03 |
| 0.4 | 0.77 | 1.05 | 1.36 |
| 0.7 | 1.16 | 1.61 | 2.18 |
| 1.2 | 1.67 | 2.40 | 3.27 |
| 1.9 | 2.31 | 3.32 | 4.62 |
| 3.1 | 3.39 | 4.88 | 7.02 |
| 5.0 | 4.96 | 7.43 | 10.71 |
| 7.5 | 7.04 | 10.80 | 15.53 |
| 10.0 | 8.98 | 14.73 | 20.48 |
| 12.5 | 10.77 | 19.04 | 24.89 |
| 15.0 | 12.55 | 22.73 | 29.65 |
| 17.5 | 13.49 | 26.32 | 34.35 |
| 20.0 | 15.48 | 30.27 | 40.90 |

The mean squared displacement of Ta, in Å²:

| Time (ps) | 1570 K | 1800 K | 2020 K |
| --- | --- | --- | --- |
| 0.1 | 0.13 | 0.15 | 0.17 |
| 0.2 | 0.30 | 0.36 | 0.44 |
| 0.3 | 0.45 | 0.56 | 0.70 |
| 0.4 | 0.58 | 0.74 | 0.95 |
| 0.7 | 0.88 | 1.19 | 1.59 |
| 1.2 | 1.28 | 1.80 | 2.45 |
| 1.9 | 1.80 | 2.56 | 3.56 |
| 3.1 | 2.63 | 3.73 | 5.43 |
| 5.0 | 3.52 | 5.82 | 8.61 |
| 7.5 | 4.60 | 8.70 | 12.27 |
| 10.0 | 5.56 | 11.75 | 15.83 |
| 12.5 | 6.65 | 14.98 | 19.22 |
| 15.0 | 7.83 | 18.55 | 22.67 |
| 17.5 | 8.68 | 21.73 | 27.64 |
| 20.0 | 9.43 | 24.48 | 32.14 |

D is a sixth of the slope between a tenth and four tenths of the run, with an error from resampling the atoms. The table has it in 10⁻⁵ cm²/s, which is a tenth of an Å²/ps.

| Element | 1570 K | 1800 K | 2020 K |
| --- | --- | --- | --- |
| O | 1.30 ± 0.06 | 2.72 ± 0.13 | 3.47 ± 0.17 |
| P | 0.83 ± 0.13 | 2.03 ± 0.43 | 3.17 ± 0.69 |
| V | 1.19 ± 0.19 | 2.71 ± 0.47 | 3.14 ± 0.82 |
| Cu | 5.09 ± 0.31 | 7.47 ± 0.40 | 11.26 ± 0.52 |
| As | 1.14 ± 0.15 | 2.56 ± 0.37 | 3.27 ± 0.42 |
| Ta | 0.67 ± 0.19 | 2.11 ± 0.41 | 2.58 ± 0.64 |

### Ionic conductivity

If the ions moved independently with their nominal charges, σ would be Σ N q² D / (V kT), which is 16.02 S/cm when q is in e, D in Å²/ps, V in Å³ and kT in eV. At 1570 K that is 16.02 × (192 × 2² × 0.1299 + 8 × 5² × 0.0829 + 8 × 5² × 0.1194 + 144 × 1² × 0.5087 + 24 × 5² × 0.1143 + 8 × 5² × 0.0670)/(5569 × 0.1353) = 6.28 S/cm. Ions that are bound in a complex move together and carry less. So the second value uses the growth of the squared total dipole, Σ q r, between 1 and 3 ps, in the place of 6 t Σ N q² D. Its error is from five blocks.

| T (K) | Independent (S/cm) | Dipole's growth over 6 t V (e²/Å ps) | Together (S/cm) |
| --- | --- | --- | --- |
| 1570 | 6.28 ± 0.27 | 2.17e-2 ± 4.72e-3 | 2.56 ± 0.56 |
| 1800 | 10.85 ± 0.52 | 3.28e-2 ± 7.76e-3 | 3.39 ± 0.80 |
| 2020 | 12.69 ± 0.61 | 8.71e-2 ± 1.75e-2 | 8.01 ± 1.61 |

### Viscosity

The viscosity is V/kT times the integral of a shear stress's correlation with itself. Five independent shear stresses were followed, each in two halves of the run, and the error is the standard error of those ten. The table has the integral in mPa s against its upper limit.

| Limit (ps) | 1570 K | 1800 K | 2020 K |
| --- | --- | --- | --- |
| 0.2 | 1.74 ± 0.12 | 1.56 ± 0.06 | 1.48 ± 0.09 |
| 0.4 | 2.32 ± 0.23 | 2.09 ± 0.13 | 1.75 ± 0.11 |
| 0.6 | 2.66 ± 0.28 | 2.49 ± 0.17 | 1.89 ± 0.17 |
| 0.8 | 2.91 ± 0.34 | 2.81 ± 0.24 | 2.01 ± 0.21 |
| 1.0 | 3.05 ± 0.39 | 3.17 ± 0.31 | 2.05 ± 0.24 |
| 1.2 | 3.18 ± 0.40 | 3.45 ± 0.37 | 2.01 ± 0.26 |
| 1.4 | 3.21 ± 0.43 | 3.53 ± 0.43 | 2.02 ± 0.26 |
| 1.6 | 3.35 ± 0.49 | 3.58 ± 0.51 | 2.05 ± 0.32 |
| 1.8 | 3.52 ± 0.54 | 3.59 ± 0.53 | 2.07 ± 0.38 |
| 2.0 | 3.46 ± 0.56 | 3.57 ± 0.57 | 2.07 ± 0.40 |
| 2.2 | 3.51 ± 0.57 | 3.55 ± 0.61 | 2.13 ± 0.41 |
| 2.4 | 3.63 ± 0.57 | 3.54 ± 0.65 | 2.22 ± 0.41 |
| 2.6 | 3.62 ± 0.58 | 3.58 ± 0.71 | 2.17 ± 0.42 |
| 2.8 | 3.50 ± 0.61 | 3.58 ± 0.72 | 2.22 ± 0.45 |
| 3.0 | 3.52 ± 0.65 | 3.55 ± 0.73 | 2.32 ± 0.46 |
| 3.2 | 3.60 ± 0.64 | 3.49 ± 0.70 | 2.42 ± 0.47 |
| 3.4 | 3.64 ± 0.65 | 3.42 ± 0.71 | 2.39 ± 0.45 |
| 3.6 | 3.65 ± 0.65 | 3.40 ± 0.76 | 2.39 ± 0.43 |
| 3.8 | 3.62 ± 0.66 | 3.37 ± 0.80 | 2.46 ± 0.46 |
| 4.0 | 3.68 ± 0.70 | 3.42 ± 0.84 | 2.45 ± 0.44 |

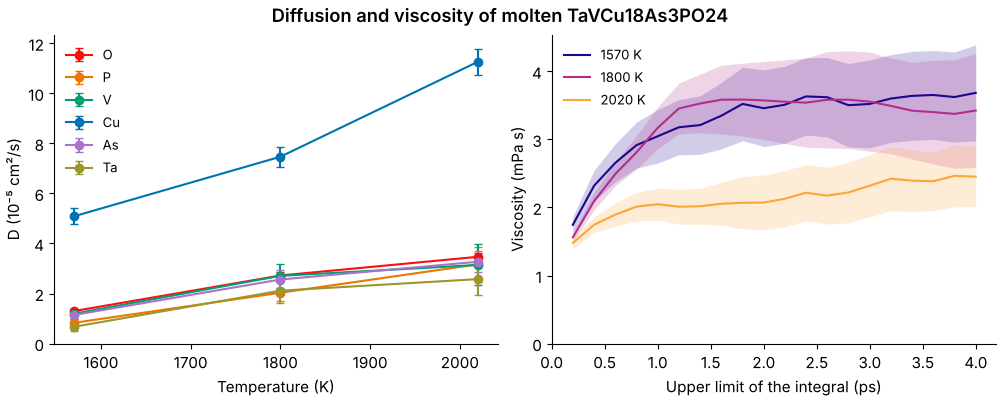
Each element's diffusion coefficient in molten TaVCu18As3PO24 against temperature (left), and the Green–Kubo integral of its shear stress with its standard error (right). Its noise grows with the limit, so a viscosity is read from the first stretch that rises by under 15%, if there is one, and leaves out any later drift.

Noise grows with the limit, so the value taken is the mean over the first stretch, from 0.6, 1, 1.4 or 2 ps to twice that, in which the integral rises by under 15%. Half that stretch's change is added to its error in quadrature. Failing such a stretch the last is used, and gives only a lower limit if the rise is larger than the error. At 1570 K it is 3.29 ± 0.51 mPa s, from 1 to 2 ps. At 1800 K it is 3.48 ± 0.50 mPa s, from 1 to 2 ps. At 2020 K it is 1.99 ± 0.23 mPa s, from 0.6 to 1.2 ps.

## Core-level photoemission of TaVCu18As3PO24, polymorph S51

A core electron's binding energy is the cost of taking it out, and has two parts. The first is the depth of its level in the ground state, which follows the electrostatic potential at the atom. The second is the energy that the other electrons gain as they screen the hole. The second's change between crystals can outweigh the first's, so both are calculated. What the hole adds to the depth is E(hole) − E(ground) + the level in that supercell + the images' correction, or in a metal less the Fermi level in place of that correction. Softer PAW files move the zero of all levels, so a supercell's level differs from that in the crystal's own cell.

The depths come from the crystal's own cell, in r²SCAN at a cutoff of 500 eV, on the structure that r²SCAN+rVV10 relaxed. They are repeated in LAK, a meta-GGA of another design, for an error bar. A level includes exchange and correlation, and feels the potential over its own shell, so its shifts differ from shell to shell, and from those of the electrostatic potential at the core. The holes are made one at a time in supercells, in the same functional at 450 eV with the atoms held, and with softer PAW files for the atoms that only screen. They are made on sites that are picked to differ in depth and in neighbours, and each other site takes the screening of the one that is most like it in both.

Every energy with a hole holds a constant of that atom's PAW file, so the sums below aren't binding energies, and only their differences between crystals or sites have meaning. Each crystal's energies are counted from its own valence top, or from its Fermi level if it has no gap. A spectrometer counts from the Fermi level, whose place in a gap depends on the sample, so a measurement would shift all of one insulator's lines together, and their spacings are the safer test. Spin–orbit partners, multiplets and satellites aren't calculated.

Polymorph S51 has the space group P1 and 48 atoms in its cell. Taken as metals: Cu.

Spins in Cu3As2O8 are parallel (ferromagnetic), as relaxed, which need not be the lowest order; in V2AsO6 are parallel (ferromagnetic), as relaxed, which need not be the lowest order. No phase here has a Hubbard U.

For reference, Cu2O, Cu3As2O8, TaPO5, V2AsO6 and Cu are relaxed in the same way and put through the same calculation. They made up the lowest mixture of competing phases at 0 K in the learned potential of the structure search. DFT may favour another mixture, so a sample that split could hold other phases, with other spectra.

### TaVCu18As3PO24, polymorph S51

Within 0.02 Å its space group is P1, and its cell of 48 atoms has these vectors in Å, which fix x, y and z: a₁ = (8.2587, -0.1277, 0.0089); a₂ = (-2.6160, 7.7892, 0.0809); a₃ = (-2.6068, -3.4728, 8.5503). Each atom's number in VASP's tables for this cell (a supercell has its own), its site and its fractional coordinates are:

(This output is printed above, under “Field gradients at the nuclei of TaVCu18As3PO24, polymorph S51”.)

(This table is printed above, under “Field gradients at the nuclei of TaVCu18As3PO24, polymorph S51”.)

The ground state in r²SCAN, on a 3×3×3 mesh, where the highest filled level is at 5.1108 and the lowest empty one at 5.7203 eV. Its core levels, by atom, are:

```
       N       E                     dE             d eps       ncg     rms          rms(c)
DAV:  23    -0.512094142880E+03    0.81781E-06   -0.38798E-05  6216   0.356E-02
   1 F= -.51209414E+03 E0= -.51209414E+03  d E =-.111956E-30

the core state eigenenergies are
   1-  1s   -514.9031
   2-  1s   -515.1185
   3-  1s   -515.0462
   4-  1s   -515.3248
   5-  1s   -515.2991
   6-  1s   -515.5644
   7-  1s   -515.6589
   8-  1s   -515.5750
   9-  1s   -515.2302
  10-  1s   -514.9939
  11-  1s   -515.6500
  12-  1s   -514.8692
  13-  1s   -515.2492
  14-  1s   -515.1531
  15-  1s   -515.0840
  16-  1s   -515.1798
  17-  1s   -515.1545
  18-  1s   -515.2064
  19-  1s   -514.8842
  20-  1s   -515.1122
  21-  1s   -515.1317
  22-  1s   -515.4834
  23-  1s   -515.1550
  24-  1s   -515.3437
  25-  1s  -2106.0348  2s   -174.8707  2p   -125.1290
  26-  1s  -5402.6721  2s   -608.7616  2p   -509.9256
  27-  1s  -8903.6397  2s  -1073.9924  2p   -929.6439  3s   -114.2691  3p    -70.9075
  28-  1s  -8903.9136  2s  -1074.2726  2p   -929.9240  3s   -114.5152  3p    -71.1492
  29-  1s  -8903.5712  2s  -1073.9237  2p   -929.5750  3s   -114.2166  3p    -70.8569
  30-  1s  -8903.9211  2s  -1074.2771  2p   -929.9289  3s   -114.5172  3p    -71.1514
  31-  1s  -8903.3624  2s  -1073.6697  2p   -929.3230  3s   -114.0592  3p    -70.7075
  32-  1s  -8903.5044  2s  -1073.8272  2p   -929.4800  3s   -114.1740  3p    -70.8191
  33-  1s  -8903.8844  2s  -1074.2347  2p   -929.8868  3s   -114.4860  3p    -71.1212
  34-  1s  -8903.6168  2s  -1073.9721  2p   -929.6233  3s   -114.2562  3p    -70.8963
  35-  1s  -8903.8893  2s  -1074.2525  2p   -929.9038  3s   -114.4844  3p    -71.1175
  36-  1s  -8904.0144  2s  -1074.3802  2p   -930.0315  3s   -114.5993  3p    -71.2312
  37-  1s  -8903.5220  2s  -1073.8464  2p   -929.4991  3s   -114.1906  3p    -70.8353
  38-  1s  -8903.4272  2s  -1073.7576  2p   -929.4098  3s   -114.1042  3p    -70.7506
  39-  1s  -8904.0229  2s  -1074.3886  2p   -930.0399  3s   -114.6051  3p    -71.2361
  40-  1s  -8903.9064  2s  -1074.2696  2p   -929.9210  3s   -114.4995  3p    -71.1327
  41-  1s  -8903.9287  2s  -1074.2818  2p   -929.9337  3s   -114.5292  3p    -71.1636
  42-  1s  -8903.6676  2s  -1074.0238  2p   -929.6751  3s   -114.2917  3p    -70.9298
  43-  1s  -8903.4339  2s  -1073.7653  2p   -929.4174  3s   -114.1105  3p    -70.7566
  44-  1s  -8903.3183  2s  -1073.6231  2p   -929.2763  3s   -114.0251  3p    -70.6737
  45-  1s -11782.3491  2s  -1502.7996  2p  -1321.1036  3s   -193.1651  3p   -135.7615
       3d    -40.7267
  46-  1s -11782.3116  2s  -1502.7550  2p  -1321.0604  3s   -193.0904  3p   -135.6858
       3d    -40.6477
  47-  1s -11782.1770  2s  -1502.6286  2p  -1320.9324  3s   -192.9941  3p   -135.5906
       3d    -40.5562
  48-  1s -67524.8044  2s -11633.2899  2p -10201.8782  3s  -2675.9702  3p  -2248.8321
       3d  -1751.6999  4s   -549.3837  4p   -408.4057  4d   -227.4672  4f    -26.4360
```

The ground state in LAK, on a 3×3×3 mesh, where the highest filled level is at 5.4923 and the lowest empty one at 6.1849 eV. Its core levels, by atom, are:

```
       N       E                     dE             d eps       ncg     rms          rms(c)
DAV:  21     0.111665501016E+03   -0.42180E-05   -0.28715E-05  5364   0.457E-02
   1 F= 0.11166550E+03 E0= 0.11166550E+03  d E =-.793119E-52

the core state eigenenergies are
   1-  1s   -515.2416
   2-  1s   -515.4775
   3-  1s   -515.3736
   4-  1s   -515.6809
   5-  1s   -515.6566
   6-  1s   -515.9213
   7-  1s   -516.0182
   8-  1s   -515.9317
   9-  1s   -515.5850
  10-  1s   -515.3301
  11-  1s   -516.0087
  12-  1s   -515.2609
  13-  1s   -515.6316
  14-  1s   -515.4824
  15-  1s   -515.4660
  16-  1s   -515.5109
  17-  1s   -515.5112
  18-  1s   -515.5567
  19-  1s   -515.2762
  20-  1s   -515.4427
  21-  1s   -515.4516
  22-  1s   -515.8306
  23-  1s   -515.4746
  24-  1s   -515.6881
  25-  1s  -2109.4242  2s   -177.0381  2p   -126.9880
  26-  1s  -5411.2564  2s   -612.6345  2p   -514.2308
  27-  1s  -8914.5160  2s  -1078.8592  2p   -935.2223  3s   -116.5129  3p    -72.7810
  28-  1s  -8914.8054  2s  -1079.1539  2p   -935.5173  3s   -116.7740  3p    -73.0370
  29-  1s  -8914.4347  2s  -1078.7783  2p   -935.1409  3s   -116.4533  3p    -72.7238
  30-  1s  -8914.8032  2s  -1079.1484  2p   -935.5122  3s   -116.7671  3p    -73.0305
  31-  1s  -8914.2489  2s  -1078.5495  2p   -934.9134  3s   -116.3021  3p    -72.5796
  32-  1s  -8914.3767  2s  -1078.6922  2p   -935.0559  3s   -116.4095  3p    -72.6838
  33-  1s  -8914.7699  2s  -1079.1097  2p   -935.4737  3s   -116.7364  3p    -73.0007
  34-  1s  -8914.4846  2s  -1078.8308  2p   -935.1936  3s   -116.4970  3p    -72.7672
  35-  1s  -8914.7684  2s  -1079.1207  2p   -935.4840  3s   -116.7349  3p    -72.9973
  36-  1s  -8914.9160  2s  -1079.2702  2p   -935.6338  3s   -116.8621  3p    -73.1222
  37-  1s  -8914.3955  2s  -1078.7126  2p   -935.0762  3s   -116.4271  3p    -72.7010
  38-  1s  -8914.3008  2s  -1078.6241  2p   -934.9872  3s   -116.3415  3p    -72.6172
  39-  1s  -8914.9171  2s  -1079.2713  2p   -935.6349  3s   -116.8642  3p    -73.1238
  40-  1s  -8914.7930  2s  -1079.1449  2p   -935.5084  3s   -116.7536  3p    -73.0157
  41-  1s  -8914.8243  2s  -1079.1673  2p   -935.5311  3s   -116.7901  3p    -73.0534
  42-  1s  -8914.5432  2s  -1078.8897  2p   -935.2528  3s   -116.5361  3p    -72.8039
  43-  1s  -8914.3098  2s  -1078.6337  2p   -934.9968  3s   -116.3479  3p    -72.6231
  44-  1s  -8914.1985  2s  -1078.4970  2p   -934.8606  3s   -116.2634  3p    -72.5416
  45-  1s -11795.9523  2s  -1509.6256  2p  -1328.7276  3s   -196.4100  3p   -138.6830
       3d    -42.7977
  46-  1s -11795.9145  2s  -1509.5808  2p  -1328.6843  3s   -196.3359  3p   -138.6080
       3d    -42.7198
  47-  1s -11795.7760  2s  -1509.4500  2p  -1328.5519  3s   -196.2340  3p   -138.5070
       3d    -42.6220
  48-  1s -67557.0357  2s -11652.8606  2p -10223.2613  3s  -2684.3315  3p  -2257.6559
       3d  -1761.8016  4s   -553.2992  4p   -412.2936  4d   -231.3077  4f    -29.2902
```

A level's depth is the highest filled level less its own energy:

| Site | Shell | Depth in r²SCAN (eV) | Depth in LAK (eV) |
| --- | --- | --- | --- |
| O1 | 1s | 520.014 | 520.734 |
| O2 | 1s | 520.229 | 520.970 |
| O3 | 1s | 520.157 | 520.866 |
| O4 | 1s | 520.436 | 521.173 |
| O5 | 1s | 520.410 | 521.149 |
| O6 | 1s | 520.675 | 521.414 |
| O7 | 1s | 520.770 | 521.510 |
| O8 | 1s | 520.686 | 521.424 |
| O9 | 1s | 520.341 | 521.077 |
| O10 | 1s | 520.105 | 520.822 |
| O11 | 1s | 520.761 | 521.501 |
| O12 | 1s | 519.980 | 520.753 |
| O13 | 1s | 520.360 | 521.124 |
| O14 | 1s | 520.264 | 520.975 |
| O15 | 1s | 520.195 | 520.958 |
| O16 | 1s | 520.291 | 521.003 |
| O17 | 1s | 520.265 | 521.004 |
| O18 | 1s | 520.317 | 521.049 |
| O19 | 1s | 519.995 | 520.769 |
| O20 | 1s | 520.223 | 520.935 |
| O21 | 1s | 520.243 | 520.944 |
| O22 | 1s | 520.594 | 521.323 |
| O23 | 1s | 520.266 | 520.967 |
| O24 | 1s | 520.455 | 521.180 |
| P1 | 2p | 130.240 | 132.480 |
| V1 | 2p | 515.036 | 519.723 |
| Cu1 | 2p | 934.755 | 940.715 |
| Cu2 | 2p | 935.035 | 941.010 |
| Cu3 | 2p | 934.686 | 940.633 |
| Cu4 | 2p | 935.040 | 941.005 |
| Cu5 | 2p | 934.434 | 940.406 |
| Cu6 | 2p | 934.591 | 940.548 |
| Cu7 | 2p | 934.998 | 940.966 |
| Cu8 | 2p | 934.734 | 940.686 |
| Cu9 | 2p | 935.015 | 940.976 |
| Cu10 | 2p | 935.142 | 941.126 |
| Cu11 | 2p | 934.610 | 940.568 |
| Cu12 | 2p | 934.521 | 940.480 |
| Cu13 | 2p | 935.151 | 941.127 |
| Cu14 | 2p | 935.032 | 941.001 |
| Cu15 | 2p | 935.045 | 941.023 |
| Cu16 | 2p | 934.786 | 940.745 |
| Cu17 | 2p | 934.528 | 940.489 |
| Cu18 | 2p | 934.387 | 940.353 |
| As1 | 3d | 45.837 | 48.290 |
| As2 | 3d | 45.758 | 48.212 |
| As3 | 3d | 45.667 | 48.114 |
| Ta1 | 4f | 31.547 | 34.782 |

Its holes are made in a supercell of 96 atoms, in which a hole's images lie at least 9.5 Å away. The electron leaves the cell, whose charge a uniform background cancels.

The charge's images are screened by the electrons' permittivity, which r²SCAN gives, for independent particles and at zero frequency, as:

```
  frequency dependent      REAL DIELECTRIC FUNCTION (independent particle, no local field effects) density-density
     E(ev)        X           Y           Z
  ------------------------------------------------
    0.000000    7.785509    7.632177    8.278861
```

Only the diagonal is shown and used.

With it, Ewald's sum for a point charge in this supercell gives 0.250 eV, which the images have taken off the hole's energy and is added back.

A hole in O1's 1s shell, on a 3×2×2 mesh. The settings with the hole are below, and then the last cycles without it and with it.

```
ENCUT = 450
LREAL = Auto
NBANDS = 399
ISMEAR = 0
SIGMA = 0.03
METAGGA = R2SCAN
ICORELEVEL = 2
CLNT = 1
CLN = 1
CLL = 0
CLZ = 1
NELECT = 768.0

       N       E                     dE             d eps       ncg     rms          rms(c)
DAV:  12    -0.101270178328E+04   -0.66996E-04   -0.10170E-03  7030   0.247E-01    0.508E-02
DAV:  13    -0.101270177570E+04    0.75799E-05   -0.19982E-04  3530   0.168E-01
   1 F= -.10127018E+04 E0= -.10127018E+04  d E =-.125695E-24
the core state eigenenergies are
   1-  1s   -514.9142

       N       E                     dE             d eps       ncg     rms          rms(c)
DAV:  13    -0.114376554105E+04   -0.36446E-04   -0.21409E-03  9530   0.259E-01    0.130E-01
DAV:  14    -0.114376560243E+04   -0.61376E-04   -0.93367E-04  7960   0.178E-01
   1 F= -.11437656E+04 E0= -.11437656E+04  d E =-.389691E-31
```

VASP's list of core levels for the supercell without the hole has it at -514.9142 eV. So the hole adds (-1143.766) − (-1012.702) + (-514.914) + 0.250 = -645.728 eV to the level's depth.

A hole in O2's 1s shell, on a 3×2×2 mesh. The settings with the hole are below, and then the last cycles without it and with it.

```
ENCUT = 450
LREAL = Auto
NBANDS = 399
ISMEAR = 0
SIGMA = 0.03
METAGGA = R2SCAN
ICORELEVEL = 2
CLNT = 1
CLN = 1
CLL = 0
CLZ = 1
NELECT = 768.0

       N       E                     dE             d eps       ncg     rms          rms(c)
DAV:  12    -0.101271123130E+04   -0.82046E-05   -0.32113E-03  8860   0.519E-01    0.102E-01
DAV:  13    -0.101271120081E+04    0.30489E-04   -0.74202E-04  6560   0.164E-01
   1 F= -.10127112E+04 E0= -.10127112E+04  d E =-.342546E-25
the core state eigenenergies are
   1-  1s   -515.1183

       N       E                     dE             d eps       ncg     rms          rms(c)
DAV:  13    -0.114336010768E+04   -0.16902E-03   -0.22705E-03  8080   0.255E-01    0.132E-01
DAV:  14    -0.114336010099E+04    0.66860E-05   -0.87865E-04  7130   0.169E-01
   1 F= -.11433601E+04 E0= -.11433601E+04  d E =-.280648E-16
```

VASP's list of core levels for the supercell without the hole has it at -515.1183 eV. So the hole adds (-1143.360) − (-1012.711) + (-515.118) + 0.250 = -645.517 eV to the level's depth.

A hole in O3's 1s shell, on a 3×2×2 mesh. The settings with the hole are below, and then the last cycles without it and with it.

```
ENCUT = 450
LREAL = Auto
NBANDS = 399
ISMEAR = 0
SIGMA = 0.03
METAGGA = R2SCAN
ICORELEVEL = 2
CLNT = 1
CLN = 1
CLL = 0
CLZ = 1
NELECT = 768.0

       N       E                     dE             d eps       ncg     rms          rms(c)
DAV:  12    -0.101269758280E+04   -0.77319E-04   -0.12860E-03  8030   0.207E-01    0.545E-02
DAV:  13    -0.101269756536E+04    0.17439E-04   -0.24266E-04  4120   0.157E-01
   1 F= -.10126976E+04 E0= -.10126976E+04  d E =-.765261E-25
the core state eigenenergies are
   1-  1s   -515.0606

       N       E                     dE             d eps       ncg     rms          rms(c)
DAV:  19    -0.114392193840E+04   -0.39025E-03   -0.81461E-04  5490   0.154E-01    0.662E-01
DAV:  20    -0.114392197186E+04   -0.33452E-04   -0.71475E-05  3670   0.441E-02
   1 F= -.11439220E+04 E0= -.11439220E+04  d E =-.746015E-34
```

VASP's list of core levels for the supercell without the hole has it at -515.0606 eV. So the hole adds (-1143.922) − (-1012.698) + (-515.061) + 0.250 = -646.035 eV to the level's depth.

A hole in O7's 1s shell, on a 3×2×2 mesh. The settings with the hole are below, and then the last cycles without it and with it.

```
ENCUT = 450
LREAL = Auto
NBANDS = 399
ISMEAR = 0
SIGMA = 0.03
METAGGA = R2SCAN
ICORELEVEL = 2
CLNT = 1
CLN = 1
CLL = 0
CLZ = 1
NELECT = 768.0

       N       E                     dE             d eps       ncg     rms          rms(c)
DAV:  14    -0.101270273884E+04    0.32317E-03   -0.20913E-03  9050   0.298E-01    0.887E-02
DAV:  15    -0.101270267791E+04    0.60926E-04   -0.43764E-04  5130   0.134E-01
   1 F= -.10127027E+04 E0= -.10127027E+04  d E =-.113503E-25
the core state eigenenergies are
   1-  1s   -515.6593

       N       E                     dE             d eps       ncg     rms          rms(c)
DAV:  14    -0.114276105182E+04   -0.72572E-04   -0.16800E-03  8980   0.203E-01    0.957E-02
DAV:  15    -0.114276101757E+04    0.34253E-04   -0.39446E-04  5030   0.122E-01
   1 F= -.11427610E+04 E0= -.11427610E+04  d E =-.659458E-11
```

VASP's list of core levels for the supercell without the hole has it at -515.6593 eV. So the hole adds (-1142.761) − (-1012.703) + (-515.659) + 0.250 = -645.467 eV to the level's depth.

A hole in O9's 1s shell, on a 3×2×2 mesh. The settings with the hole are below, and then the last cycles without it and with it.

```
ENCUT = 450
LREAL = Auto
NBANDS = 399
ISMEAR = 0
SIGMA = 0.03
METAGGA = R2SCAN
ICORELEVEL = 2
CLNT = 1
CLN = 1
CLL = 0
CLZ = 1
NELECT = 768.0

       N       E                     dE             d eps       ncg     rms          rms(c)
DAV:  11    -0.101270982577E+04    0.94855E-04   -0.16922E-03  7610   0.306E-01    0.616E-02
DAV:  12    -0.101270987738E+04   -0.51616E-04   -0.80942E-04  6410   0.231E-01
   1 F= -.10127099E+04 E0= -.10127099E+04  d E =-.555322E-27
the core state eigenenergies are
   1-  1s   -515.2303

       N       E                     dE             d eps       ncg     rms          rms(c)
DAV:  14    -0.114330899059E+04   -0.10658E-04   -0.10055E-03  8190   0.163E-01    0.605E-02
DAV:  15    -0.114330898396E+04    0.66308E-05   -0.26514E-04  4280   0.118E-01
   1 F= -.11433090E+04 E0= -.11433090E+04  d E =-.735861E-23
```

VASP's list of core levels for the supercell without the hole has it at -515.2303 eV. So the hole adds (-1143.309) − (-1012.710) + (-515.230) + 0.250 = -645.579 eV to the level's depth.

A hole in O12's 1s shell, on a 3×2×2 mesh. The settings with the hole are below, and then the last cycles without it and with it.

```
ENCUT = 450
LREAL = Auto
NBANDS = 399
ISMEAR = 0
SIGMA = 0.03
METAGGA = R2SCAN
ICORELEVEL = 2
CLNT = 1
CLN = 1
CLL = 0
CLZ = 1
NELECT = 768.0

       N       E                     dE             d eps       ncg     rms          rms(c)
DAV:  11    -0.101272269159E+04    0.39789E-04   -0.17207E-03  8480   0.270E-01    0.697E-02
DAV:  12    -0.101272271933E+04   -0.27745E-04   -0.73745E-04  6600   0.186E-01
   1 F= -.10127227E+04 E0= -.10127227E+04  d E =-.260631E-23
the core state eigenenergies are
   1-  1s   -514.8711

       N       E                     dE             d eps       ncg     rms          rms(c)
DAV:  24    -0.114302197767E+04   -0.99523E-05   -0.37878E-03  9510   0.213E-01    0.100E-01
DAV:  25    -0.114302195158E+04    0.26094E-04   -0.32791E-04  4890   0.735E-02
   1 F= -.11430220E+04 E0= -.11430220E+04  d E =-.205774E-11
```

VASP's list of core levels for the supercell without the hole has it at -514.8711 eV. So the hole adds (-1143.022) − (-1012.723) + (-514.871) + 0.250 = -644.920 eV to the level's depth.

A hole in O13's 1s shell, on a 3×2×2 mesh. The settings with the hole are below, and then the last cycles without it and with it.

```
ENCUT = 450
LREAL = Auto
NBANDS = 399
ISMEAR = 0
SIGMA = 0.03
METAGGA = R2SCAN
ICORELEVEL = 2
CLNT = 1
CLN = 1
CLL = 0
CLZ = 1
NELECT = 768.0

       N       E                     dE             d eps       ncg     rms          rms(c)
DAV:  16    -0.101271416071E+04   -0.89909E-04   -0.10557E-03  7550   0.158E-01    0.672E-02
DAV:  17    -0.101271412354E+04    0.37169E-04   -0.31327E-04  4670   0.175E-01
   1 F= -.10127141E+04 E0= -.10127141E+04  d E =-.619666E-27
the core state eigenenergies are
   1-  1s   -515.2547

       N       E                     dE             d eps       ncg     rms          rms(c)
DAV:  14    -0.114266757407E+04    0.13656E-03   -0.35090E-03  6700   0.301E-01    0.132E-01
DAV:  15    -0.114266758911E+04   -0.15048E-04   -0.27613E-04  4220   0.212E-01
   1 F= -.11426676E+04 E0= -.11426676E+04  d E =-.469936E-12
```

VASP's list of core levels for the supercell without the hole has it at -515.2547 eV. So the hole adds (-1142.668) − (-1012.714) + (-515.255) + 0.250 = -644.958 eV to the level's depth.

A hole in O16's 1s shell, on a 3×2×2 mesh. The settings with the hole are below, and then the last cycles without it and with it.

```
ENCUT = 450
LREAL = Auto
NBANDS = 399
ISMEAR = 0
SIGMA = 0.03
METAGGA = R2SCAN
ICORELEVEL = 2
CLNT = 1
CLN = 1
CLL = 0
CLZ = 1
NELECT = 768.0

       N       E                     dE             d eps       ncg     rms          rms(c)
DAV:  12    -0.101269291546E+04   -0.29550E-04   -0.13458E-03  7460   0.306E-01    0.681E-02
DAV:  13    -0.101269290422E+04    0.11248E-04   -0.30255E-04  4760   0.123E-01
   1 F= -.10126929E+04 E0= -.10126929E+04  d E =-.592824E-23
the core state eigenenergies are
   1-  1s   -515.1885

       N       E                     dE             d eps       ncg     rms          rms(c)
DAV:  14    -0.114343329417E+04   -0.12964E-03   -0.90190E-04  7540   0.157E-01    0.618E-02
DAV:  15    -0.114343329233E+04    0.18438E-05   -0.22911E-04  4180   0.856E-02
   1 F= -.11434333E+04 E0= -.11434333E+04  d E =-.110155E-29
```

VASP's list of core levels for the supercell without the hole has it at -515.1885 eV. So the hole adds (-1143.433) − (-1012.693) + (-515.188) + 0.250 = -645.678 eV to the level's depth.

A hole in P1's 2p shell, on a 3×2×2 mesh. The settings with the hole are below, and then the last cycles without it and with it.

```
ENCUT = 450
LREAL = Auto
NBANDS = 399
ISMEAR = 0
SIGMA = 0.03
METAGGA = R2SCAN
ICORELEVEL = 2
CLNT = 2
CLN = 2
CLL = 1
CLZ = 1
NELECT = 768.0

       N       E                     dE             d eps       ncg     rms          rms(c)
DAV:  11    -0.101247709195E+04    0.19965E-04   -0.23343E-03  7632   0.461E-01    0.673E-02
DAV:  12    -0.101247707008E+04    0.21868E-04   -0.62483E-04  5328   0.274E-01
   1 F= -.10124771E+04 E0= -.10124771E+04  d E =-.749383E-29
the core state eigenenergies are
  49-  1s  -2105.9536  2s   -174.7983  2p   -125.0561

       N       E                     dE             d eps       ncg     rms          rms(c)
DAV:  12    -0.104985546863E+04    0.82843E-04   -0.36689E-03 10144   0.300E-01    0.146E-01
DAV:  13    -0.104985547564E+04   -0.70138E-05   -0.88239E-04  7552   0.203E-01
   1 F= -.10498555E+04 E0= -.10498555E+04  d E =-.105117E-16
```

VASP's list of core levels for the supercell without the hole has it at -125.0561 eV. So the hole adds (-1049.855) − (-1012.477) + (-125.056) + 0.250 = -162.184 eV to the level's depth.

A hole in V1's 2p shell, on a 3×2×2 mesh. The settings with the hole are below, and then the last cycles without it and with it.

```
ENCUT = 450
LREAL = Auto
NBANDS = 400
ISMEAR = 0
SIGMA = 0.03
NELECT = 770.0
METAGGA = R2SCAN
ICORELEVEL = 2
CLNT = 3
CLN = 2
CLL = 1
CLZ = 1

       N       E                     dE             d eps       ncg     rms          rms(c)
DAV:  12    -0.101490482637E+04   -0.23121E-04   -0.20929E-03  9272   0.384E-01    0.775E-02
DAV:  13    -0.101490481450E+04    0.11874E-04   -0.95814E-04  6936   0.261E-01
   1 F= -.10149048E+04 E0= -.10149048E+04  d E =-.279667E-39
the core state eigenenergies are
  51-  1s  -5402.4712  2s   -608.5799  2p   -509.7412

       N       E                     dE             d eps       ncg     rms          rms(c)
DAV:  17    -0.130646010943E+04   -0.45173E-04   -0.18586E-03  7576   0.199E-01    0.739E-02
DAV:  18    -0.130646008992E+04    0.19506E-04   -0.40154E-04  4800   0.973E-02
   1 F= -.13064601E+04 E0= -.13064601E+04  d E =-.226285E-05
```

VASP's list of core levels for the supercell without the hole has it at -509.7412 eV. So the hole adds (-1306.460) − (-1014.905) + (-509.741) + 0.250 = -801.046 eV to the level's depth.

A hole in Cu1's 2p shell, on a 3×2×2 mesh. The settings with the hole are below, and then the last cycles without it and with it.

```
ENCUT = 450
LREAL = Auto
NBANDS = 399
ISMEAR = 0
SIGMA = 0.03
METAGGA = R2SCAN
ICORELEVEL = 2
CLNT = 4
CLN = 2
CLL = 1
CLZ = 1
NELECT = 768.0

       N       E                     dE             d eps       ncg     rms          rms(c)
DAV:  14    -0.101273939275E+04    0.10649E-03   -0.54486E-04  5512   0.192E-01    0.680E-02
DAV:  15    -0.101273939346E+04   -0.71648E-06   -0.82079E-04  5656   0.116E-01
   1 F= -.10127394E+04 E0= -.10127394E+04  d E =-.734952E-25
the core state eigenenergies are
  53-  1s  -8903.5534  2s  -1073.9066  2p   -929.5580  3s   -114.1842  3p    -70.8225

       N       E                     dE             d eps       ncg     rms          rms(c)
DAV:  15    -0.128533580696E+04    0.52485E-04   -0.37436E-03  8840   0.218E-01    0.202E-01
DAV:  16    -0.128533583150E+04   -0.24549E-04   -0.70672E-04  6864   0.938E-02
   1 F= -.12853358E+04 E0= -.12853358E+04  d E =-.189906E-13
```

VASP's list of core levels for the supercell without the hole has it at -929.5580 eV. So the hole adds (-1285.336) − (-1012.739) + (-929.558) + 0.250 = -1201.904 eV to the level's depth.

A hole in Cu6's 2p shell, on a 3×2×2 mesh. The settings with the hole are below, and then the last cycles without it and with it.

```
ENCUT = 450
LREAL = Auto
NBANDS = 399
ISMEAR = 0
SIGMA = 0.03
METAGGA = R2SCAN
ICORELEVEL = 2
CLNT = 4
CLN = 2
CLL = 1
CLZ = 1
NELECT = 768.0

       N       E                     dE             d eps       ncg     rms          rms(c)
DAV:  12    -0.101273187653E+04    0.36110E-04   -0.39971E-03 10280   0.404E-01    0.968E-02
DAV:  13    -0.101273183023E+04    0.46297E-04   -0.76162E-04  6592   0.221E-01
   1 F= -.10127318E+04 E0= -.10127318E+04  d E =-.253157E-28
the core state eigenenergies are
  53-  1s  -8903.4099  2s  -1073.7340  2p   -929.3865  3s   -114.0850  3p    -70.7301

       N       E                     dE             d eps       ncg     rms          rms(c)
DAV:  15    -0.128537911900E+04   -0.50545E-04   -0.12967E-03  8776   0.126E-01    0.128E-01
DAV:  16    -0.128537912768E+04   -0.86815E-05   -0.10733E-04  3632   0.727E-02
   1 F= -.12853791E+04 E0= -.12853791E+04  d E =-.442082E-25
```

VASP's list of core levels for the supercell without the hole has it at -929.3865 eV. So the hole adds (-1285.379) − (-1012.732) + (-929.386) + 0.250 = -1201.783 eV to the level's depth.

A hole in Cu8's 2p shell, on a 3×2×2 mesh. The settings with the hole are below, and then the last cycles without it and with it.

```
ENCUT = 450
LREAL = Auto
NBANDS = 399
ISMEAR = 0
SIGMA = 0.03
METAGGA = R2SCAN
ICORELEVEL = 2
CLNT = 4
CLN = 2
CLL = 1
CLZ = 1
NELECT = 768.0

       N       E                     dE             d eps       ncg     rms          rms(c)
DAV:  13    -0.101273746701E+04    0.59482E-05   -0.13408E-03  8088   0.290E-01    0.655E-02
DAV:  14    -0.101273742307E+04    0.43948E-04   -0.28864E-04  4536   0.151E-01
   1 F= -.10127374E+04 E0= -.10127374E+04  d E =-.488617E-29
the core state eigenenergies are
  53-  1s  -8903.5270  2s  -1073.8828  2p   -929.5339  3s   -114.1684  3p    -70.8084

       N       E                     dE             d eps       ncg     rms          rms(c)
DAV:  15    -0.128528177046E+04   -0.55865E-07   -0.16237E-03  8176   0.134E-01    0.949E-02
DAV:  16    -0.128528173683E+04    0.33635E-04   -0.23460E-04  4088   0.113E-01
   1 F= -.12852817E+04 E0= -.12852817E+04  d E =-.204580E-21
```

VASP's list of core levels for the supercell without the hole has it at -929.5339 eV. So the hole adds (-1285.282) − (-1012.737) + (-929.534) + 0.250 = -1201.828 eV to the level's depth.

A hole in Cu9's 2p shell, on a 3×2×2 mesh. The settings with the hole are below, and then the last cycles without it and with it.

```
ENCUT = 450
LREAL = Auto
NBANDS = 399
ISMEAR = 0
SIGMA = 0.03
METAGGA = R2SCAN
ICORELEVEL = 2
CLNT = 4
CLN = 2
CLL = 1
CLZ = 1
NELECT = 768.0

       N       E                     dE             d eps       ncg     rms          rms(c)
DAV:  12    -0.101274108116E+04    0.12775E-04   -0.41097E-03 11040   0.394E-01    0.883E-02
DAV:  13    -0.101274106355E+04    0.17611E-04   -0.88574E-04  6616   0.262E-01
   1 F= -.10127411E+04 E0= -.10127411E+04  d E =-.316664E-23
the core state eigenenergies are
  53-  1s  -8903.8049  2s  -1074.1684  2p   -929.8197  3s   -114.4003  3p    -71.0332

       N       E                     dE             d eps       ncg     rms          rms(c)
DAV:  14    -0.128525359580E+04    0.43778E-04   -0.14539E-03  8712   0.179E-01    0.119E-01
DAV:  15    -0.128525355599E+04    0.39811E-04   -0.91439E-04  7432   0.160E-01
   1 F= -.12852536E+04 E0= -.12852536E+04  d E =-.243819E-13
```

VASP's list of core levels for the supercell without the hole has it at -929.8197 eV. So the hole adds (-1285.254) − (-1012.741) + (-929.820) + 0.250 = -1202.082 eV to the level's depth.

A hole in Cu12's 2p shell, on a 3×2×2 mesh. The settings with the hole are below, and then the last cycles without it and with it.

```
ENCUT = 450
LREAL = Auto
NBANDS = 399
ISMEAR = 0
SIGMA = 0.03
METAGGA = R2SCAN
ICORELEVEL = 2
CLNT = 4
CLN = 2
CLL = 1
CLZ = 1
NELECT = 768.0

       N       E                     dE             d eps       ncg     rms          rms(c)
DAV:  13    -0.101273418774E+04    0.16295E-04   -0.12893E-03  7656   0.299E-01    0.612E-02
DAV:  14    -0.101273415546E+04    0.32285E-04   -0.33083E-04  4752   0.152E-01
   1 F= -.10127342E+04 E0= -.10127342E+04  d E =-.432683E-27
the core state eigenenergies are
  53-  1s  -8903.3378  2s  -1073.6691  2p   -929.3211  3s   -114.0181  3p    -70.6643

       N       E                     dE             d eps       ncg     rms          rms(c)
DAV:  15    -0.128534245542E+04   -0.76914E-04   -0.15663E-03  9400   0.117E-01    0.122E-01
DAV:  16    -0.128534244869E+04    0.67258E-05   -0.84017E-05  3776   0.900E-02
   1 F= -.12853424E+04 E0= -.12853424E+04  d E =-.130235E-22
```

VASP's list of core levels for the supercell without the hole has it at -929.3211 eV. So the hole adds (-1285.342) − (-1012.734) + (-929.321) + 0.250 = -1201.679 eV to the level's depth.

A hole in Cu13's 2p shell, on a 3×2×2 mesh. The settings with the hole are below, and then the last cycles without it and with it.

```
ENCUT = 450
LREAL = Auto
NBANDS = 399
ISMEAR = 0
SIGMA = 0.03
METAGGA = R2SCAN
ICORELEVEL = 2
CLNT = 4
CLN = 2
CLL = 1
CLZ = 1
NELECT = 768.0

       N       E                     dE             d eps       ncg     rms          rms(c)
DAV:  13    -0.101274275041E+04   -0.47132E-04   -0.14311E-03  8488   0.239E-01    0.752E-02
DAV:  14    -0.101274270081E+04    0.49603E-04   -0.32210E-04  4480   0.137E-01
   1 F= -.10127427E+04 E0= -.10127427E+04  d E =-.207859E-26
the core state eigenenergies are
  53-  1s  -8903.9367  2s  -1074.3030  2p   -929.9542  3s   -114.5211  3p    -71.1520

       N       E                     dE             d eps       ncg     rms          rms(c)
DAV:  15    -0.128518529415E+04   -0.10024E-04   -0.13749E-03  8496   0.122E-01    0.130E-01
DAV:  16    -0.128518527123E+04    0.22917E-04   -0.11194E-04  3848   0.717E-02
   1 F= -.12851853E+04 E0= -.12851853E+04  d E =-.368727E-11
```

VASP's list of core levels for the supercell without the hole has it at -929.9542 eV. So the hole adds (-1285.185) − (-1012.743) + (-929.954) + 0.250 = -1202.146 eV to the level's depth.

A hole in Cu15's 2p shell, on a 3×2×2 mesh. The settings with the hole are below, and then the last cycles without it and with it.

```
ENCUT = 450
LREAL = Auto
NBANDS = 399
ISMEAR = 0
SIGMA = 0.03
METAGGA = R2SCAN
ICORELEVEL = 2
CLNT = 4
CLN = 2
CLL = 1
CLZ = 1
NELECT = 768.0

       N       E                     dE             d eps       ncg     rms          rms(c)
DAV:  13    -0.101273924889E+04   -0.16917E-04   -0.19104E-03  9488   0.234E-01    0.948E-02
DAV:  14    -0.101273915310E+04    0.95787E-04   -0.55595E-04  5600   0.183E-01
   1 F= -.10127392E+04 E0= -.10127392E+04  d E =-.101661E-27
the core state eigenenergies are
  53-  1s  -8903.8349  2s  -1074.1890  2p   -929.8407  3s   -114.4399  3p    -71.0743

       N       E                     dE             d eps       ncg     rms          rms(c)
DAV:  15    -0.128518555145E+04    0.37009E-04   -0.21110E-03  9032   0.173E-01    0.106E-01
DAV:  16    -0.128518548290E+04    0.68555E-04   -0.20635E-04  4296   0.161E-01
   1 F= -.12851855E+04 E0= -.12851855E+04  d E =-.281368E-16
```

VASP's list of core levels for the supercell without the hole has it at -929.8407 eV. So the hole adds (-1285.185) − (-1012.739) + (-929.841) + 0.250 = -1202.037 eV to the level's depth.

A hole in Cu18's 2p shell, on a 3×2×2 mesh. The settings with the hole are below, and then the last cycles without it and with it.

```
ENCUT = 450
LREAL = Auto
NBANDS = 399
ISMEAR = 0
SIGMA = 0.03
METAGGA = R2SCAN
ICORELEVEL = 2
CLNT = 4
CLN = 2
CLL = 1
CLZ = 1
NELECT = 768.0

       N       E                     dE             d eps       ncg     rms          rms(c)
DAV:  11    -0.101272680126E+04    0.32303E-04   -0.16469E-03  7560   0.367E-01    0.636E-02
DAV:  12    -0.101272679733E+04    0.39315E-05   -0.55854E-04  5496   0.221E-01
   1 F= -.10127268E+04 E0= -.10127268E+04  d E =-.174964E-29
the core state eigenenergies are
  53-  1s  -8903.2287  2s  -1073.5344  2p   -929.1874  3s   -113.9394  3p    -70.5878

       N       E                     dE             d eps       ncg     rms          rms(c)
DAV:  14    -0.128559252237E+04   -0.12184E-03   -0.13953E-03  8024   0.152E-01    0.107E-01
DAV:  15    -0.128559249462E+04    0.27752E-04   -0.48112E-04  5560   0.136E-01
   1 F= -.12855925E+04 E0= -.12855925E+04  d E =-.522577E-12
```

VASP's list of core levels for the supercell without the hole has it at -929.1874 eV. So the hole adds (-1285.592) − (-1012.727) + (-929.187) + 0.250 = -1201.803 eV to the level's depth.

A hole in As1's 3d shell, on a 3×2×2 mesh. The settings with the hole are below, and then the last cycles without it and with it.

```
ENCUT = 450
LREAL = Auto
NBANDS = 399
ISMEAR = 0
SIGMA = 0.03
METAGGA = R2SCAN
ICORELEVEL = 2
CLNT = 5
CLN = 3
CLL = 2
CLZ = 1
NELECT = 768.0

       N       E                     dE             d eps       ncg     rms          rms(c)
DAV:  11    -0.101273093401E+04   -0.14200E-04   -0.16483E-03  8472   0.340E-01    0.648E-02
DAV:  12    -0.101273092805E+04    0.59635E-05   -0.66493E-04  5368   0.281E-01
   1 F= -.10127309E+04 E0= -.10127309E+04  d E =-.920536E-26
the core state eigenenergies are
  89-  1s -11782.2332  2s  -1502.6871  2p  -1320.9905  3s   -193.0604  3p   -135.6571
       3d    -40.6236

       N       E                     dE             d eps       ncg     rms          rms(c)
DAV:  13    -0.104255587119E+04   -0.18243E-03   -0.31076E-03  7544   0.293E-01    0.908E-02
DAV:  14    -0.104255586659E+04    0.46001E-05   -0.62111E-04  6688   0.154E-01
   1 F= -.10425559E+04 E0= -.10425559E+04  d E =-.332262E-09
```

VASP's list of core levels for the supercell without the hole has it at -40.6236 eV. So the hole adds (-1042.556) − (-1012.731) + (-40.624) + 0.250 = -70.198 eV to the level's depth.

A hole in As3's 3d shell, on a 3×2×2 mesh. The settings with the hole are below, and then the last cycles without it and with it.

```
ENCUT = 450
LREAL = Auto
NBANDS = 399
ISMEAR = 0
SIGMA = 0.03
METAGGA = R2SCAN
ICORELEVEL = 2
CLNT = 5
CLN = 3
CLL = 2
CLZ = 1
NELECT = 768.0

       N       E                     dE             d eps       ncg     rms          rms(c)
DAV:  11    -0.101273039465E+04   -0.13567E-04   -0.19527E-03  8680   0.366E-01    0.687E-02
DAV:  12    -0.101273038007E+04    0.14576E-04   -0.55105E-04  5352   0.266E-01
   1 F= -.10127304E+04 E0= -.10127304E+04  d E =-.441200E-28
the core state eigenenergies are
  89-  1s -11782.0630  2s  -1502.5179  2p  -1320.8212  3s   -192.8912  3p   -135.4880
       3d    -40.4548

       N       E                     dE             d eps       ncg     rms          rms(c)
DAV:  13    -0.104273981405E+04   -0.49201E-04   -0.13942E-03  5904   0.204E-01    0.929E-02
DAV:  14    -0.104273980213E+04    0.11914E-04   -0.38835E-04  5048   0.143E-01
   1 F= -.10427398E+04 E0= -.10427398E+04  d E =-.951614E-11
```

VASP's list of core levels for the supercell without the hole has it at -40.4548 eV. So the hole adds (-1042.740) − (-1012.730) + (-40.455) + 0.250 = -70.214 eV to the level's depth.

The hole in Ta1 gave nothing, since the electrons didn't settle.

| Site | Depth (eV) | Hole taken from | What it adds (eV) | Sum (eV) |
| --- | --- | --- | --- | --- |
| O1 | 520.014 | O1 | -645.728 | -125.714 |
| O2 | 520.229 | O2 | -645.517 | -125.287 |
| O3 | 520.157 | O3 | -646.035 | -125.878 |
| O4 | 520.436 | O2 | -645.517 | -125.081 |
| O5 | 520.410 | O2 | -645.517 | -125.107 |
| O6 | 520.675 | O7 | -645.467 | -124.792 |
| O7 | 520.770 | O7 | -645.467 | -124.697 |
| O8 | 520.686 | O7 | -645.467 | -124.781 |
| O9 | 520.341 | O9 | -645.579 | -125.238 |
| O10 | 520.105 | O16 | -645.678 | -125.574 |
| O11 | 520.761 | O7 | -645.467 | -124.706 |
| O12 | 519.980 | O12 | -644.920 | -124.940 |
| O13 | 520.360 | O13 | -644.958 | -124.598 |
| O14 | 520.264 | O16 | -645.678 | -125.415 |
| O15 | 520.195 | O13 | -644.958 | -124.763 |
| O16 | 520.291 | O16 | -645.678 | -125.388 |
| O17 | 520.265 | O9 | -645.579 | -125.314 |
| O18 | 520.317 | O9 | -645.579 | -125.262 |
| O19 | 519.995 | O12 | -644.920 | -124.925 |
| O20 | 520.223 | O3 | -646.035 | -125.812 |
| O21 | 520.243 | O3 | -646.035 | -125.792 |
| O22 | 520.594 | O7 | -645.467 | -124.873 |
| O23 | 520.266 | O3 | -646.035 | -125.769 |
| O24 | 520.455 | O9 | -645.579 | -125.124 |
| P1 | 130.240 | P1 | -162.184 | -31.944 |
| V1 | 515.036 | V1 | -801.046 | -286.010 |
| Cu1 | 934.755 | Cu1 | -1201.904 | -267.149 |
| Cu2 | 935.035 | Cu13 | -1202.146 | -267.111 |
| Cu3 | 934.686 | Cu1 | -1201.904 | -267.218 |
| Cu4 | 935.040 | Cu13 | -1202.146 | -267.107 |
| Cu5 | 934.434 | Cu18 | -1201.803 | -267.369 |
| Cu6 | 934.591 | Cu6 | -1201.783 | -267.193 |
| Cu7 | 934.998 | Cu13 | -1202.146 | -267.149 |
| Cu8 | 934.734 | Cu8 | -1201.828 | -267.094 |
| Cu9 | 935.015 | Cu9 | -1202.082 | -267.067 |
| Cu10 | 935.142 | Cu13 | -1202.146 | -267.004 |
| Cu11 | 934.610 | Cu6 | -1201.783 | -267.173 |
| Cu12 | 934.521 | Cu12 | -1201.679 | -267.158 |
| Cu13 | 935.151 | Cu13 | -1202.146 | -266.996 |
| Cu14 | 935.032 | Cu9 | -1202.082 | -267.050 |
| Cu15 | 935.045 | Cu15 | -1202.037 | -266.992 |
| Cu16 | 934.786 | Cu9 | -1202.082 | -267.296 |
| Cu17 | 934.528 | Cu12 | -1201.679 | -267.151 |
| Cu18 | 934.387 | Cu18 | -1201.803 | -267.416 |
| As1 | 45.837 | As1 | -70.198 | -24.361 |
| As2 | 45.758 | As1 | -70.198 | -24.440 |
| As3 | 45.667 | As3 | -70.214 | -24.547 |

### Cu2O, a competing phase

Within 0.02 Å its space group is Pn-3m, and its cell of 6 atoms has these vectors in Å, which fix x, y and z: a₁ = (4.2335, 0.0000, 0.0000); a₂ = (0.0000, 4.2335, 0.0000); a₃ = (0.0000, 0.0000, 4.2335). Each atom's number in VASP's tables for this cell (a supercell has its own), its site and its fractional coordinates are:

```
  1 O1    0.00000 0.00000 0.00000
  2 O1    0.50000 0.50000 0.50000
  3 Cu1   0.75000 0.75000 0.25000
  4 Cu1   0.25000 0.75000 0.75000
  5 Cu1   0.75000 0.25000 0.75000
  6 Cu1   0.25000 0.25000 0.25000
```

| Site | Atoms in the cell | Neighbours (within 1.2 times either atom's nearest, as they are or scaled by covalent radii, with no atom but hydrogen between; a cation among anions lists only those) |
| --- | --- | --- |
| O1 | 2 | 4 Cu at 1.83 Å |
| Cu1 | 4 | 2 O at 1.83 Å |

The ground state in r²SCAN, on a 6×6×6 mesh, where the highest filled level is at 3.7351 and the lowest empty one at 4.5436 eV. Its core levels, by atom, are:

```
       N       E                     dE             d eps       ncg     rms          rms(c)
DAV:  10    -0.584196762761E+02    0.99929E-06   -0.20944E-07  1184   0.406E-03
   1 F= -.58419676E+02 E0= -.58419676E+02  d E =-.176961E-31

the core state eigenenergies are
   1-  1s   -516.6768
   2-  1s   -516.6768
   3-  1s  -8905.7702  2s  -1076.1798  2p   -931.8305  3s   -116.2373  3p    -72.8571
   4-  1s  -8905.7702  2s  -1076.1798  2p   -931.8305  3s   -116.2373  3p    -72.8571
   5-  1s  -8905.7702  2s  -1076.1798  2p   -931.8305  3s   -116.2373  3p    -72.8571
   6-  1s  -8905.7702  2s  -1076.1798  2p   -931.8305  3s   -116.2373  3p    -72.8571
```

The ground state in LAK, on a 6×6×6 mesh, where the highest filled level is at 4.1448 and the lowest empty one at 5.1297 eV. Its core levels, by atom, are:

```
       N       E                     dE             d eps       ncg     rms          rms(c)
DAV:  11     0.323221254445E+02    0.11215E-05   -0.67992E-08  1184   0.280E-03
   1 F= 0.32322125E+02 E0= 0.32322125E+02  d E =-.737540E-28

the core state eigenenergies are
   1-  1s   -516.8631
   2-  1s   -516.8631
   3-  1s  -8916.6125  2s  -1081.0088  2p   -937.3730  3s   -118.4463  3p    -74.6945
   4-  1s  -8916.6125  2s  -1081.0088  2p   -937.3730  3s   -118.4463  3p    -74.6945
   5-  1s  -8916.6125  2s  -1081.0088  2p   -937.3730  3s   -118.4463  3p    -74.6945
   6-  1s  -8916.6125  2s  -1081.0088  2p   -937.3730  3s   -118.4463  3p    -74.6945
```

A level's depth is the highest filled level less its own energy:

| Site | Shell | Depth in r²SCAN (eV) | Depth in LAK (eV) |
| --- | --- | --- | --- |
| O1 | 1s | 520.412 | 521.008 |
| Cu1 | 2p | 935.566 | 941.518 |

Its holes are made in a supercell of 48 atoms, in which a hole's images lie at least 8.5 Å away. The electron leaves the cell, whose charge a uniform background cancels.

The charge's images are screened by the electrons' permittivity, which r²SCAN gives, for independent particles and at zero frequency, as:

```
  frequency dependent      REAL DIELECTRIC FUNCTION (independent particle, no local field effects) density-density
     E(ev)        X           Y           Z          XY          YZ          ZX
  --------------------------------------------------------------------------------------------------------------
    0.000000    8.352149    8.352149    8.352149   -0.000000   -0.000000   -0.000000
```

With it, Ewald's sum for a point charge in this supercell gives 0.293 eV, which the images have taken off the hole's energy and is added back.

A hole in O1's 1s shell, on a 3×3×3 mesh. The settings with the hole are below, and then the last cycles without it and with it.

```
ENCUT = 450
LREAL = Auto
NBANDS = 232
ISMEAR = 0
SIGMA = 0.03
METAGGA = R2SCAN
ICORELEVEL = 2
CLNT = 1
CLN = 1
CLL = 0
CLZ = 1
NELECT = 448.0

       N       E                     dE             d eps       ncg     rms          rms(c)
DAV:  11    -0.465574831507E+03    0.38940E-04   -0.90178E-04  6424   0.245E-01    0.310E-02
DAV:  12    -0.465574832184E+03   -0.67698E-06   -0.29403E-04  4592   0.160E-01
   1 F= -.46557483E+03 E0= -.46557483E+03  d E =-.188016E-19
the core state eigenenergies are
   1-  1s   -515.7066

       N       E                     dE             d eps       ncg     rms          rms(c)
DAV:  16    -0.595927717161E+03   -0.17977E-04   -0.60012E-04  5776   0.222E-01    0.333E-02
DAV:  17    -0.595927732154E+03   -0.14992E-04   -0.15118E-04  2904   0.161E-01
   1 F= -.59592773E+03 E0= -.59592773E+03  d E =-.446945E-13
```

VASP's list of core levels for the supercell without the hole has it at -515.7066 eV. So the hole adds (-595.928) − (-465.575) + (-515.707) + 0.293 = -645.767 eV to the level's depth.

A hole in Cu1's 2p shell, on a 3×3×3 mesh. The settings with the hole are below, and then the last cycles without it and with it.

```
ENCUT = 450
LREAL = Auto
NBANDS = 232
ISMEAR = 0
SIGMA = 0.03
METAGGA = R2SCAN
ICORELEVEL = 2
CLNT = 2
CLN = 2
CLL = 1
CLZ = 1
NELECT = 448.0

       N       E                     dE             d eps       ncg     rms          rms(c)
DAV:  10    -0.465651860467E+03   -0.87941E-04   -0.10706E-03  9680   0.316E-01    0.431E-02
DAV:  11    -0.465651883266E+03   -0.22798E-04   -0.27366E-04  5784   0.169E-01
   1 F= -.46565188E+03 E0= -.46565188E+03  d E =-.146870E-18
the core state eigenenergies are
  17-  1s  -8904.7318  2s  -1075.1422  2p   -930.7927  3s   -115.2017  3p    -71.8215

       N       E                     dE             d eps       ncg     rms          rms(c)
DAV:  14    -0.737324011611E+03   -0.22212E-03   -0.11964E-03  8352   0.150E-01    0.197E-01
DAV:  15    -0.737323992003E+03    0.19608E-04   -0.16900E-04  4200   0.127E-01
   1 F= -.73732399E+03 E0= -.73732399E+03  d E =-.700657E-23
```

VASP's list of core levels for the supercell without the hole has it at -930.7927 eV. So the hole adds (-737.324) − (-465.652) + (-930.793) + 0.293 = -1202.172 eV to the level's depth.

| Site | Depth (eV) | Hole taken from | What it adds (eV) | Sum (eV) |
| --- | --- | --- | --- | --- |
| O1 | 520.412 | O1 | -645.767 | -125.355 |
| Cu1 | 935.566 | Cu1 | -1202.172 | -266.606 |

### Cu3As2O8, a competing phase

Within 0.02 Å its space group is P21/c, and its cell of 26 atoms has these vectors in Å, which fix x, y and z: a₁ = (-1.8717, 0.0000, 4.7139); a₂ = (5.3745, 0.0000, 0.0111); a₃ = (0.0000, 11.5431, 0.0000). Each atom's number in VASP's tables for this cell (a supercell has its own), its site and its fractional coordinates are:

(This output is printed above, under “Field gradients at the nuclei of TaVCu18As3PO24, polymorph S51”.)

(This table is printed above, under “Field gradients at the nuclei of TaVCu18As3PO24, polymorph S51”.)

The ground state in r²SCAN, on a 5×5×2 mesh, where the highest filled level is at 3.3791 and the lowest empty one at 4.1841 eV. Its core levels, by atom, are:

```
       N       E                     dE             d eps       ncg     rms          rms(c)
DAV:  19    -0.248208115871E+03   -0.13830E-05   -0.10355E-05  8768   0.266E-02
   1 F= -.24820812E+03 E0= -.24820812E+03  d E =-.709726E-18  mag=     6.0000

the core state eigenenergies are
   1-  1s   -515.3215
   2-  1s   -515.2945
   3-  1s   -515.2945
   4-  1s   -515.1056
   5-  1s   -514.6609
   6-  1s   -515.3215
   7-  1s   -515.2945
   8-  1s   -515.1056
   9-  1s   -515.3215
  10-  1s   -514.6609
  11-  1s   -515.1056
  12-  1s   -515.1056
  13-  1s   -514.6609
  14-  1s   -515.2945
  15-  1s   -514.6609
  16-  1s   -515.3215
  17-  1s  -8906.3006  2s  -1076.6828  2p   -932.3331  3s   -116.6285  3p    -73.2169
  18-  1s  -8906.3006  2s  -1076.6828  2p   -932.3331  3s   -116.6285  3p    -73.2169
  19-  1s  -8906.4480  2s  -1076.8398  2p   -932.4905  3s   -116.7522  3p    -73.3409
  20-  1s  -8906.3006  2s  -1076.6828  2p   -932.3331  3s   -116.6285  3p    -73.2169
  21-  1s  -8906.4480  2s  -1076.8398  2p   -932.4905  3s   -116.7522  3p    -73.3409
  22-  1s  -8906.3006  2s  -1076.6828  2p   -932.3331  3s   -116.6285  3p    -73.2169
  23-  1s -11782.1900  2s  -1502.6351  2p  -1320.9392  3s   -193.0060  3p   -135.6021
       3d    -40.5658
  24-  1s -11782.1900  2s  -1502.6351  2p  -1320.9392  3s   -193.0060  3p   -135.6021
       3d    -40.5658
  25-  1s -11782.1900  2s  -1502.6351  2p  -1320.9392  3s   -193.0060  3p   -135.6021
       3d    -40.5658
  26-  1s -11782.1900  2s  -1502.6351  2p  -1320.9392  3s   -193.0060  3p   -135.6021
       3d    -40.5658
```

The ground state in LAK, on a 5×5×2 mesh, where the highest filled level is at 3.5286 and the lowest empty one at 4.7407 eV. Its core levels, by atom, are:

```
       N       E                     dE             d eps       ncg     rms          rms(c)
DAV:  21     0.132494625831E+02   -0.16541E-06   -0.54696E-06  8352   0.231E-02
   1 F= 0.13249463E+02 E0= 0.13249463E+02  d E =-.921273E-11  mag=     6.0000

the core state eigenenergies are
   1-  1s   -515.7137
   2-  1s   -515.6968
   3-  1s   -515.6968
   4-  1s   -515.5290
   5-  1s   -515.0704
   6-  1s   -515.7137
   7-  1s   -515.6968
   8-  1s   -515.5290
   9-  1s   -515.7137
  10-  1s   -515.0704
  11-  1s   -515.5290
  12-  1s   -515.5290
  13-  1s   -515.0704
  14-  1s   -515.6968
  15-  1s   -515.0704
  16-  1s   -515.7137
  17-  1s  -8917.5262  2s  -1081.9044  2p   -938.2632  3s   -119.0729  3p    -75.2820
  18-  1s  -8917.5262  2s  -1081.9044  2p   -938.2632  3s   -119.0729  3p    -75.2820
  19-  1s  -8917.7456  2s  -1082.1291  2p   -938.4900  3s   -119.2589  3p    -75.4659
  20-  1s  -8917.5262  2s  -1081.9044  2p   -938.2632  3s   -119.0729  3p    -75.2820
  21-  1s  -8917.7456  2s  -1082.1291  2p   -938.4900  3s   -119.2589  3p    -75.4659
  22-  1s  -8917.5262  2s  -1081.9044  2p   -938.2632  3s   -119.0729  3p    -75.2820
  23-  1s -11795.8337  2s  -1509.4983  2p  -1328.6008  3s   -196.2802  3p   -138.5524
       3d    -42.6640
  24-  1s -11795.8337  2s  -1509.4984  2p  -1328.6008  3s   -196.2802  3p   -138.5524
       3d    -42.6639
  25-  1s -11795.8337  2s  -1509.4983  2p  -1328.6008  3s   -196.2802  3p   -138.5524
       3d    -42.6640
  26-  1s -11795.8337  2s  -1509.4984  2p  -1328.6008  3s   -196.2802  3p   -138.5524
       3d    -42.6639
```

A level's depth is the highest filled level less its own energy:

| Site | Shell | Depth in r²SCAN (eV) | Depth in LAK (eV) |
| --- | --- | --- | --- |
| O1 | 1s | 518.701 | 519.242 |
| O2 | 1s | 518.674 | 519.225 |
| O3 | 1s | 518.485 | 519.058 |
| O4 | 1s | 518.040 | 518.599 |
| Cu1 | 2p | 935.712 | 941.792 |
| Cu2 | 2p | 935.870 | 942.019 |
| As1 | 3d | 43.945 | 46.193 |

Its holes are made in a supercell of 78 atoms, in which a hole's images lie at least 8.6 Å away. The electron leaves the cell, whose charge a uniform background cancels.

The charge's images are screened by the electrons' permittivity, which r²SCAN gives, for independent particles and at zero frequency, as:

```
  frequency dependent      REAL DIELECTRIC FUNCTION (independent particle, no local field effects) density-density
     E(ev)        X           Y           Z          XY          YZ          ZX
  --------------------------------------------------------------------------------------------------------------
    0.000000    5.056028    4.807698    5.043636    0.000000    0.000000    0.261396
```

With it, Ewald's sum for a point charge in this supercell gives 0.419 eV, which the images have taken off the hole's energy and is added back.

A hole in O2's 1s shell, on a 3×3×2 mesh, with a net moment of 18 μB before it. The net moment is held, since making a hole flips no spin. The settings with the hole are below, and then the last cycles without it and with it.

```
ENCUT = 450
LREAL = Auto
NBANDS = 294
ISMEAR = 0
SIGMA = 0.03
ISPIN = 2
METAGGA = R2SCAN
ICORELEVEL = 2
CLNT = 1
CLN = 1
CLL = 0
CLZ = 1
NELECT = 546.0
NUPDOWN = 18

       N       E                     dE             d eps       ncg     rms          rms(c)
DAV:  17    -0.741864671529E+03    0.20218E-03   -0.42059E-03 18444   0.238E-01    0.107E-01
DAV:  18    -0.741864740180E+03   -0.68651E-04   -0.64817E-04 12558   0.136E-01
   1 F= -.74186474E+03 E0= -.74186474E+03  d E =-.465229E-13  mag=    18.0000
the core state eigenenergies are
   1-  1s   -515.5111

       N       E                     dE             d eps       ncg     rms          rms(c)
DAV:  14    -0.871860477172E+03   -0.85235E-04   -0.14674E-03 16779   0.192E-01    0.894E-02
DAV:  15    -0.871860445523E+03    0.31649E-04   -0.40231E-04  9831   0.176E-01
   1 F= -.87186045E+03 E0= -.87186045E+03  d E =-.101779E-11  mag=    18.0000
```

VASP's list of core levels for the supercell without the hole has it at -515.5111 eV. So the hole adds (-871.860) − (-741.865) + (-515.511) + 0.419 = -645.088 eV to the level's depth.

A hole in O4's 1s shell, on a 3×3×2 mesh, with a net moment of 18 μB before it. The net moment is held, since making a hole flips no spin. The settings with the hole are below, and then the last cycles without it and with it.

```
ENCUT = 450
LREAL = Auto
NBANDS = 294
ISMEAR = 0
SIGMA = 0.03
ISPIN = 2
METAGGA = R2SCAN
ICORELEVEL = 2
CLNT = 1
CLN = 1
CLL = 0
CLZ = 1
NELECT = 546.0
NUPDOWN = 18

       N       E                     dE             d eps       ncg     rms          rms(c)
DAV:  17    -0.741878642840E+03    0.17699E-03   -0.39083E-03 18264   0.224E-01    0.107E-01
DAV:  18    -0.741878717317E+03   -0.74477E-04   -0.63128E-04 12720   0.132E-01
   1 F= -.74187872E+03 E0= -.74187872E+03  d E =-.412795E-13  mag=    18.0000
the core state eigenenergies are
   1-  1s   -514.8909

       N       E                     dE             d eps       ncg     rms          rms(c)
DAV:  14    -0.872524843309E+03    0.40137E-04   -0.11425E-03 12558   0.200E-01    0.711E-02
DAV:  15    -0.872524887116E+03   -0.43807E-04   -0.60220E-04 11892   0.166E-01
   1 F= -.87252489E+03 E0= -.87252489E+03  d E =-.141567E-11  mag=    18.0000
```

VASP's list of core levels for the supercell without the hole has it at -514.8909 eV. So the hole adds (-872.525) − (-741.879) + (-514.891) + 0.419 = -645.118 eV to the level's depth.

A hole in Cu1's 2p shell, on a 3×3×2 mesh, with a net moment of 18 μB before it. The atom's own moment goes from 0.72 to 0.00 μB. The net moment is held, since making a hole flips no spin. The hole pulls an empty level down to the valence top or below it, and the gap, which is negative if an empty level of one spin lies under a filled one of the other, goes from 0.78 to 0.75 eV. Electrons flow into that level, and the charge may spread. The settings with the hole are below, and then the last cycles without it and with it.

```
ENCUT = 450
LREAL = Auto
NBANDS = 294
ISMEAR = 0
SIGMA = 0.1
ISPIN = 2
METAGGA = R2SCAN
ICORELEVEL = 2
CLNT = 2
CLN = 2
CLL = 1
CLZ = 1
NELECT = 546.0
NUPDOWN = 18

       N       E                     dE             d eps       ncg     rms          rms(c)
DAV:  17    -0.741936632303E+03    0.95255E-05   -0.79080E-04 15352   0.184E-01    0.768E-02
DAV:  18    -0.741936646569E+03   -0.14266E-04   -0.65909E-05  6720   0.781E-02
   1 F= -.74193665E+03 E0= -.74193665E+03  d E =-.145090E-08  mag=    18.0001
the core state eigenenergies are
  49-  1s  -8906.4435  2s  -1076.8241  2p   -932.4749  3s   -116.7579  3p    -73.3457

       N       E                     dE             d eps       ncg     rms          rms(c)
DAV:  16    -0.101366519907E+04   -0.86396E-04   -0.12284E-03 16000   0.280E-01    0.211E-01
DAV:  17    -0.101366517817E+04    0.20896E-04   -0.26043E-04  8416   0.188E-01
   1 F= -.10136652E+04 E0= -.10136159E+04  d E =-.986558E-01  mag=    18.0000
```

VASP's list of core levels for the supercell without the hole has it at -932.4749 eV. So the hole adds (-1013.616) − (-741.937) + (-932.475) + 0.419 = -1203.735 eV to the level's depth.

A hole in Cu2's 2p shell, on a 3×3×2 mesh, with a net moment of 18 μB before it. The atom's own moment goes from 0.68 to 0.01 μB. The net moment is held, since making a hole flips no spin. The hole pulls an empty level down to the valence top or below it, and the gap, which is negative if an empty level of one spin lies under a filled one of the other, goes from 0.77 to 0.75 eV. Electrons flow into that level, and the charge may spread. The settings with the hole are below, and then the last cycles without it and with it.

```
ENCUT = 450
LREAL = Auto
NBANDS = 294
ISMEAR = 0
SIGMA = 0.1
ISPIN = 2
METAGGA = R2SCAN
ICORELEVEL = 2
CLNT = 2
CLN = 2
CLL = 1
CLZ = 1
NELECT = 546.0
NUPDOWN = 18

       N       E                     dE             d eps       ncg     rms          rms(c)
DAV:  16    -0.741942173736E+03   -0.70235E-03   -0.28171E-03 17336   0.230E-01    0.124E-01
DAV:  17    -0.741942174167E+03   -0.43155E-06   -0.62171E-04 13304   0.137E-01
   1 F= -.74194217E+03 E0= -.74194217E+03  d E =-.166471E-08  mag=    18.0001
the core state eigenenergies are
  49-  1s  -8906.5959  2s  -1076.9859  2p   -932.6370  3s   -116.8850  3p    -73.4733

       N       E                     dE             d eps       ncg     rms          rms(c)
DAV:  15    -0.101322156152E+04   -0.15586E-03   -0.25404E-03 16840   0.428E-01    0.184E-01
DAV:  16    -0.101322156943E+04   -0.79090E-05   -0.41343E-04  9810   0.187E-01
   1 F= -.10132216E+04 E0= -.10131709E+04  d E =-.101304E+00  mag=    18.0000
```

VASP's list of core levels for the supercell without the hole has it at -932.6370 eV. So the hole adds (-1013.171) − (-741.942) + (-932.637) + 0.419 = -1203.447 eV to the level's depth.

A hole in As1's 3d shell, on a 3×3×2 mesh, with a net moment of 18 μB before it. The net moment is held, since making a hole flips no spin. The settings with the hole are below, and then the last cycles without it and with it.

```
ENCUT = 450
LREAL = Auto
NBANDS = 294
ISMEAR = 0
SIGMA = 0.03
ISPIN = 2
METAGGA = R2SCAN
ICORELEVEL = 2
CLNT = 3
CLN = 3
CLL = 2
CLZ = 1
NELECT = 546.0
NUPDOWN = 18

       N       E                     dE             d eps       ncg     rms          rms(c)
DAV:  17    -0.741892953732E+03    0.18091E-03   -0.44443E-03 18888   0.236E-01    0.993E-02
DAV:  18    -0.741893007613E+03   -0.53881E-04   -0.65381E-04 12792   0.138E-01
   1 F= -.74189301E+03 E0= -.74189301E+03  d E =-.674415E-13  mag=    18.0000
the core state eigenenergies are
  67-  1s -11782.2922  2s  -1502.7401  2p  -1321.0437  3s   -193.1180  3p   -135.7144
       3d    -40.6792

       N       E                     dE             d eps       ncg     rms          rms(c)
DAV:  12    -0.771374184496E+03   -0.25717E-03   -0.45002E-03 16528   0.431E-01    0.123E-01
DAV:  13    -0.771374128493E+03    0.56004E-04   -0.77595E-04 10600   0.154E-01
   1 F= -.77137413E+03 E0= -.77137413E+03  d E =-.147131E-21  mag=    18.0000
```

VASP's list of core levels for the supercell without the hole has it at -40.6792 eV. So the hole adds (-771.374) − (-741.893) + (-40.679) + 0.419 = -69.742 eV to the level's depth.

| Site | Depth (eV) | Hole taken from | What it adds (eV) | Sum (eV) |
| --- | --- | --- | --- | --- |
| O1 | 518.701 | O2 | -645.088 | -126.387 |
| O2 | 518.674 | O2 | -645.088 | -126.414 |
| O3 | 518.485 | O2 | -645.088 | -126.603 |
| O4 | 518.040 | O4 | -645.118 | -127.078 |
| Cu1 | 935.712 | Cu1 | -1203.735 | -268.023 |
| Cu2 | 935.870 | Cu2 | -1203.447 | -267.577 |
| As1 | 43.945 | As1 | -69.742 | -25.797 |

### TaPO5, a competing phase

Within 0.02 Å its space group is P212121, and its cell of 28 atoms has these vectors in Å, which fix x, y and z: a₁ = (5.2659, 0.0000, 0.0000); a₂ = (0.0000, 6.6302, 0.0000); a₃ = (0.0000, 0.0000, 11.2305). Each atom's number in VASP's tables for this cell (a supercell has its own), its site and its fractional coordinates are:

(This output is printed above, under “Field gradients at the nuclei of TaVCu18As3PO24, polymorph S51”.)

(This table is printed above, under “Field gradients at the nuclei of TaVCu18As3PO24, polymorph S51”.)

The ground state in r²SCAN, on a 5×4×2 mesh, where the highest filled level is at 1.0902 and the lowest empty one at 5.1491 eV. Its core levels, by atom, are:

```
       N       E                     dE             d eps       ncg     rms          rms(c)
DAV:   8    -0.438984305343E+03    0.46322E-05   -0.44832E-05  5504   0.364E-02
   1 F= -.43898431E+03 E0= -.43898431E+03  d E =-.181582E-29

the core state eigenenergies are
   1-  1s   -515.4858
   2-  1s   -515.4858
   3-  1s   -515.4858
   4-  1s   -515.4858
   5-  1s   -515.6850
   6-  1s   -515.6850
   7-  1s   -515.7484
   8-  1s   -515.7484
   9-  1s   -515.6850
  10-  1s   -515.6850
  11-  1s   -515.7484
  12-  1s   -515.7484
  13-  1s   -515.9163
  14-  1s   -515.9163
  15-  1s   -515.9163
  16-  1s   -515.9163
  17-  1s   -515.8729
  18-  1s   -515.8729
  19-  1s   -515.8729
  20-  1s   -515.8729
  21-  1s  -2107.3759  2s   -176.1180  2p   -126.3828
  22-  1s  -2107.3759  2s   -176.1180  2p   -126.3828
  23-  1s  -2107.3759  2s   -176.1180  2p   -126.3828
  24-  1s  -2107.3759  2s   -176.1180  2p   -126.3828
  25-  1s -67527.1167  2s -11635.6432  2p -10204.2323  3s  -2678.2911  3p  -2251.1530
       3d  -1754.0281  4s   -551.6721  4p   -410.6934  4d   -229.7558  4f    -28.6942
  26-  1s -67527.1167  2s -11635.6432  2p -10204.2323  3s  -2678.2911  3p  -2251.1530
       3d  -1754.0281  4s   -551.6721  4p   -410.6934  4d   -229.7558  4f    -28.6942
  27-  1s -67527.1167  2s -11635.6432  2p -10204.2323  3s  -2678.2911  3p  -2251.1530
       3d  -1754.0281  4s   -551.6721  4p   -410.6934  4d   -229.7558  4f    -28.6942
  28-  1s -67527.1167  2s -11635.6432  2p -10204.2323  3s  -2678.2911  3p  -2251.1530
       3d  -1754.0281  4s   -551.6721  4p   -410.6934  4d   -229.7558  4f    -28.6942
```

The ground state in LAK, on a 5×4×2 mesh, where the highest filled level is at 1.1620 and the lowest empty one at 5.4492 eV. Its core levels, by atom, are:

```
       N       E                     dE             d eps       ncg     rms          rms(c)
DAV:  14    -0.100138382454E+02   -0.10555E-05   -0.17331E-07  2760   0.319E-03
   1 F= -.10013838E+02 E0= -.10013838E+02  d E =-.955594E-15

the core state eigenenergies are
   1-  1s   -516.0708
   2-  1s   -516.0708
   3-  1s   -516.0708
   4-  1s   -516.0708
   5-  1s   -516.3414
   6-  1s   -516.3414
   7-  1s   -516.4048
   8-  1s   -516.4048
   9-  1s   -516.3414
  10-  1s   -516.3414
  11-  1s   -516.4048
  12-  1s   -516.4048
  13-  1s   -516.5612
  14-  1s   -516.5612
  15-  1s   -516.5612
  16-  1s   -516.5612
  17-  1s   -516.5220
  18-  1s   -516.5220
  19-  1s   -516.5220
  20-  1s   -516.5220
  21-  1s  -2111.0153  2s   -178.5212  2p   -128.4781
  22-  1s  -2111.0153  2s   -178.5212  2p   -128.4781
  23-  1s  -2111.0154  2s   -178.5213  2p   -128.4782
  24-  1s  -2111.0154  2s   -178.5213  2p   -128.4782
  25-  1s -67559.5411  2s -11655.4152  2p -10225.8163  3s  -2686.8574  3p  -2260.1817
       3d  -1764.3339  4s   -555.7983  4p   -414.7922  4d   -233.8057  4f    -31.7462
  26-  1s -67559.5411  2s -11655.4152  2p -10225.8163  3s  -2686.8574  3p  -2260.1817
       3d  -1764.3339  4s   -555.7983  4p   -414.7922  4d   -233.8057  4f    -31.7462
  27-  1s -67559.5411  2s -11655.4152  2p -10225.8163  3s  -2686.8574  3p  -2260.1817
       3d  -1764.3339  4s   -555.7983  4p   -414.7922  4d   -233.8057  4f    -31.7462
  28-  1s -67559.5411  2s -11655.4152  2p -10225.8163  3s  -2686.8574  3p  -2260.1817
       3d  -1764.3339  4s   -555.7983  4p   -414.7922  4d   -233.8057  4f    -31.7462
```

A level's depth is the highest filled level less its own energy:

| Site | Shell | Depth in r²SCAN (eV) | Depth in LAK (eV) |
| --- | --- | --- | --- |
| O1 | 1s | 516.576 | 517.233 |
| O2 | 1s | 516.775 | 517.503 |
| O3 | 1s | 516.839 | 517.567 |
| O4 | 1s | 517.006 | 517.723 |
| O5 | 1s | 516.963 | 517.684 |
| P1 | 2p | 127.473 | 129.640 |
| Ta1 | 4f | 29.784 | 32.908 |

Its holes are made in a supercell of 56 atoms, in which a hole's images lie at least 8.5 Å away. The electron leaves the cell, whose charge a uniform background cancels.

The charge's images are screened by the electrons' permittivity, which r²SCAN gives, for independent particles and at zero frequency, as:

```
  frequency dependent      REAL DIELECTRIC FUNCTION (independent particle, no local field effects) density-density
     E(ev)        X           Y           Z
  ------------------------------------------------
    0.000000    3.690610    3.521622    3.413856
```

Only the diagonal is shown and used.

With it, Ewald's sum for a point charge in this supercell gives 0.605 eV, which the images have taken off the hole's energy and is added back.

A hole in O1's 1s shell, on a 2×2×2 mesh. The settings with the hole are below, and then the last cycles without it and with it.

```
ENCUT = 450
LREAL = Auto
NBANDS = 193
ISMEAR = 0
SIGMA = 0.03
METAGGA = R2SCAN
ICORELEVEL = 2
CLNT = 1
CLN = 1
CLL = 0
CLZ = 1
NELECT = 368.0

       N       E                     dE             d eps       ncg     rms          rms(c)
DAV:   8    -0.857969997766E+03    0.14677E-03   -0.18975E-03  3608   0.122E-01    0.171E-02
DAV:   9    -0.857970010604E+03   -0.12838E-04   -0.89939E-05  1967   0.369E-02
   1 F= -.85797001E+03 E0= -.85797001E+03  d E =-.661289E-33
the core state eigenenergies are
   1-  1s   -517.0309

       N       E                     dE             d eps       ncg     rms          rms(c)
DAV:  15    -0.986443282437E+03    0.72990E-04   -0.25881E-04  2792   0.599E-02    0.198E-02
DAV:  16    -0.986443303343E+03   -0.20905E-04   -0.10085E-04  1824   0.354E-02
   1 F= -.98644330E+03 E0= -.98644330E+03  d E =-.622943E-20
```

VASP's list of core levels for the supercell without the hole has it at -517.0309 eV. So the hole adds (-986.443) − (-857.970) + (-517.031) + 0.605 = -644.899 eV to the level's depth.

A hole in O3's 1s shell, on a 2×2×2 mesh. The settings with the hole are below, and then the last cycles without it and with it.

```
ENCUT = 450
LREAL = Auto
NBANDS = 193
ISMEAR = 0
SIGMA = 0.03
METAGGA = R2SCAN
ICORELEVEL = 2
CLNT = 1
CLN = 1
CLL = 0
CLZ = 1
NELECT = 368.0

       N       E                     dE             d eps       ncg     rms          rms(c)
DAV:   8    -0.857987074682E+03    0.18849E-04   -0.10924E-03  3224   0.838E-02    0.193E-02
DAV:   9    -0.857987040630E+03    0.34052E-04   -0.44402E-05  1760   0.285E-02
   1 F= -.85798704E+03 E0= -.85798704E+03  d E =-.482744E-12
the core state eigenenergies are
   1-  1s   -517.2847

       N       E                     dE             d eps       ncg     rms          rms(c)
DAV:  13    -0.985390187621E+03   -0.60300E-04   -0.12577E-03  3552   0.130E-01    0.116E-01
DAV:  14    -0.985390236143E+03   -0.48522E-04   -0.12935E-04  2120   0.333E-02
   1 F= -.98539024E+03 E0= -.98539024E+03  d E =-.136651E-33
```

VASP's list of core levels for the supercell without the hole has it at -517.2847 eV. So the hole adds (-985.390) − (-857.987) + (-517.285) + 0.605 = -644.083 eV to the level's depth.

A hole in O4's 1s shell, on a 2×2×2 mesh. The settings with the hole are below, and then the last cycles without it and with it.

```
ENCUT = 450
LREAL = Auto
NBANDS = 193
ISMEAR = 0
SIGMA = 0.03
METAGGA = R2SCAN
ICORELEVEL = 2
CLNT = 1
CLN = 1
CLL = 0
CLZ = 1
NELECT = 368.0

       N       E                     dE             d eps       ncg     rms          rms(c)
DAV:   8    -0.857984748450E+03    0.60689E-04   -0.14349E-03  3104   0.953E-02    0.194E-02
DAV:   9    -0.857984704441E+03    0.44008E-04   -0.61020E-05  1774   0.328E-02
   1 F= -.85798470E+03 E0= -.85798470E+03  d E =-.197147E-33
the core state eigenenergies are
   1-  1s   -517.4600

       N       E                     dE             d eps       ncg     rms          rms(c)
DAV:  13    -0.985269743331E+03    0.80367E-04   -0.13598E-03  3696   0.143E-01    0.796E-02
DAV:  14    -0.985269788721E+03   -0.45390E-04   -0.18076E-04  2224   0.486E-02
   1 F= -.98526979E+03 E0= -.98526979E+03  d E =-.699980E-28
```

VASP's list of core levels for the supercell without the hole has it at -517.4600 eV. So the hole adds (-985.270) − (-857.985) + (-517.460) + 0.605 = -644.140 eV to the level's depth.

A hole in P1's 2p shell, on a 2×2×2 mesh. The settings with the hole are below, and then the last cycles without it and with it.

```
ENCUT = 450
LREAL = Auto
NBANDS = 193
ISMEAR = 0
SIGMA = 0.03
METAGGA = R2SCAN
ICORELEVEL = 2
CLNT = 2
CLN = 2
CLL = 1
CLZ = 1
NELECT = 368.0

       N       E                     dE             d eps       ncg     rms          rms(c)
DAV:   8    -0.857728529965E+03    0.15481E-03   -0.21338E-03  3096   0.116E-01    0.160E-02
DAV:   9    -0.857728491259E+03    0.38706E-04   -0.89864E-05  1872   0.345E-02
   1 F= -.85772849E+03 E0= -.85772849E+03  d E =-.681481E-35
the core state eigenenergies are
  41-  1s  -2108.8387  2s   -177.5859  2p   -127.8504

       N       E                     dE             d eps       ncg     rms          rms(c)
DAV:  14    -0.892005672114E+03   -0.16648E-03   -0.41486E-04  2800   0.592E-02    0.281E-02
DAV:  15    -0.892005699757E+03   -0.27642E-04   -0.11493E-04  2056   0.385E-02
   1 F= -.89200570E+03 E0= -.89200570E+03  d E =-.133038E-14
```

VASP's list of core levels for the supercell without the hole has it at -127.8504 eV. So the hole adds (-892.006) − (-857.728) + (-127.850) + 0.605 = -161.523 eV to the level's depth.

A hole in Ta1's 4f shell, on a 2×2×2 mesh. The settings with the hole are below, and then the last cycles without it and with it.

```
ENCUT = 450
LREAL = Auto
NBANDS = 194
ISMEAR = 0
SIGMA = 0.03
NELECT = 370.0
METAGGA = R2SCAN
ICORELEVEL = 2
CLNT = 3
CLN = 4
CLL = 3
CLZ = 1

       N       E                     dE             d eps       ncg     rms          rms(c)
DAV:   7    -0.860606756623E+03    0.23689E-03   -0.17957E-03  3320   0.119E-01    0.110E-01
DAV:   8    -0.860606722351E+03    0.34272E-04   -0.18300E-04  2448   0.392E-02
   1 F= -.86060672E+03 E0= -.86060672E+03  d E =-.543944E-21
the core state eigenenergies are
  49-  1s -67528.4495  2s -11636.9715  2p -10205.5610  3s  -2679.6128  3p  -2252.4747
       3d  -1755.3506  4s   -552.9842  4p   -412.0045  4d   -231.0656  4f    -29.9989

       N       E                     dE             d eps       ncg     rms          rms(c)
DAV:  53    -0.105373815211E+04    0.15911E-03   -0.58364E-04  2544   0.589E-02    0.814E-01
DAV:  54    -0.105373815105E+04    0.10562E-05   -0.17360E-04  2240   0.312E-02
   1 F= -.10537382E+04 E0= -.10537382E+04  d E =-.206007E-20
```

VASP's list of core levels for the supercell without the hole has it at -29.9989 eV. So the hole adds (-1053.738) − (-860.607) + (-29.999) + 0.605 = -222.525 eV to the level's depth.

| Site | Depth (eV) | Hole taken from | What it adds (eV) | Sum (eV) |
| --- | --- | --- | --- | --- |
| O1 | 516.576 | O1 | -644.899 | -128.323 |
| O2 | 516.775 | O3 | -644.083 | -127.308 |
| O3 | 516.839 | O3 | -644.083 | -127.244 |
| O4 | 517.006 | O4 | -644.140 | -127.134 |
| O5 | 516.963 | O4 | -644.140 | -127.177 |
| P1 | 127.473 | P1 | -161.523 | -34.050 |
| Ta1 | 29.784 | Ta1 | -222.525 | -192.741 |

### V2AsO6, a competing phase

Within 0.02 Å its space group is P212121, and its cell of 36 atoms has these vectors in Å, which fix x, y and z: a₁ = (4.7347, 0.0000, 0.0000); a₂ = (0.0000, 8.7825, 0.0000); a₃ = (0.0000, 0.0000, 9.4012). Each atom's number in VASP's tables for this cell (a supercell has its own), its site and its fractional coordinates are:

(This output is printed above, under “Field gradients at the nuclei of TaVCu18As3PO24, polymorph S51”.)

(This table is printed above, under “Field gradients at the nuclei of TaVCu18As3PO24, polymorph S51”.)

The ground state in r²SCAN, on a 5×3×3 mesh, where the highest filled level is at 6.0685 and the lowest empty one at 6.1821 eV. Its core levels, by atom, are:

```
       N       E                     dE             d eps       ncg     rms          rms(c)
DAV:  22    -0.410287647588E+03   -0.27643E-05   -0.96418E-06  7368   0.370E-02
   1 F= -.41028765E+03 E0= -.41028763E+03  d E =-.253952E-04  mag=    12.0001

the core state eigenenergies are
   1-  1s   -513.2810
   2-  1s   -513.2810
   3-  1s   -513.2810
   4-  1s   -513.2810
   5-  1s   -513.9511
   6-  1s   -513.9511
   7-  1s   -513.9511
   8-  1s   -513.9511
   9-  1s   -513.7809
  10-  1s   -513.7809
  11-  1s   -513.7809
  12-  1s   -513.7809
  13-  1s   -513.7069
  14-  1s   -513.7069
  15-  1s   -513.7069
  16-  1s   -513.7069
  17-  1s   -513.2977
  18-  1s   -513.2977
  19-  1s   -513.2977
  20-  1s   -513.2977
  21-  1s   -513.4911
  22-  1s   -513.4911
  23-  1s   -513.4911
  24-  1s   -513.4911
  25-  1s  -5400.6132  2s   -606.3807  2p   -507.5678
  26-  1s  -5400.6132  2s   -606.3807  2p   -507.5678
  27-  1s  -5400.6132  2s   -606.3807  2p   -507.5678
  28-  1s  -5400.6132  2s   -606.3807  2p   -507.5678
  29-  1s  -5401.0109  2s   -606.8829  2p   -508.0630
  30-  1s  -5401.0109  2s   -606.8829  2p   -508.0630
  31-  1s  -5401.0109  2s   -606.8829  2p   -508.0630
  32-  1s  -5401.0109  2s   -606.8829  2p   -508.0630
  33-  1s -11781.0892  2s  -1501.5184  2p  -1319.8246  3s   -191.8606  3p   -134.4552
       3d    -39.4131
  34-  1s -11781.0892  2s  -1501.5184  2p  -1319.8246  3s   -191.8606  3p   -134.4553
       3d    -39.4132
  35-  1s -11781.0892  2s  -1501.5184  2p  -1319.8246  3s   -191.8606  3p   -134.4552
       3d    -39.4131
  36-  1s -11781.0892  2s  -1501.5184  2p  -1319.8246  3s   -191.8606  3p   -134.4553
       3d    -39.4132
```

The ground state in LAK, on a 5×3×3 mesh, where the highest filled level is at 6.1860 and the lowest empty one at 6.5162 eV. Its core levels, by atom, are:

```
       N       E                     dE             d eps       ncg     rms          rms(c)
DAV:  24    -0.166416872257E+03   -0.41314E-05   -0.34958E-05  7768   0.457E-02
   1 F= -.16641687E+03 E0= -.16641687E+03  d E =-.280447E-15  mag=    12.0003

the core state eigenenergies are
   1-  1s   -513.7559
   2-  1s   -513.7559
   3-  1s   -513.7559
   4-  1s   -513.7559
   5-  1s   -514.4191
   6-  1s   -514.4191
   7-  1s   -514.4191
   8-  1s   -514.4191
   9-  1s   -514.2595
  10-  1s   -514.2595
  11-  1s   -514.2595
  12-  1s   -514.2595
  13-  1s   -514.1695
  14-  1s   -514.1695
  15-  1s   -514.1695
  16-  1s   -514.1695
  17-  1s   -513.6648
  18-  1s   -513.6648
  19-  1s   -513.6648
  20-  1s   -513.6648
  21-  1s   -513.9587
  22-  1s   -513.9587
  23-  1s   -513.9587
  24-  1s   -513.9587
  25-  1s  -5409.1234  2s   -610.2288  2p   -511.8297
  26-  1s  -5409.1234  2s   -610.2288  2p   -511.8297
  27-  1s  -5409.1234  2s   -610.2288  2p   -511.8297
  28-  1s  -5409.1234  2s   -610.2288  2p   -511.8297
  29-  1s  -5409.6635  2s   -610.8717  2p   -512.4703
  30-  1s  -5409.6635  2s   -610.8717  2p   -512.4703
  31-  1s  -5409.6635  2s   -610.8717  2p   -512.4703
  32-  1s  -5409.6635  2s   -610.8717  2p   -512.4703
  33-  1s -11794.7805  2s  -1508.4279  2p  -1327.5326  3s   -195.1779  3p   -137.4484
       3d    -41.5531
  34-  1s -11794.7805  2s  -1508.4279  2p  -1327.5326  3s   -195.1780  3p   -137.4484
       3d    -41.5532
  35-  1s -11794.7805  2s  -1508.4279  2p  -1327.5326  3s   -195.1779  3p   -137.4484
       3d    -41.5531
  36-  1s -11794.7805  2s  -1508.4279  2p  -1327.5326  3s   -195.1780  3p   -137.4484
       3d    -41.5532
```

A level's depth is the highest filled level less its own energy:

| Site | Shell | Depth in r²SCAN (eV) | Depth in LAK (eV) |
| --- | --- | --- | --- |
| O1 | 1s | 519.349 | 519.942 |
| O2 | 1s | 520.020 | 520.605 |
| O3 | 1s | 519.849 | 520.446 |
| O4 | 1s | 519.775 | 520.356 |
| O5 | 1s | 519.366 | 519.851 |
| O6 | 1s | 519.560 | 520.145 |
| V1 | 2p | 513.636 | 518.016 |
| V2 | 2p | 514.131 | 518.656 |
| As1 | 3d | 45.482 | 47.739 |

Its holes are made in a supercell of 72 atoms, in which a hole's images lie at least 9.5 Å away. The electron leaves the cell, whose charge a uniform background cancels.

With a gap under 0.15 eV its permittivity wasn't calculated, so the images aren't corrected for, and only its lines' spacings can be set against another crystal's.

A hole in O4's 1s shell, on a 3×3×3 mesh, with a net moment of 24 μB before it. The net moment is held, since making a hole flips no spin. The hole pulls an empty level down to the valence top or below it, and the gap, which is negative if an empty level of one spin lies under a filled one of the other, goes from 0.07 to 0.04 eV. Electrons flow into that level, and the charge may spread. The settings with the hole are below, and then the last cycles without it and with it.

```
ENCUT = 450
LREAL = Auto
NBANDS = 275
ISMEAR = 0
SIGMA = 0.03
ISPIN = 2
METAGGA = R2SCAN
ICORELEVEL = 2
CLNT = 1
CLN = 1
CLL = 0
CLZ = 1
NELECT = 504.0
NUPDOWN = 24

       N       E                     dE             d eps       ncg     rms          rms(c)
DAV:  22    -0.785085791304E+03   -0.24066E-03   -0.92268E-04 19194   0.852E-02    0.110E-01
DAV:  23    -0.785085809961E+03   -0.18656E-04   -0.18735E-04 11193   0.511E-02
   1 F= -.78508581E+03 E0= -.78508528E+03  d E =-.106043E-02  mag=    23.9997
the core state eigenenergies are
   1-  1s   -515.5987

       N       E                     dE             d eps       ncg     rms          rms(c)
DAV:  14    -0.914930242652E+03   -0.15033E-03   -0.12427E-03 20139   0.103E-01    0.161E-01
DAV:  15    -0.914930289949E+03   -0.47297E-04   -0.58496E-04 18195   0.791E-02
   1 F= -.91493029E+03 E0= -.91492882E+03  d E =-.293989E-02  mag=    24.0000
```

VASP's list of core levels for the supercell without the hole has it at -515.5987 eV. So the hole adds (-914.929) − (-785.085) + (-515.599) + 0.000 = -645.442 eV to the level's depth.

A hole in O5's 1s shell, on a 3×3×3 mesh, with a net moment of 24 μB before it. The net moment is held, since making a hole flips no spin. The hole pulls an empty level down to the valence top or below it, and the gap, which is negative if an empty level of one spin lies under a filled one of the other, goes from 0.07 to 0.02 eV. Electrons flow into that level, and the charge may spread. The settings with the hole are below, and then the last cycles without it and with it.

```
ENCUT = 450
LREAL = Auto
NBANDS = 275
ISMEAR = 0
SIGMA = 0.03
ISPIN = 2
METAGGA = R2SCAN
ICORELEVEL = 2
CLNT = 1
CLN = 1
CLL = 0
CLZ = 1
NELECT = 504.0
NUPDOWN = 24

       N       E                     dE             d eps       ncg     rms          rms(c)
DAV:  22    -0.785068052906E+03   -0.21326E-03   -0.96515E-04 19608   0.886E-02    0.108E-01
DAV:  23    -0.785068058208E+03   -0.53019E-05   -0.17243E-04 11337   0.503E-02
   1 F= -.78506806E+03 E0= -.78506753E+03  d E =-.106180E-02  mag=    24.0003
the core state eigenenergies are
   1-  1s   -515.2224

       N       E                     dE             d eps       ncg     rms          rms(c)
DAV:  19    -0.916038964185E+03   -0.58059E-04   -0.73465E-04 18402   0.739E-02    0.942E-02
DAV:  20    -0.916039029144E+03   -0.64958E-04   -0.29311E-04 12912   0.494E-02
   1 F= -.91603903E+03 E0= -.91603520E+03  d E =-.766597E-02  mag=    24.0000
```

VASP's list of core levels for the supercell without the hole has it at -515.2224 eV. So the hole adds (-916.035) − (-785.068) + (-515.222) + 0.000 = -646.190 eV to the level's depth.

A hole in V1's 2p shell, on a 3×3×3 mesh, with a net moment of 24 μB before it. The atom's own moment goes from 1.18 to 2.16 μB. The net moment is held, since making a hole flips no spin. The hole pulls an empty level down to the valence top or below it, and the gap, which is negative if an empty level of one spin lies under a filled one of the other, goes from 0.01 to 0.01 eV. Electrons flow into that level, and the charge may spread. The settings with the hole are below, and then the last cycles without it and with it.

```
ENCUT = 450
LREAL = Auto
NBANDS = 276
ISMEAR = 0
SIGMA = 0.1
ISPIN = 2
NELECT = 506.0
METAGGA = R2SCAN
ICORELEVEL = 2
CLNT = 2
CLN = 2
CLL = 1
CLZ = 1
NUPDOWN = 24

       N       E                     dE             d eps       ncg     rms          rms(c)
DAV:  26    -0.787221586584E+03   -0.19155E-03   -0.55258E-04 12276   0.803E-02    0.112E-01
DAV:  27    -0.787221620241E+03   -0.33657E-04   -0.24444E-04 10900   0.810E-02
   1 F= -.78722162E+03 E0= -.78719523E+03  d E =-.527878E-01  mag=    24.0011
the core state eigenenergies are
  49-  1s  -5402.2882  2s   -608.0832  2p   -509.2668

       N       E                     dE             d eps       ncg     rms          rms(c)
DAV:  15    -0.107975967191E+04   -0.26375E-03   -0.81182E-04 17208   0.918E-02    0.144E-01
DAV:  16    -0.107975973237E+04   -0.60457E-04   -0.26312E-04 11852   0.746E-02
   1 F= -.10797597E+04 E0= -.10797190E+04  d E =-.814636E-01  mag=    24.0000
```

VASP's list of core levels for the supercell without the hole has it at -509.2668 eV. So the hole adds (-1079.719) − (-787.195) + (-509.267) + 0.000 = -801.791 eV to the level's depth.

A hole in V2's 2p shell, on a 3×3×3 mesh, with a net moment of 24 μB before it. The atom's own moment goes from 0.97 to 2.00 μB. The net moment is held, since making a hole flips no spin. The hole pulls an empty level down to the valence top or below it, and the gap, which is negative if an empty level of one spin lies under a filled one of the other, goes from 0.01 to 0.01 eV. Electrons flow into that level, and the charge may spread. The settings with the hole are below, and then the last cycles without it and with it.

```
ENCUT = 450
LREAL = Auto
NBANDS = 276
ISMEAR = 0
SIGMA = 0.1
ISPIN = 2
NELECT = 506.0
METAGGA = R2SCAN
ICORELEVEL = 2
CLNT = 2
CLN = 2
CLL = 1
CLZ = 1
NUPDOWN = 24

       N       E                     dE             d eps       ncg     rms          rms(c)
DAV:  27    -0.787268897268E+03   -0.79648E-04   -0.16749E-04 12296   0.845E-02    0.862E-02
DAV:  28    -0.787268966653E+03   -0.69384E-04   -0.39157E-04 14180   0.857E-02
   1 F= -.78726897E+03 E0= -.78724208E+03  d E =-.537756E-01  mag=    24.0003
the core state eigenenergies are
  49-  1s  -5402.6731  2s   -608.5696  2p   -509.7465

       N       E                     dE             d eps       ncg     rms          rms(c)
DAV:  16    -0.107923924455E+04   -0.15516E-03   -0.12226E-03 22648   0.113E-01    0.116E-01
DAV:  17    -0.107923924650E+04   -0.19484E-05   -0.20363E-04 11340   0.733E-02
   1 F= -.10792392E+04 E0= -.10791988E+04  d E =-.808867E-01  mag=    24.0000
```

VASP's list of core levels for the supercell without the hole has it at -509.7465 eV. So the hole adds (-1079.199) − (-787.242) + (-509.747) + 0.000 = -801.703 eV to the level's depth.

A hole in As1's 3d shell, on a 3×3×3 mesh, with a net moment of 24 μB before it. The net moment is held, since making a hole flips no spin. The settings with the hole are below, and then the last cycles without it and with it.

```
ENCUT = 450
LREAL = Auto
NBANDS = 275
ISMEAR = 0
SIGMA = 0.03
ISPIN = 2
METAGGA = R2SCAN
ICORELEVEL = 2
CLNT = 3
CLN = 3
CLL = 2
CLZ = 1
NELECT = 504.0
NUPDOWN = 24

       N       E                     dE             d eps       ncg     rms          rms(c)
DAV:  22    -0.785110714530E+03   -0.19951E-03   -0.79898E-04 17752   0.794E-02    0.101E-01
DAV:  23    -0.785110726995E+03   -0.12465E-04   -0.15137E-04 10600   0.478E-02
   1 F= -.78511073E+03 E0= -.78511021E+03  d E =-.104375E-02  mag=    24.0001
the core state eigenenergies are
  65-  1s -11782.8603  2s  -1503.2930  2p  -1321.5987  3s   -193.6433  3p   -136.2384
       3d    -41.1975

       N       E                     dE             d eps       ncg     rms          rms(c)
DAV:  16    -0.814175313849E+03   -0.99468E-04   -0.34908E-04 13104   0.582E-02    0.923E-02
DAV:  17    -0.814175348061E+03   -0.34212E-04   -0.15342E-04 10600   0.422E-02
   1 F= -.81417535E+03 E0= -.81417484E+03  d E =-.101719E-02  mag=    24.0000
```

VASP's list of core levels for the supercell without the hole has it at -41.1975 eV. So the hole adds (-814.175) − (-785.110) + (-41.197) + 0.000 = -70.262 eV to the level's depth.

| Site | Depth (eV) | Hole taken from | What it adds (eV) | Sum (eV) |
| --- | --- | --- | --- | --- |
| O1 | 519.349 | O4 | -645.442 | -126.093 |
| O2 | 520.020 | O4 | -645.442 | -125.423 |
| O3 | 519.849 | O4 | -645.442 | -125.593 |
| O4 | 519.775 | O4 | -645.442 | -125.667 |
| O5 | 519.366 | O5 | -646.190 | -126.824 |
| O6 | 519.560 | O5 | -646.190 | -126.630 |
| V1 | 513.636 | V1 | -801.791 | -288.154 |
| V2 | 514.131 | V2 | -801.703 | -287.572 |
| As1 | 45.482 | As1 | -70.262 | -24.780 |

### Cu, a competing phase

Within 0.02 Å its space group is Fm-3m, and its cell of 1 atom has these vectors in Å, which fix x, y and z: a₁ = (0.0000, 1.7804, 1.7804); a₂ = (1.7804, 0.0000, 1.7804); a₃ = (1.7804, 1.7804, 0.0000). Each atom's number in VASP's tables for this cell (a supercell has its own), its site and its fractional coordinates are:

```
  1 Cu1   0.00000 0.00000 0.00000
```

| Site | Atoms in the cell | Neighbours (within 1.2 times either atom's nearest, as they are or scaled by covalent radii, with no atom but hydrogen between; a cation among anions lists only those) |
| --- | --- | --- |
| Cu1 | 1 | 12 Cu at 2.52 Å |

The ground state in r²SCAN, on a 16×16×16 mesh, where the Fermi level is at 5.5968 eV. Its core levels, by atom, are:

```
       N       E                     dE             d eps       ncg     rms          rms(c)
DAV:   9    -0.108625077165E+02   -0.21655E-07   -0.11671E-08  2360   0.127E-03
   1 F= -.10862508E+02 E0= -.10861755E+02  d E =-.150612E-02

the core state eigenenergies are
   1-  1s  -8904.7186  2s  -1075.1673  2p   -930.8208  3s   -114.9570  3p    -71.5556
```

The ground state in LAK, on a 16×16×16 mesh, where the Fermi level is at 6.0669 eV. Its core levels, by atom, are:

```
       N       E                     dE             d eps       ncg     rms          rms(c)
DAV:  12     0.114096755905E+02   -0.12436E-06   -0.13374E-09  2192   0.582E-04
   1 F= 0.11409676E+02 E0= 0.11410452E+02  d E =-.155293E-02

the core state eigenenergies are
   1-  1s  -8915.4842  2s  -1079.9106  2p   -936.2799  3s   -117.1429  3p    -73.3713
```

A level's depth is the Fermi level less its own energy:

| Site | Shell | Depth in r²SCAN (eV) | Depth in LAK (eV) |
| --- | --- | --- | --- |
| Cu1 | 2p | 936.418 | 942.347 |

Its holes are made in a supercell of 27 atoms, in which a hole's images lie at least 7.6 Å away. It has no gap, so the electron stays in the cell, at the Fermi level.

A hole in Cu1's 2p shell, on a 5×5×5 mesh. The settings with the hole are below, and then the last cycles without it and with it.

```
ENCUT = 450
LREAL = Auto
NBANDS = 161
ISMEAR = 0
SIGMA = 0.1
METAGGA = R2SCAN
ICORELEVEL = 2
CLNT = 1
CLN = 2
CLL = 1
CLZ = 1
NELECT = 298.0

       N       E                     dE             d eps       ncg     rms          rms(c)
DAV:  11    -0.292222720376E+03    0.23418E-05   -0.28841E-04  6286   0.191E-01    0.461E-02
DAV:  12    -0.292222712070E+03    0.83057E-05   -0.53605E-05  3448   0.538E-02
   1 F= -.29222271E+03 E0= -.29220093E+03  d E =-.435569E-01
the core state eigenenergies are
   1-  1s  -8902.4910  2s  -1072.9390  2p   -928.5927  3s   -112.7232  3p    -69.3216

       N       E                     dE             d eps       ncg     rms          rms(c)
DAV:  16    -0.558544279796E+03    0.29978E-04   -0.88286E-06  3226   0.216E-02    0.413E-02
DAV:  17    -0.558544306570E+03   -0.26773E-04   -0.30541E-06  3219   0.135E-02
   1 F= -.55854431E+03 E0= -.55851766E+03  d E =-.532960E-01
```

VASP's list of core levels for the supercell without the hole has it at -928.5927 eV, and that run has its Fermi level at 7.9532 eV. So the hole adds (-558.518) − (-292.201) + (-928.593) − (7.953) = -1202.863 eV to the level's depth.

| Site | Depth (eV) | Hole taken from | What it adds (eV) | Sum (eV) |
| --- | --- | --- | --- | --- |
| Cu1 | 936.418 | Cu1 | -1202.863 | -266.445 |

### Shifts

The mean of O's sums in Cu2O, weighted by atoms, is -125.355 eV. So O1's line lies at -125.714 − (-125.355) = -0.36 eV from it. The column without the hole is the same difference of the depths alone, and the error bar is how much that changes in LAK.

| Element | Reference | Mean of its sums (eV) |
| --- | --- | --- |
| O | Cu2O | -125.355 |
| P | TaPO5 | -34.050 |
| V | S51 itself, for want of another | -286.010 |
| Cu | Cu2O | -266.606 |
| As | Cu3As2O8 | -25.797 |

| Line | Phase | Site | Atoms | Reference | Shift (eV) | That shell's level, without the hole (eV) | Own hole |
| --- | --- | --- | --- | --- | --- | --- | --- |
| O 1s | S51 | O1 | 1 | Cu2O | -0.36 ± 0.12 | -0.40 | yes |
| O 1s | S51 | O2 | 1 | Cu2O | +0.07 ± 0.14 | -0.18 | yes |
| O 1s | S51 | O3 | 1 | Cu2O | -0.52 ± 0.11 | -0.25 | yes |
| O 1s | S51 | O4 | 1 | Cu2O | +0.27 ± 0.14 | +0.02 | no |
| O 1s | S51 | O5 | 1 | Cu2O | +0.25 ± 0.14 | +0.00 | no |
| O 1s | S51 | O6 | 1 | Cu2O | +0.56 ± 0.14 | +0.26 | no |
| O 1s | S51 | O7 | 1 | Cu2O | +0.66 ± 0.14 | +0.36 | yes |
| O 1s | S51 | O8 | 1 | Cu2O | +0.57 ± 0.14 | +0.27 | no |
| O 1s | S51 | O9 | 1 | Cu2O | +0.12 ± 0.14 | -0.07 | yes |
| O 1s | S51 | O10 | 1 | Cu2O | -0.22 ± 0.12 | -0.31 | no |
| O 1s | S51 | O11 | 1 | Cu2O | +0.65 ± 0.14 | +0.35 | no |
| O 1s | S51 | O12 | 1 | Cu2O | +0.42 ± 0.18 | -0.43 | yes |
| O 1s | S51 | O13 | 1 | Cu2O | +0.76 ± 0.17 | -0.05 | yes |
| O 1s | S51 | O14 | 1 | Cu2O | -0.06 ± 0.11 | -0.15 | no |
| O 1s | S51 | O15 | 1 | Cu2O | +0.59 ± 0.17 | -0.22 | no |
| O 1s | S51 | O16 | 1 | Cu2O | -0.03 ± 0.12 | -0.12 | yes |
| O 1s | S51 | O17 | 1 | Cu2O | +0.04 ± 0.14 | -0.15 | no |
| O 1s | S51 | O18 | 1 | Cu2O | +0.09 ± 0.14 | -0.09 | no |
| O 1s | S51 | O19 | 1 | Cu2O | +0.43 ± 0.18 | -0.42 | no |
| O 1s | S51 | O20 | 1 | Cu2O | -0.46 ± 0.12 | -0.19 | no |
| O 1s | S51 | O21 | 1 | Cu2O | -0.44 ± 0.11 | -0.17 | no |
| O 1s | S51 | O22 | 1 | Cu2O | +0.48 ± 0.13 | +0.18 | no |
| O 1s | S51 | O23 | 1 | Cu2O | -0.41 ± 0.11 | -0.15 | no |
| O 1s | S51 | O24 | 1 | Cu2O | +0.23 ± 0.13 | +0.04 | no |
| O 1s | Cu3As2O8 | O1 | 4 | Cu2O | -1.03 ± 0.05 | -1.71 | no |
| O 1s | Cu3As2O8 | O2 | 4 | Cu2O | -1.06 ± 0.04 | -1.74 | yes |
| O 1s | Cu3As2O8 | O3 | 4 | Cu2O | -1.25 ± 0.02 | -1.93 | no |
| O 1s | Cu3As2O8 | O4 | 4 | Cu2O | -1.72 ± 0.04 | -2.37 | yes |
| O 1s | TaPO5 | O1 | 4 | Cu2O | -2.97 ± 0.06 | -3.84 | yes |
| O 1s | TaPO5 | O2 | 4 | Cu2O | -1.95 ± 0.13 | -3.64 | no |
| O 1s | TaPO5 | O3 | 4 | Cu2O | -1.89 ± 0.13 | -3.57 | yes |
| O 1s | TaPO5 | O4 | 4 | Cu2O | -1.78 ± 0.12 | -3.41 | yes |
| O 1s | TaPO5 | O5 | 4 | Cu2O | -1.82 ± 0.12 | -3.45 | no |
| P 2p | S51 | P1 | 1 | TaPO5 | +2.11 ± 0.07 | +2.77 | yes |
| V 2p | S51 | V1 | 1 | none | no reference |  | yes |
| Cu 2p | S51 | Cu1 | 1 | Cu2O | -0.54 ± 0.01 | -0.81 | yes |
| Cu 2p | S51 | Cu2 | 1 | Cu2O | -0.51 ± 0.02 | -0.53 | no |
| Cu 2p | S51 | Cu3 | 1 | Cu2O | -0.61 ± <0.01 | -0.88 | no |
| Cu 2p | S51 | Cu4 | 1 | Cu2O | -0.50 ± 0.01 | -0.53 | no |
| Cu 2p | S51 | Cu5 | 1 | Cu2O | -0.76 ± 0.02 | -1.13 | no |
| Cu 2p | S51 | Cu6 | 1 | Cu2O | -0.59 ± 0.01 | -0.97 | yes |
| Cu 2p | S51 | Cu7 | 1 | Cu2O | -0.54 ± 0.02 | -0.57 | no |
| Cu 2p | S51 | Cu8 | 1 | Cu2O | -0.49 ± <0.01 | -0.83 | yes |
| Cu 2p | S51 | Cu9 | 1 | Cu2O | -0.46 ± 0.01 | -0.55 | yes |
| Cu 2p | S51 | Cu10 | 1 | Cu2O | -0.40 ± 0.03 | -0.42 | no |
| Cu 2p | S51 | Cu11 | 1 | Cu2O | -0.57 ± 0.01 | -0.96 | no |
| Cu 2p | S51 | Cu12 | 1 | Cu2O | -0.55 ± 0.01 | -1.04 | yes |
| Cu 2p | S51 | Cu13 | 1 | Cu2O | -0.39 ± 0.02 | -0.41 | yes |
| Cu 2p | S51 | Cu14 | 1 | Cu2O | -0.44 ± 0.02 | -0.53 | no |
| Cu 2p | S51 | Cu15 | 1 | Cu2O | -0.39 ± 0.03 | -0.52 | yes |
| Cu 2p | S51 | Cu16 | 1 | Cu2O | -0.69 ± 0.01 | -0.78 | no |
| Cu 2p | S51 | Cu17 | 1 | Cu2O | -0.54 ± 0.01 | -1.04 | no |
| Cu 2p | S51 | Cu18 | 1 | Cu2O | -0.81 ± 0.01 | -1.18 | yes |
| Cu 2p | Cu3As2O8 | Cu1 | 4 | Cu2O | -1.42 ± 0.55 | +0.15 | yes |
| Cu 2p | Cu3As2O8 | Cu2 | 2 | Cu2O | -0.97 ± 0.62 | +0.30 | yes |
| Cu 2p | Cu | Cu1 | 1 | Cu2O | +0.16 ± 0.02 | +0.85 | yes |
| As 3d | S51 | As1 | 1 | Cu3As2O8 | +1.44 ± 0.20 | +1.89 | yes |
| As 3d | S51 | As2 | 1 | Cu3As2O8 | +1.36 ± 0.21 | +1.81 | no |
| As 3d | S51 | As3 | 1 | Cu3As2O8 | +1.25 ± 0.20 | +1.72 | yes |

Where a hole closes the gap in one of two crystals that are compared, that crystal's correction for images is added to the ± of that line's shifts and spacings, and where it does in both, the difference between their corrections is.

The spacing of two elements' lines needs no valence top, and no correction for images while both holes stay compact, so its change from a competing phase is the surer mark. Its error bar is how much the same change, taken from the depths alone, differs in LAK.

| Lines | Phase | Competing phase | Difference of the mean sums (eV) | The same in the competing phase (eV) | Change (eV) |
| --- | --- | --- | --- | --- | --- |
| P 2p − O 1s | S51 | TaPO5 | 93.257 | 93.388 | -0.13 ± 0.05 |
| V 2p − O 1s | S51 | V2AsO6 | -160.808 | -161.825 | +1.02 ± 0.07 |
| Cu 2p − O 1s | S51 | Cu2O | -141.948 | -141.252 | -0.70 ± 0.12 |
| Cu 2p − O 1s | S51 | Cu3As2O8 | -141.948 | -141.254 | -0.69 ± 0.73 |
| As 3d − O 1s | S51 | Cu3As2O8 | 100.752 | 100.824 | -0.07 ± 0.03 |
| As 3d − O 1s | S51 | V2AsO6 | 100.752 | 101.258 | -0.51 ± 0.03 |
| As 3d − V 2p | S51 | V2AsO6 | 261.561 | 263.083 | -1.52 ± 0.04 |
| As 3d − Cu 2p | S51 | Cu3As2O8 | 242.701 | 242.078 | +0.62 ± 0.76 |

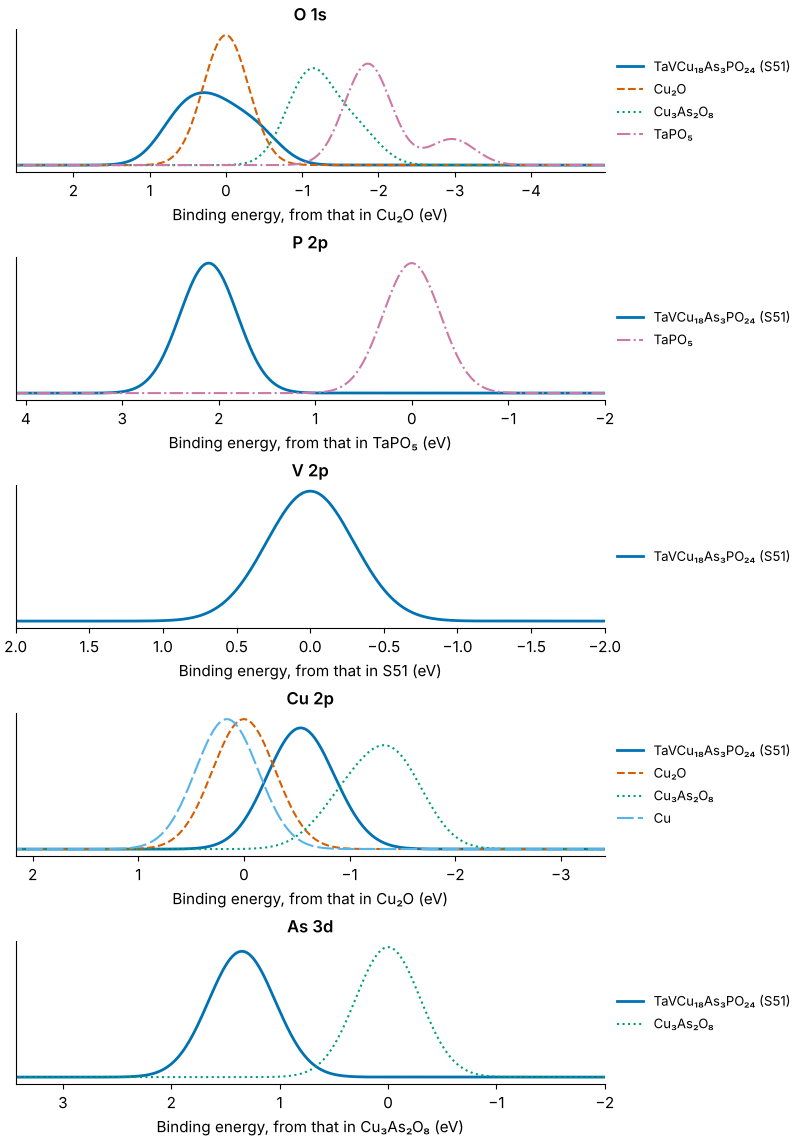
The core-level photoemission lines of TaVCu18As3PO24 (S51) and of its competing phases, with a core hole, in r²SCAN. Each crystal's energies are counted from its own valence top, or Fermi level if it has no gap, so unless both are metals, an offset between two crystals' lines includes the difference between those zeros. Each panel's zero is the mean line of the phase that its axis names. No competing phase is drawn for V. Lines are drawn 0.7 eV wide, without spin–orbit partners or satellites.

### Wall times

Each is the whole time from the start to the converged result. Like runs can differ several times over from one machine to another.

```
VASP, r²SCAN, core levels, TaVCu18As3PO24 (S51), 48 atoms, 500 eV, 3×3×3 k-points: 20.9 min on 16 virtual CPU cores (AMD EPYC)
VASP, LAK, core levels, TaVCu18As3PO24 (S51), 48 atoms, 500 eV, 3×3×3 k-points: 20.1 min on 16 virtual CPU cores (AMD EPYC)
VASP, r²SCAN, permittivity, TaVCu18As3PO24 (S51), 48 atoms, 450 eV, 5×5×4 k-points: 28.1 min on 60 virtual CPU cores (AMD EPYC)
VASP, r²SCAN, ground state, a hole in O1's 1s and its K edge, TaVCu18As3PO24 (S51), 96 atoms, 450 eV, 3×2×2 k-points, then 1020 bands on 3×3×3: 12.0 min on 60 virtual CPU cores (AMD EPYC)
VASP, r²SCAN, ground state, a hole in O2's 1s and its K edge, TaVCu18As3PO24 (S51), 96 atoms, 450 eV, 3×2×2 k-points, then 1020 bands on 3×3×3: 14.4 min on 60 virtual CPU cores (AMD EPYC)
VASP, r²SCAN, ground state, a hole in O3's 1s and its K edge, TaVCu18As3PO24 (S51), 96 atoms, 450 eV, 3×2×2 k-points, then 1020 bands on 3×3×3: 16.9 min on 60 virtual CPU cores (AMD EPYC)
VASP, r²SCAN, ground state, a hole in O7's 1s and its K edge, TaVCu18As3PO24 (S51), 96 atoms, 450 eV, 3×2×2 k-points, then 1020 bands on 3×3×3: 14.7 min on 60 virtual CPU cores (AMD EPYC)
VASP, r²SCAN, ground state, a hole in O9's 1s and its K edge, TaVCu18As3PO24 (S51), 96 atoms, 450 eV, 3×2×2 k-points, then 1020 bands on 3×3×3: 15.5 min on 60 virtual CPU cores (AMD EPYC)
VASP, r²SCAN, ground state, a hole in O12's 1s and its K edge, TaVCu18As3PO24 (S51), 96 atoms, 450 eV, 3×2×2 k-points, then 1020 bands on 3×3×3: 15.2 min on 60 virtual CPU cores (AMD EPYC)
VASP, r²SCAN, ground state, a hole in O13's 1s and its K edge, TaVCu18As3PO24 (S51), 96 atoms, 450 eV, 3×2×2 k-points, then 1020 bands on 3×3×3: 14.1 min on 60 virtual CPU cores (AMD EPYC)
VASP, r²SCAN, ground state, a hole in O16's 1s and its K edge, TaVCu18As3PO24 (S51), 96 atoms, 450 eV, 3×2×2 k-points, then 1020 bands on 3×3×3: 14.7 min on 60 virtual CPU cores (AMD EPYC)
VASP, r²SCAN, ground state and a hole in P1's 2p, TaVCu18As3PO24 (S51), 96 atoms, 450 eV, 3×2×2 k-points: 15.2 min on 16 virtual CPU cores (AMD EPYC)
VASP, r²SCAN, ground state and a hole in V1's 2p, TaVCu18As3PO24 (S51), 96 atoms, 450 eV, 3×2×2 k-points: 14.6 min on 16 virtual CPU cores (AMD EPYC)
VASP, r²SCAN, ground state and a hole in Cu1's 2p, TaVCu18As3PO24 (S51), 96 atoms, 450 eV, 3×2×2 k-points: 27.9 min on 16 virtual CPU cores (AMD EPYC)
VASP, r²SCAN, ground state and a hole in Cu6's 2p, TaVCu18As3PO24 (S51), 96 atoms, 450 eV, 3×2×2 k-points: 23.4 min on 16 virtual CPU cores (Intel(R) Xeon(R) Processor)
VASP, r²SCAN, ground state and a hole in Cu8's 2p, TaVCu18As3PO24 (S51), 96 atoms, 450 eV, 3×2×2 k-points: 27.9 min on 16 virtual CPU cores (AMD EPYC)
VASP, r²SCAN, ground state and a hole in Cu9's 2p, TaVCu18As3PO24 (S51), 96 atoms, 450 eV, 3×2×2 k-points: 26.5 min on 16 virtual CPU cores (AMD EPYC)
VASP, r²SCAN, ground state and a hole in Cu12's 2p, TaVCu18As3PO24 (S51), 96 atoms, 450 eV, 3×2×2 k-points: 35.1 min on 16 virtual CPU cores (AMD EPYC)
VASP, r²SCAN, ground state and a hole in Cu13's 2p, TaVCu18As3PO24 (S51), 96 atoms, 450 eV, 3×2×2 k-points: 16.6 min on 16 virtual CPU cores (AMD EPYC)
VASP, r²SCAN, ground state and a hole in Cu15's 2p, TaVCu18As3PO24 (S51), 96 atoms, 450 eV, 3×2×2 k-points: 23.9 min on 16 virtual CPU cores (Intel(R) Xeon(R) Processor)
VASP, r²SCAN, ground state and a hole in Cu18's 2p, TaVCu18As3PO24 (S51), 96 atoms, 450 eV, 3×2×2 k-points: 16.1 min on 16 virtual CPU cores (AMD EPYC)
VASP, r²SCAN, ground state and a hole in As1's 3d, TaVCu18As3PO24 (S51), 96 atoms, 450 eV, 3×2×2 k-points: 19.1 min on 16 virtual CPU cores (AMD EPYC)
VASP, r²SCAN, ground state and a hole in As3's 3d, TaVCu18As3PO24 (S51), 96 atoms, 450 eV, 3×2×2 k-points: 18.1 min on 16 virtual CPU cores (AMD EPYC)
VASP, r²SCAN, core levels, Cu2O, 6 atoms, 500 eV, 6×6×6 k-points: 0.47 min on 16 virtual CPU cores (AMD EPYC)
VASP, LAK, core levels, Cu2O, 6 atoms, 500 eV, 6×6×6 k-points: 0.52 min on 16 virtual CPU cores (AMD EPYC)
VASP, r²SCAN, permittivity, Cu2O, 6 atoms, 450 eV, 8×8×8 k-points: 0.37 min on 16 virtual CPU cores (AMD EPYC)
VASP, r²SCAN, ground state, a hole in O1's 1s and its K edge, Cu2O, 48 atoms, 450 eV, 3×3×3 k-points, then 576 bands on 4×3×4: 15.2 min on 16 virtual CPU cores (Intel(R) Xeon(R) Processor)
VASP, r²SCAN, ground state and a hole in Cu1's 2p, Cu2O, 48 atoms, 450 eV, 3×3×3 k-points: 14.3 min on 16 virtual CPU cores (AMD EPYC)
VASP, r²SCAN, core levels, Cu3As2O8, 26 atoms, 500 eV, 5×5×2 k-points: 6.7 min on 16 virtual CPU cores (AMD EPYC)
VASP, LAK, core levels, Cu3As2O8, 26 atoms, 500 eV, 5×5×2 k-points: 8.2 min on 16 virtual CPU cores (AMD EPYC)
VASP, r²SCAN, permittivity, Cu3As2O8, 26 atoms, 450 eV, 7×7×3 k-points: 10.3 min on 60 virtual CPU cores (AMD EPYC)
VASP, r²SCAN, ground state, a hole in O2's 1s and its K edge, Cu3As2O8, 78 atoms, 450 eV, 3×3×2 k-points, then 780 bands on 4×3×2: 35.0 min on 60 virtual CPU cores (AMD EPYC)
VASP, r²SCAN, ground state, a hole in O4's 1s and its K edge, Cu3As2O8, 78 atoms, 450 eV, 3×3×2 k-points, then 780 bands on 4×3×2: 26.5 min on 60 virtual CPU cores (AMD EPYC)
VASP, r²SCAN, ground state and a hole in Cu1's 2p, Cu3As2O8, 78 atoms, 450 eV, 3×3×2 k-points: 22.3 min on 16 virtual CPU cores (AMD EPYC)
VASP, r²SCAN, ground state and a hole in Cu2's 2p, Cu3As2O8, 78 atoms, 450 eV, 3×3×2 k-points: 21.5 min on 16 virtual CPU cores (AMD EPYC)
VASP, r²SCAN, ground state and a hole in As1's 3d, Cu3As2O8, 78 atoms, 450 eV, 3×3×2 k-points: 32.8 min on 16 virtual CPU cores (AMD EPYC)
VASP, r²SCAN, core levels, TaPO5, 28 atoms, 500 eV, 5×4×2 k-points: 3.9 min on 16 virtual CPU cores (AMD EPYC)
VASP, LAK, core levels, TaPO5, 28 atoms, 500 eV, 5×4×2 k-points: 6.5 min on 16 virtual CPU cores (AMD EPYC)
VASP, r²SCAN, permittivity, TaPO5, 28 atoms, 450 eV, 4×3×2 k-points: 4.0 min on 16 virtual CPU cores (AMD EPYC)
VASP, r²SCAN, ground state, a hole in O1's 1s and its K edge, TaPO5, 56 atoms, 450 eV, 2×2×2 k-points, then 640 bands on 4×4×3: 17.5 min on 16 virtual CPU cores (AMD EPYC)
VASP, r²SCAN, ground state, a hole in O3's 1s and its K edge, TaPO5, 56 atoms, 450 eV, 2×2×2 k-points, then 640 bands on 4×4×3: 17.9 min on 16 virtual CPU cores (AMD EPYC)
VASP, r²SCAN, ground state, a hole in O4's 1s and its K edge, TaPO5, 56 atoms, 450 eV, 2×2×2 k-points, then 640 bands on 4×4×3: 26.6 min on 16 virtual CPU cores (Intel(R) Xeon(R) Processor @ 2.80GHz)
VASP, r²SCAN, ground state and a hole in P1's 2p, TaPO5, 56 atoms, 450 eV, 2×2×2 k-points: 4.3 min on 16 virtual CPU cores (AMD EPYC)
VASP, r²SCAN, ground state and a hole in Ta1's 4f, TaPO5, 56 atoms, 450 eV, 2×2×2 k-points: 13.0 min on 16 virtual CPU cores (AMD EPYC)
VASP, r²SCAN, core levels, V2AsO6, 36 atoms, 500 eV, 5×3×3 k-points: 11.4 min on 16 virtual CPU cores (AMD EPYC)
VASP, LAK, core levels, V2AsO6, 36 atoms, 500 eV, 5×3×3 k-points: 16.0 min on 16 virtual CPU cores (AMD EPYC)
VASP, r²SCAN, ground state, a hole in O4's 1s and its K edge, V2AsO6, 72 atoms, 450 eV, 3×3×3 k-points, then 720 bands on 4×3×3: 17.5 min on 60 virtual CPU cores (AMD EPYC)
VASP, r²SCAN, ground state, a hole in O5's 1s and its K edge, V2AsO6, 72 atoms, 450 eV, 3×3×3 k-points, then 720 bands on 4×3×3: 24.8 min on 60 virtual CPU cores (AMD EPYC)
VASP, r²SCAN, ground state and a hole in V1's 2p, V2AsO6, 72 atoms, 450 eV, 3×3×3 k-points: 63.8 min on 16 virtual CPU cores (AMD EPYC)
VASP, r²SCAN, ground state and a hole in V2's 2p, V2AsO6, 72 atoms, 450 eV, 3×3×3 k-points: 40.4 min on 16 virtual CPU cores (AMD EPYC)
VASP, r²SCAN, ground state and a hole in As1's 3d, V2AsO6, 72 atoms, 450 eV, 3×3×3 k-points: 24.1 min on 16 virtual CPU cores (AMD EPYC)
VASP, r²SCAN, core levels, Cu, 1 atoms, 500 eV, 16×16×16 k-points: 0.35 min on 16 virtual CPU cores (Intel(R) Xeon(R) Processor)
VASP, LAK, core levels, Cu, 1 atoms, 500 eV, 16×16×16 k-points: 0.25 min on 16 virtual CPU cores (AMD EPYC)
VASP, r²SCAN, ground state and a hole in Cu1's 2p, Cu, 27 atoms, 450 eV, 5×5×5 k-points: 6.2 min on 16 virtual CPU cores (AMD EPYC)
```

## Valence photoemission of TaVCu18As3PO24, polymorph S51

An X-ray ejects a valence electron from close to a nucleus, where its orbital is much as in the free atom. So the spectrum is the density of filled states, with each element's s, p, d and f parts weighted by that atomic shell's cross-section: I(E) = Σ (σ/s) × D(E), with s the share that is explained below. The weights fall at different rates as the photons harden, so two photon energies tell the orbitals apart.

The states are from r²SCAN, at a cutoff of 500 eV, on the structure that r²SCAN+rVV10 relaxed, and are repeated in LAK, a meta-GGA of another design, for an error bar. Their energies are Kohn–Sham levels, which put localised bands at too small a binding energy. Spin–orbit splitting, satellites, lifetimes and the angle of emission are left out. Spectra are broadened to 0.6 eV at half height.

A cross-section is for a whole electron, while D(E) counts only the part of each state that lies inside the atoms' spheres. So each cross-section is divided by the share of the free atom's orbital that lies inside the same sphere. That is rough where the share is small, as for a cation's empty outer shells.

Nothing bound by more than 34 eV is shown. The line of Ta 4f is missing too, since that shell is frozen, though it would lie among these bands and could be the tallest.

Polymorph S51 has the space group P1 and 48 atoms in its cell. Taken as metals: Cu.

Spins in Cu3As2O8 are parallel (ferromagnetic), as relaxed, which need not be the lowest order; in V2AsO6 are parallel (ferromagnetic), as relaxed, which need not be the lowest order. No phase here has a Hubbard U.

For reference, Cu2O, Cu3As2O8, TaPO5, V2AsO6 and Cu are relaxed in the same way and put through the same calculation. They made up the lowest mixture of competing phases at 0 K in the learned potential of the structure search. DFT may favour another mixture, so a sample that split could hold other phases, with other spectra.

The cross-sections are calculated for free atoms in their ground configurations, in the Hartree–Fock–Slater model, without relativity. For each electron of a shell l they are σ = (4π²αω/3)[l R(l − 1)² + (l + 1) R(l + 1)²]/(2l + 1), with R the radial dipole integral to the continuum. Each orbital is given the cross-section of the element's outermost shell of that kind. Where the filled s or p shell beneath is in the valence too, states within 6 eV of that deep band's peak are given the deep shell's cross-section instead. A d or f part with no such shell in the valence is mostly the neighbours' tails, and gets no weight.

| Shell | Level in the free atom (eV) | Barns per electron at 1.5 keV | Barns per electron at 6 keV | Radius set for the sphere (Å) | Share inside it |
| --- | --- | --- | --- | --- | --- |
| O 2s | -29.2 | 934 | 18.3 | 0.85 | 0.85 |
| O 2p | -14.2 | 63.5 | 0.31 | 0.85 | 0.778 |
| P 3s | -17.1 | 743 | 24.1 | 1.1 | 0.687 |
| P 3p | -8.4 | 162 | 1.45 | 1.1 | 0.496 |
| V 4s | -6.6 | 262 | 11.9 | 1.45 | 0.361 |
| V 4p | -3.5 | 66.4 | 1 | 1.45 | 0.122 |
| V 3d | -9.8 | 137 | 0.454 | 1.45 | 0.957 |
| Cu 4s | -6.9 | 288 | 15.4 | 1.32 | 0.382 |
| Cu 4p | -3.4 | 62.2 | 1.28 | 1.32 | 0.0978 |
| Cu 3d | -10.2 | 784 | 3.57 | 1.32 | 0.975 |
| As 4s | -17.4 | 904 | 52.7 | 1.19 | 0.734 |
| As 4p | -7.9 | 534 | 13.2 | 1.19 | 0.496 |
| Ta 6s | -6.4 | 252 | 19.2 | 1.45 | 0.276 |
| Ta 6p | -3.3 | 106 | 7.02 | 1.45 | 0.0776 |
| Ta 5d | -8.0 | 1380 | 42.3 | 1.45 | 0.845 |

### TaVCu18As3PO24, polymorph S51

In r²SCAN, on a 4×4×3 mesh, the highest filled level is at 4.9450 eV. The settings and the last cycles are below, and then, as a sample of VASP's projections, those of the highest filled band at the first k-point. The atoms are 24 O, 1 P, 1 V, 18 Cu, 3 As, 1 Ta, in that order.

```
ENCUT = 500
ISMEAR = 0
SIGMA = 0.03
METAGGA = R2SCAN
LORBIT = 1
RWIGS = 0.85 1.1 1.45 1.32 1.19 1.45

       N       E                     dE             d eps       ncg     rms          rms(c)
DAV:  15    -0.512135590558E+03    0.59492E-04   -0.36740E-04 14970   0.197E-01    0.506E-02
DAV:  16    -0.512135580143E+03    0.10415E-04   -0.93547E-05  9280   0.926E-02
   1 F= -.51213558E+03 E0= -.51213558E+03  d E =-.128636E-13

band   209 # energy    4.94275947 # occ.  2.00000000
ion      s     py     pz     px    dxy    dyz    dz2    dxz  x2-y2  fy3x2   fxyz   fyz2    fz3   fxz2   fzx2    fx3    tot
    1  0.001  0.008  0.002  0.001  0.000  0.000  0.000  0.000  0.000  0.000  0.000  0.000  0.000  0.000  0.000  0.000  0.011
    2  0.000  0.000  0.002  0.000  0.000  0.000  0.000  0.000  0.000  0.000  0.000  0.000  0.000  0.000  0.000  0.000  0.003
    3  0.001  0.005  0.006  0.001  0.000  0.000  0.000  0.000  0.000  0.000  0.000  0.000  0.000  0.000  0.000  0.000  0.012
    4  0.000  0.002  0.000  0.000  0.000  0.000  0.000  0.000  0.000  0.000  0.000  0.000  0.000  0.000  0.000  0.000  0.003
    5  0.000  0.000  0.000  0.002  0.000  0.000  0.000  0.000  0.000  0.000  0.000  0.000  0.000  0.000  0.000  0.000  0.003
    6  0.000  0.000  0.001  0.003  0.000  0.000  0.000  0.000  0.000  0.000  0.000  0.000  0.000  0.000  0.000  0.000  0.004
    7  0.000  0.001  0.000  0.000  0.000  0.000  0.000  0.000  0.000  0.000  0.000  0.000  0.000  0.000  0.000  0.000  0.002
    8  0.000  0.003  0.001  0.001  0.000  0.000  0.000  0.000  0.000  0.000  0.000  0.000  0.000  0.000  0.000  0.000  0.004
    9  0.000  0.001  0.009  0.001  0.000  0.000  0.000  0.000  0.000  0.000  0.000  0.000  0.000  0.000  0.000  0.000  0.011
   10  0.000  0.000  0.001  0.007  0.000  0.000  0.000  0.000  0.000  0.000  0.000  0.000  0.000  0.000  0.000  0.000  0.008
   11  0.000  0.000  0.000  0.001  0.000  0.000  0.000  0.000  0.000  0.000  0.000  0.000  0.000  0.000  0.000  0.000  0.002
   12  0.000  0.001  0.009  0.000  0.000  0.000  0.000  0.000  0.000  0.000  0.000  0.000  0.000  0.000  0.000  0.000  0.011
   13  0.000  0.003  0.006  0.006  0.000  0.000  0.000  0.000  0.000  0.000  0.000  0.000  0.000  0.000  0.000  0.000  0.015
   14  0.000  0.000  0.000  0.000  0.000  0.000  0.000  0.000  0.000  0.000  0.000  0.000  0.000  0.000  0.000  0.000  0.001
   15  0.000  0.005  0.005  0.005  0.000  0.000  0.000  0.000  0.000  0.000  0.000  0.000  0.000  0.000  0.000  0.000  0.015
   16  0.000  0.001  0.000  0.000  0.000  0.000  0.000  0.000  0.000  0.000  0.000  0.000  0.000  0.000  0.000  0.000  0.001
   17  0.000  0.001  0.003  0.000  0.000  0.000  0.000  0.000  0.000  0.000  0.000  0.000  0.000  0.000  0.000  0.000  0.004
   18  0.000  0.000  0.011  0.002  0.000  0.000  0.000  0.000  0.000  0.000  0.000  0.000  0.000  0.000  0.000  0.000  0.014
   19  0.000  0.000  0.008  0.000  0.000  0.000  0.000  0.000  0.000  0.000  0.000  0.000  0.000  0.000  0.000  0.000  0.009
   20  0.000  0.000  0.005  0.006  0.000  0.000  0.000  0.000  0.000  0.000  0.000  0.000  0.000  0.000  0.000  0.000  0.011
   21  0.000  0.000  0.003  0.001  0.000  0.000  0.000  0.000  0.000  0.000  0.000  0.000  0.000  0.000  0.000  0.000  0.004
   22  0.001  0.002  0.004  0.004  0.000  0.000  0.000  0.000  0.000  0.000  0.000  0.000  0.000  0.000  0.000  0.000  0.011
   23  0.000  0.000  0.002  0.000  0.000  0.000  0.000  0.000  0.000  0.000  0.000  0.000  0.000  0.000  0.000  0.000  0.003
   24  0.000  0.005  0.004  0.003  0.000  0.000  0.000  0.000  0.000  0.000  0.000  0.000  0.000  0.000  0.000  0.000  0.012
   25  0.000  0.000  0.000  0.000  0.000  0.000  0.000  0.000  0.000  0.000  0.000  0.000  0.001  0.000  0.000  0.000  0.002
   26  0.000  0.000  0.001  0.000  0.000  0.000  0.000  0.000  0.003  0.000  0.000  0.000  0.001  0.000  0.000  0.000  0.005
   27  0.003  0.000  0.000  0.000  0.001  0.123  0.012  0.011  0.000  0.000  0.000  0.000  0.000  0.000  0.000  0.000  0.150
   28  0.001  0.000  0.000  0.000  0.001  0.001  0.003  0.004  0.002  0.000  0.000  0.000  0.000  0.000  0.000  0.000  0.012
   29  0.005  0.000  0.000  0.000  0.000  0.130  0.025  0.011  0.000  0.000  0.000  0.000  0.000  0.000  0.000  0.000  0.172
   30  0.002  0.000  0.000  0.000  0.000  0.000  0.005  0.019  0.002  0.000  0.000  0.000  0.000  0.000  0.000  0.000  0.029
   31  0.000  0.000  0.000  0.000  0.000  0.002  0.000  0.002  0.000  0.000  0.000  0.000  0.000  0.000  0.000  0.000  0.004
   32  0.000  0.000  0.000  0.000  0.000  0.004  0.002  0.004  0.000  0.000  0.000  0.000  0.000  0.000  0.000  0.000  0.009
   33  0.002  0.000  0.000  0.000  0.000  0.018  0.007  0.001  0.001  0.000  0.000  0.000  0.000  0.000  0.000  0.000  0.028
   34  0.005  0.000  0.000  0.000  0.000  0.000  0.025  0.097  0.001  0.000  0.000  0.000  0.000  0.000  0.000  0.000  0.129
   35  0.001  0.000  0.000  0.000  0.001  0.022  0.002  0.003  0.000  0.000  0.000  0.000  0.000  0.000  0.000  0.000  0.030
   36  0.000  0.000  0.000  0.000  0.001  0.000  0.000  0.003  0.000  0.000  0.000  0.000  0.000  0.000  0.000  0.000  0.004
   37  0.000  0.000  0.000  0.000  0.000  0.002  0.002  0.005  0.000  0.000  0.000  0.000  0.000  0.000  0.000  0.000  0.011
   38  0.000  0.000  0.000  0.000  0.000  0.005  0.001  0.003  0.002  0.000  0.000  0.000  0.000  0.000  0.000  0.000  0.010
   39  0.000  0.000  0.000  0.000  0.000  0.001  0.000  0.000  0.001  0.000  0.000  0.000  0.000  0.000  0.000  0.000  0.003
   40  0.001  0.000  0.000  0.000  0.001  0.000  0.003  0.026  0.001  0.000  0.000  0.000  0.000  0.000  0.000  0.000  0.031
   41  0.001  0.000  0.000  0.000  0.000  0.002  0.002  0.000  0.001  0.000  0.000  0.000  0.000  0.000  0.000  0.000  0.006
   42  0.003  0.000  0.000  0.000  0.000  0.000  0.014  0.099  0.000  0.000  0.000  0.000  0.000  0.000  0.000  0.000  0.116
   43  0.000  0.000  0.000  0.000  0.001  0.001  0.001  0.007  0.000  0.000  0.000  0.000  0.000  0.000  0.000  0.000  0.011
   44  0.000  0.000  0.000  0.000  0.000  0.001  0.000  0.004  0.000  0.000  0.000  0.000  0.000  0.000  0.000  0.000  0.006
   45  0.000  0.000  0.000  0.000  0.000  0.000  0.000  0.000  0.000  0.000  0.000  0.000  0.000  0.000  0.000  0.000  0.000
   46  0.000  0.000  0.000  0.000  0.000  0.000  0.000  0.000  0.000  0.000  0.000  0.000  0.000  0.000  0.000  0.000  0.000
   47  0.000  0.000  0.001  0.000  0.000  0.000  0.000  0.000  0.000  0.000  0.000  0.000  0.001  0.000  0.000  0.000  0.002
   48  0.000  0.000  0.000  0.000  0.000  0.000  0.000  0.000  0.001  0.000  0.000  0.000  0.000  0.000  0.000  0.000  0.002
tot    0.028  0.039  0.085  0.046  0.007  0.314  0.105  0.299  0.016  0.000  0.000  0.000  0.003  0.000  0.000  0.001  0.944
```

In LAK, on a 4×4×3 mesh, the highest filled level is at 5.3209 eV. The settings and the last cycles are below, and then, as a sample of VASP's projections, those of the highest filled band at the first k-point. The atoms are 24 O, 1 P, 1 V, 18 Cu, 3 As, 1 Ta, in that order.

```
ENCUT = 500
ISMEAR = 0
SIGMA = 0.03
METAGGA = LAK
LORBIT = 1
RWIGS = 0.85 1.1 1.45 1.32 1.19 1.45

       N       E                     dE             d eps       ncg     rms          rms(c)
DAV:  15     0.111308336635E+03    0.87703E-04   -0.79898E-04 18394   0.311E-01    0.165E-01
DAV:  16     0.111308380235E+03    0.43600E-04   -0.21851E-04 12654   0.139E-01
   1 F= 0.11130838E+03 E0= 0.11130838E+03  d E =-.114584E-12

band   209 # energy    5.32076652 # occ.  2.00000000
ion      s     py     pz     px    dxy    dyz    dz2    dxz  x2-y2  fy3x2   fxyz   fyz2    fz3   fxz2   fzx2    fx3    tot
    1  0.001  0.007  0.002  0.001  0.000  0.000  0.000  0.000  0.000  0.000  0.000  0.000  0.000  0.000  0.000  0.000  0.010
    2  0.000  0.000  0.002  0.000  0.000  0.000  0.000  0.000  0.000  0.000  0.000  0.000  0.000  0.000  0.000  0.000  0.003
    3  0.001  0.004  0.005  0.001  0.000  0.000  0.000  0.000  0.000  0.000  0.000  0.000  0.000  0.000  0.000  0.000  0.011
    4  0.000  0.002  0.000  0.000  0.000  0.000  0.000  0.000  0.000  0.000  0.000  0.000  0.000  0.000  0.000  0.000  0.002
    5  0.000  0.000  0.000  0.002  0.000  0.000  0.000  0.000  0.000  0.000  0.000  0.000  0.000  0.000  0.000  0.000  0.002
    6  0.000  0.000  0.001  0.003  0.000  0.000  0.000  0.000  0.000  0.000  0.000  0.000  0.000  0.000  0.000  0.000  0.004
    7  0.000  0.001  0.000  0.000  0.000  0.000  0.000  0.000  0.000  0.000  0.000  0.000  0.000  0.000  0.000  0.000  0.002
    8  0.000  0.003  0.001  0.001  0.000  0.000  0.000  0.000  0.000  0.000  0.000  0.000  0.000  0.000  0.000  0.000  0.004
    9  0.000  0.001  0.008  0.001  0.000  0.000  0.000  0.000  0.000  0.000  0.000  0.000  0.000  0.000  0.000  0.000  0.010
   10  0.000  0.000  0.001  0.007  0.000  0.000  0.000  0.000  0.000  0.000  0.000  0.000  0.000  0.000  0.000  0.000  0.008
   11  0.000  0.000  0.000  0.001  0.000  0.000  0.000  0.000  0.000  0.000  0.000  0.000  0.000  0.000  0.000  0.000  0.002
   12  0.000  0.001  0.009  0.000  0.000  0.000  0.000  0.000  0.000  0.000  0.000  0.000  0.000  0.000  0.000  0.000  0.010
   13  0.000  0.003  0.006  0.006  0.000  0.000  0.000  0.000  0.000  0.000  0.000  0.000  0.000  0.000  0.000  0.000  0.015
   14  0.000  0.000  0.000  0.000  0.000  0.000  0.000  0.000  0.000  0.000  0.000  0.000  0.000  0.000  0.000  0.000  0.001
   15  0.000  0.004  0.005  0.005  0.000  0.000  0.000  0.000  0.000  0.000  0.000  0.000  0.000  0.000  0.000  0.000  0.014
   16  0.000  0.001  0.000  0.000  0.000  0.000  0.000  0.000  0.000  0.000  0.000  0.000  0.000  0.000  0.000  0.000  0.001
   17  0.000  0.001  0.002  0.000  0.000  0.000  0.000  0.000  0.000  0.000  0.000  0.000  0.000  0.000  0.000  0.000  0.003
   18  0.000  0.000  0.010  0.002  0.000  0.000  0.000  0.000  0.000  0.000  0.000  0.000  0.000  0.000  0.000  0.000  0.013
   19  0.000  0.000  0.007  0.000  0.000  0.000  0.000  0.000  0.000  0.000  0.000  0.000  0.000  0.000  0.000  0.000  0.008
   20  0.000  0.000  0.004  0.005  0.000  0.000  0.000  0.000  0.000  0.000  0.000  0.000  0.000  0.000  0.000  0.000  0.010
   21  0.000  0.000  0.003  0.001  0.000  0.000  0.000  0.000  0.000  0.000  0.000  0.000  0.000  0.000  0.000  0.000  0.004
   22  0.001  0.002  0.004  0.004  0.000  0.000  0.000  0.000  0.000  0.000  0.000  0.000  0.000  0.000  0.000  0.000  0.011
   23  0.000  0.000  0.002  0.000  0.000  0.000  0.000  0.000  0.000  0.000  0.000  0.000  0.000  0.000  0.000  0.000  0.003
   24  0.000  0.004  0.004  0.003  0.000  0.000  0.000  0.000  0.000  0.000  0.000  0.000  0.000  0.000  0.000  0.000  0.011
   25  0.000  0.000  0.000  0.000  0.000  0.000  0.000  0.000  0.000  0.000  0.000  0.000  0.001  0.000  0.000  0.000  0.002
   26  0.000  0.000  0.001  0.000  0.000  0.000  0.000  0.000  0.003  0.000  0.000  0.000  0.001  0.000  0.000  0.000  0.005
   27  0.003  0.000  0.000  0.000  0.001  0.129  0.013  0.012  0.000  0.000  0.000  0.000  0.000  0.000  0.000  0.000  0.158
   28  0.001  0.000  0.000  0.000  0.001  0.001  0.003  0.004  0.002  0.000  0.000  0.000  0.000  0.000  0.000  0.000  0.011
   29  0.006  0.000  0.000  0.000  0.000  0.137  0.026  0.013  0.000  0.000  0.000  0.000  0.000  0.000  0.000  0.000  0.182
   30  0.002  0.000  0.000  0.000  0.000  0.000  0.005  0.018  0.002  0.000  0.000  0.000  0.000  0.000  0.000  0.000  0.028
   31  0.000  0.000  0.000  0.000  0.000  0.002  0.000  0.001  0.000  0.000  0.000  0.000  0.000  0.000  0.000  0.000  0.004
   32  0.000  0.000  0.000  0.000  0.000  0.003  0.002  0.003  0.000  0.000  0.000  0.000  0.000  0.000  0.000  0.000  0.009
   33  0.002  0.000  0.000  0.000  0.000  0.017  0.007  0.001  0.001  0.000  0.000  0.000  0.000  0.000  0.000  0.000  0.027
   34  0.005  0.000  0.000  0.000  0.000  0.000  0.026  0.099  0.001  0.000  0.000  0.000  0.000  0.000  0.000  0.000  0.132
   35  0.001  0.000  0.000  0.000  0.001  0.022  0.002  0.003  0.000  0.000  0.000  0.000  0.000  0.000  0.000  0.000  0.029
   36  0.000  0.000  0.000  0.000  0.001  0.000  0.000  0.003  0.000  0.000  0.000  0.000  0.000  0.000  0.000  0.000  0.004
   37  0.000  0.000  0.000  0.000  0.000  0.002  0.002  0.005  0.000  0.000  0.000  0.000  0.000  0.000  0.000  0.000  0.010
   38  0.000  0.000  0.000  0.000  0.000  0.004  0.000  0.002  0.002  0.000  0.000  0.000  0.000  0.000  0.000  0.000  0.009
   39  0.000  0.000  0.000  0.000  0.000  0.001  0.000  0.000  0.001  0.000  0.000  0.000  0.000  0.000  0.000  0.000  0.003
   40  0.001  0.000  0.000  0.000  0.001  0.000  0.003  0.025  0.001  0.000  0.000  0.000  0.000  0.000  0.000  0.000  0.030
   41  0.001  0.000  0.000  0.000  0.000  0.002  0.002  0.000  0.001  0.000  0.000  0.000  0.000  0.000  0.000  0.000  0.006
   42  0.003  0.000  0.000  0.000  0.000  0.000  0.014  0.101  0.000  0.000  0.000  0.000  0.000  0.000  0.000  0.000  0.119
   43  0.000  0.000  0.000  0.000  0.001  0.001  0.001  0.006  0.000  0.000  0.000  0.000  0.000  0.000  0.000  0.000  0.009
   44  0.000  0.000  0.000  0.000  0.000  0.001  0.000  0.004  0.000  0.000  0.000  0.000  0.000  0.000  0.000  0.000  0.005
   45  0.000  0.000  0.000  0.000  0.000  0.000  0.000  0.000  0.000  0.000  0.000  0.000  0.000  0.000  0.000  0.000  0.000
   46  0.000  0.000  0.000  0.000  0.000  0.000  0.000  0.000  0.000  0.000  0.000  0.000  0.000  0.000  0.000  0.000  0.000
   47  0.000  0.000  0.001  0.000  0.000  0.000  0.000  0.000  0.000  0.000  0.000  0.000  0.001  0.000  0.000  0.000  0.002
   48  0.000  0.000  0.000  0.000  0.000  0.000  0.000  0.000  0.001  0.000  0.000  0.000  0.000  0.000  0.000  0.000  0.002
tot    0.029  0.037  0.079  0.043  0.007  0.323  0.107  0.301  0.016  0.000  0.000  0.000  0.003  0.000  0.000  0.001  0.945
```

The filled states of r²SCAN, per eV and atom, summed from VASP's projections with a Gaussian of standard deviation 0.15 eV, and the two spectra in barns per eV and atom, are below. Rows with next to no filled states are left out.

| Binding energy (eV) | O s | O p | P s | P p | P d | V s | V p | V d | Cu s | Cu p | Cu d | Cu f | As s | As p | As d | Ta s | Ta p | Ta d | At 1.5 keV | At 6 keV |
| --- | --- | --- | --- | --- | --- | --- | --- | --- | --- | --- | --- | --- | --- | --- | --- | --- | --- | --- | --- | --- |
| -0.4 | 0.000 | 0.000 | 0.000 | 0.000 | 0.000 | 0.000 | 0.000 | 0.000 | 0.000 | 0.000 | 0.001 | 0.000 | 0.000 | 0.000 | 0.000 | 0.000 | 0.000 | 0.000 | 18.9 | 0.119 |
| -0.2 | 0.000 | 0.006 | 0.000 | 0.000 | 0.000 | 0.000 | 0.000 | 0.000 | 0.001 | 0.000 | 0.030 | 0.000 | 0.000 | 0.000 | 0.000 | 0.000 | 0.000 | 0.000 | 76.9 | 0.491 |
| 0.0 | 0.002 | 0.035 | 0.000 | 0.000 | 0.000 | 0.000 | 0.000 | 0.003 | 0.005 | 0.001 | 0.194 | 0.000 | 0.000 | 0.000 | 0.000 | 0.000 | 0.000 | 0.001 | 198 | 1.28 |
| 0.2 | 0.005 | 0.072 | 0.000 | 0.001 | 0.001 | 0.000 | 0.001 | 0.007 | 0.013 | 0.002 | 0.448 | 0.000 | 0.000 | 0.001 | 0.001 | 0.000 | 0.000 | 0.002 | 347 | 2.27 |
| 0.4 | 0.008 | 0.077 | 0.000 | 0.001 | 0.001 | 0.000 | 0.001 | 0.009 | 0.017 | 0.003 | 0.571 | 0.000 | 0.001 | 0.002 | 0.001 | 0.000 | 0.000 | 0.003 | 454 | 2.97 |
| 0.6 | 0.009 | 0.063 | 0.000 | 0.000 | 0.000 | 0.000 | 0.000 | 0.009 | 0.014 | 0.003 | 0.570 | 0.000 | 0.001 | 0.002 | 0.001 | 0.000 | 0.000 | 0.003 | 515 | 3.27 |
| 0.8 | 0.007 | 0.057 | 0.000 | 0.000 | 0.000 | 0.000 | 0.000 | 0.008 | 0.012 | 0.003 | 0.639 | 0.000 | 0.001 | 0.001 | 0.001 | 0.000 | 0.000 | 0.003 | 603 | 3.57 |
| 1.0 | 0.004 | 0.061 | 0.000 | 0.000 | 0.000 | 0.000 | 0.001 | 0.006 | 0.009 | 0.003 | 0.782 | 0.000 | 0.001 | 0.001 | 0.001 | 0.000 | 0.000 | 0.002 | 834 | 4.53 |
| 1.2 | 0.003 | 0.087 | 0.000 | 0.001 | 0.001 | 0.000 | 0.001 | 0.008 | 0.008 | 0.006 | 1.457 | 0.000 | 0.001 | 0.002 | 0.001 | 0.000 | 0.000 | 0.003 | 1260 | 6.46 |
| 1.4 | 0.003 | 0.091 | 0.000 | 0.001 | 0.001 | 0.000 | 0.001 | 0.009 | 0.010 | 0.008 | 2.348 | 0.000 | 0.001 | 0.003 | 0.001 | 0.000 | 0.000 | 0.004 | 1680 | 8.47 |
| 1.6 | 0.003 | 0.074 | 0.000 | 0.001 | 0.000 | 0.000 | 0.001 | 0.010 | 0.010 | 0.008 | 2.535 | 0.000 | 0.001 | 0.003 | 0.001 | 0.000 | 0.000 | 0.004 | 1820 | 9.09 |
| 1.8 | 0.002 | 0.055 | 0.000 | 0.001 | 0.000 | 0.000 | 0.000 | 0.008 | 0.009 | 0.007 | 1.996 | 0.000 | 0.001 | 0.003 | 0.001 | 0.000 | 0.000 | 0.004 | 1600 | 8.1 |
| 2.0 | 0.001 | 0.043 | 0.000 | 0.000 | 0.000 | 0.000 | 0.000 | 0.005 | 0.009 | 0.008 | 1.440 | 0.000 | 0.002 | 0.002 | 0.001 | 0.000 | 0.000 | 0.003 | 1270 | 6.57 |
| 2.2 | 0.001 | 0.034 | 0.000 | 0.000 | 0.000 | 0.000 | 0.000 | 0.005 | 0.011 | 0.011 | 1.195 | 0.000 | 0.002 | 0.001 | 0.001 | 0.000 | 0.000 | 0.003 | 963 | 5.24 |
| 2.4 | 0.001 | 0.023 | 0.000 | 0.000 | 0.000 | 0.000 | 0.000 | 0.003 | 0.015 | 0.013 | 0.768 | 0.000 | 0.001 | 0.001 | 0.000 | 0.000 | 0.000 | 0.002 | 698 | 4.14 |
| 2.6 | 0.001 | 0.022 | 0.000 | 0.000 | 0.000 | 0.000 | 0.000 | 0.002 | 0.023 | 0.014 | 0.502 | 0.000 | 0.000 | 0.000 | 0.000 | 0.000 | 0.000 | 0.002 | 489 | 3.32 |
| 2.8 | 0.001 | 0.026 | 0.000 | 0.000 | 0.000 | 0.000 | 0.000 | 0.002 | 0.029 | 0.014 | 0.401 | 0.000 | 0.000 | 0.000 | 0.000 | 0.000 | 0.000 | 0.002 | 333 | 2.6 |
| 3.0 | 0.001 | 0.016 | 0.000 | 0.000 | 0.000 | 0.000 | 0.000 | 0.001 | 0.019 | 0.008 | 0.183 | 0.000 | 0.000 | 0.000 | 0.000 | 0.000 | 0.000 | 0.001 | 193 | 1.69 |
| 3.2 | 0.001 | 0.004 | 0.000 | 0.000 | 0.000 | 0.000 | 0.000 | 0.000 | 0.006 | 0.002 | 0.040 | 0.000 | 0.000 | 0.000 | 0.000 | 0.000 | 0.000 | 0.000 | 82 | 0.793 |
| 3.4 | 0.000 | 0.001 | 0.000 | 0.000 | 0.000 | 0.000 | 0.000 | 0.000 | 0.001 | 0.000 | 0.005 | 0.000 | 0.000 | 0.000 | 0.000 | 0.000 | 0.000 | 0.000 | 24.1 | 0.26 |
| 3.6 | 0.000 | 0.000 | 0.000 | 0.000 | 0.000 | 0.000 | 0.000 | 0.000 | 0.000 | 0.000 | 0.000 | 0.000 | 0.000 | 0.000 | 0.000 | 0.000 | 0.000 | 0.000 | 6.9 | 0.079 |
| 3.8 | 0.000 | 0.007 | 0.000 | 0.000 | 0.000 | 0.000 | 0.000 | 0.000 | 0.000 | 0.000 | 0.002 | 0.000 | 0.000 | 0.000 | 0.000 | 0.000 | 0.000 | 0.000 | 11.1 | 0.114 |
| 4.0 | 0.000 | 0.069 | 0.000 | 0.000 | 0.000 | 0.000 | 0.000 | 0.000 | 0.001 | 0.002 | 0.015 | 0.001 | 0.000 | 0.000 | 0.000 | 0.000 | 0.000 | 0.001 | 31.6 | 0.33 |
| 4.2 | 0.001 | 0.209 | 0.000 | 0.000 | 0.000 | 0.000 | 0.000 | 0.001 | 0.003 | 0.008 | 0.043 | 0.002 | 0.000 | 0.000 | 0.001 | 0.000 | 0.001 | 0.002 | 65.5 | 0.702 |
| 4.4 | 0.001 | 0.354 | 0.000 | 0.000 | 0.001 | 0.000 | 0.001 | 0.002 | 0.005 | 0.015 | 0.068 | 0.004 | 0.000 | 0.001 | 0.003 | 0.000 | 0.002 | 0.002 | 102 | 1.12 |
| 4.6 | 0.002 | 0.447 | 0.000 | 0.000 | 0.001 | 0.000 | 0.002 | 0.004 | 0.007 | 0.021 | 0.088 | 0.006 | 0.000 | 0.001 | 0.005 | 0.000 | 0.002 | 0.003 | 131 | 1.45 |
| 4.8 | 0.002 | 0.448 | 0.000 | 0.000 | 0.001 | 0.001 | 0.003 | 0.005 | 0.008 | 0.022 | 0.097 | 0.005 | 0.000 | 0.001 | 0.006 | 0.001 | 0.002 | 0.003 | 149 | 1.68 |
| 5.0 | 0.002 | 0.454 | 0.000 | 0.000 | 0.002 | 0.001 | 0.003 | 0.006 | 0.008 | 0.024 | 0.102 | 0.005 | 0.000 | 0.002 | 0.007 | 0.001 | 0.003 | 0.004 | 162 | 1.87 |
| 5.2 | 0.002 | 0.493 | 0.000 | 0.001 | 0.003 | 0.001 | 0.004 | 0.007 | 0.009 | 0.028 | 0.112 | 0.005 | 0.000 | 0.003 | 0.009 | 0.001 | 0.003 | 0.005 | 173 | 2.07 |
| 5.4 | 0.002 | 0.507 | 0.000 | 0.001 | 0.005 | 0.002 | 0.006 | 0.011 | 0.011 | 0.028 | 0.117 | 0.004 | 0.000 | 0.003 | 0.010 | 0.001 | 0.003 | 0.006 | 178 | 2.25 |
| 5.6 | 0.003 | 0.450 | 0.000 | 0.001 | 0.007 | 0.003 | 0.006 | 0.014 | 0.011 | 0.026 | 0.099 | 0.004 | 0.000 | 0.003 | 0.009 | 0.001 | 0.003 | 0.008 | 171 | 2.37 |
| 5.8 | 0.003 | 0.390 | 0.000 | 0.001 | 0.006 | 0.003 | 0.005 | 0.016 | 0.012 | 0.025 | 0.078 | 0.003 | 0.000 | 0.003 | 0.007 | 0.002 | 0.003 | 0.010 | 162 | 2.52 |
| 6.0 | 0.003 | 0.366 | 0.000 | 0.001 | 0.005 | 0.003 | 0.006 | 0.020 | 0.013 | 0.025 | 0.067 | 0.003 | 0.000 | 0.004 | 0.007 | 0.002 | 0.004 | 0.013 | 156 | 2.72 |
| 6.2 | 0.003 | 0.361 | 0.000 | 0.001 | 0.004 | 0.005 | 0.006 | 0.025 | 0.016 | 0.024 | 0.060 | 0.003 | 0.000 | 0.004 | 0.007 | 0.003 | 0.003 | 0.015 | 153 | 2.9 |
| 6.4 | 0.004 | 0.347 | 0.000 | 0.001 | 0.004 | 0.004 | 0.005 | 0.025 | 0.021 | 0.023 | 0.055 | 0.002 | 0.000 | 0.005 | 0.007 | 0.003 | 0.002 | 0.016 | 147 | 2.95 |
| 6.6 | 0.003 | 0.290 | 0.000 | 0.001 | 0.004 | 0.003 | 0.003 | 0.019 | 0.024 | 0.019 | 0.046 | 0.002 | 0.000 | 0.004 | 0.005 | 0.002 | 0.001 | 0.014 | 139 | 2.95 |
| 6.8 | 0.003 | 0.275 | 0.000 | 0.001 | 0.003 | 0.004 | 0.002 | 0.021 | 0.027 | 0.017 | 0.045 | 0.002 | 0.000 | 0.005 | 0.004 | 0.004 | 0.001 | 0.015 | 134 | 3.02 |
| 7.0 | 0.003 | 0.260 | 0.000 | 0.001 | 0.003 | 0.002 | 0.002 | 0.025 | 0.032 | 0.015 | 0.042 | 0.001 | 0.000 | 0.005 | 0.003 | 0.004 | 0.001 | 0.016 | 130 | 3.08 |
| 7.2 | 0.003 | 0.220 | 0.000 | 0.001 | 0.003 | 0.001 | 0.001 | 0.023 | 0.033 | 0.013 | 0.034 | 0.001 | 0.000 | 0.005 | 0.003 | 0.002 | 0.001 | 0.019 | 120 | 2.97 |
| 7.4 | 0.002 | 0.169 | 0.000 | 0.001 | 0.002 | 0.000 | 0.000 | 0.012 | 0.029 | 0.009 | 0.025 | 0.001 | 0.000 | 0.006 | 0.002 | 0.001 | 0.000 | 0.022 | 103 | 2.59 |
| 7.6 | 0.002 | 0.098 | 0.000 | 0.001 | 0.001 | 0.000 | 0.000 | 0.004 | 0.014 | 0.004 | 0.014 | 0.000 | 0.000 | 0.012 | 0.001 | 0.000 | 0.000 | 0.010 | 89.7 | 2.16 |
| 7.8 | 0.006 | 0.134 | 0.000 | 0.002 | 0.000 | 0.000 | 0.000 | 0.001 | 0.009 | 0.006 | 0.015 | 0.001 | 0.000 | 0.036 | 0.001 | 0.000 | 0.000 | 0.002 | 97.3 | 2.16 |
| 8.0 | 0.010 | 0.216 | 0.000 | 0.005 | 0.000 | 0.000 | 0.000 | 0.001 | 0.014 | 0.009 | 0.024 | 0.001 | 0.000 | 0.060 | 0.001 | 0.000 | 0.000 | 0.002 | 116 | 2.49 |
| 8.2 | 0.010 | 0.212 | 0.000 | 0.009 | 0.000 | 0.000 | 0.000 | 0.001 | 0.015 | 0.010 | 0.021 | 0.001 | 0.000 | 0.056 | 0.001 | 0.000 | 0.000 | 0.002 | 122 | 2.58 |
| 8.4 | 0.009 | 0.188 | 0.000 | 0.019 | 0.000 | 0.000 | 0.000 | 0.001 | 0.015 | 0.009 | 0.018 | 0.001 | 0.000 | 0.041 | 0.001 | 0.000 | 0.000 | 0.001 | 111 | 2.34 |
| 8.6 | 0.009 | 0.180 | 0.000 | 0.026 | 0.000 | 0.000 | 0.000 | 0.001 | 0.016 | 0.008 | 0.018 | 0.001 | 0.000 | 0.031 | 0.000 | 0.000 | 0.000 | 0.001 | 93.1 | 1.94 |
| 8.8 | 0.006 | 0.131 | 0.000 | 0.021 | 0.000 | 0.000 | 0.000 | 0.000 | 0.013 | 0.006 | 0.013 | 0.001 | 0.000 | 0.021 | 0.000 | 0.000 | 0.000 | 0.000 | 66.5 | 1.39 |
| 9.0 | 0.003 | 0.051 | 0.000 | 0.010 | 0.000 | 0.000 | 0.000 | 0.000 | 0.006 | 0.002 | 0.005 | 0.000 | 0.000 | 0.007 | 0.000 | 0.000 | 0.000 | 0.000 | 35.6 | 0.747 |
| 9.2 | 0.000 | 0.006 | 0.000 | 0.001 | 0.000 | 0.000 | 0.000 | 0.000 | 0.001 | 0.000 | 0.001 | 0.000 | 0.000 | 0.001 | 0.000 | 0.000 | 0.000 | 0.000 | 12.8 | 0.27 |
| 10.6 | 0.002 | 0.006 | 0.004 | 0.000 | 0.000 | 0.000 | 0.000 | 0.000 | 0.000 | 0.000 | 0.001 | 0.000 | 0.000 | 0.000 | 0.000 | 0.000 | 0.000 | 0.000 | 16.7 | 0.437 |
| 10.8 | 0.013 | 0.034 | 0.020 | 0.000 | 0.000 | 0.000 | 0.000 | 0.000 | 0.002 | 0.002 | 0.003 | 0.000 | 0.001 | 0.000 | 0.000 | 0.000 | 0.000 | 0.000 | 31.3 | 0.84 |
| 11.0 | 0.012 | 0.031 | 0.018 | 0.000 | 0.000 | 0.000 | 0.000 | 0.000 | 0.002 | 0.002 | 0.002 | 0.000 | 0.001 | 0.000 | 0.000 | 0.000 | 0.000 | 0.000 | 39.3 | 1.2 |
| 11.2 | 0.006 | 0.012 | 0.003 | 0.000 | 0.000 | 0.000 | 0.000 | 0.000 | 0.001 | 0.001 | 0.001 | 0.000 | 0.007 | 0.000 | 0.000 | 0.000 | 0.000 | 0.000 | 54.8 | 2.08 |
| 11.4 | 0.026 | 0.046 | 0.000 | 0.000 | 0.000 | 0.000 | 0.000 | 0.000 | 0.003 | 0.003 | 0.005 | 0.001 | 0.049 | 0.000 | 0.000 | 0.000 | 0.000 | 0.000 | 89.5 | 3.75 |
| 11.6 | 0.039 | 0.071 | 0.000 | 0.000 | 0.000 | 0.000 | 0.000 | 0.000 | 0.004 | 0.004 | 0.007 | 0.001 | 0.076 | 0.000 | 0.000 | 0.000 | 0.000 | 0.000 | 108 | 4.62 |
| 11.8 | 0.022 | 0.042 | 0.000 | 0.000 | 0.000 | 0.000 | 0.000 | 0.000 | 0.003 | 0.003 | 0.004 | 0.000 | 0.044 | 0.000 | 0.000 | 0.000 | 0.000 | 0.000 | 82.7 | 3.55 |
| 12.0 | 0.005 | 0.009 | 0.000 | 0.000 | 0.000 | 0.000 | 0.000 | 0.000 | 0.001 | 0.001 | 0.001 | 0.000 | 0.010 | 0.000 | 0.000 | 0.000 | 0.000 | 0.000 | 39.1 | 1.69 |
| 12.2 | 0.000 | 0.000 | 0.000 | 0.000 | 0.000 | 0.000 | 0.000 | 0.000 | 0.000 | 0.000 | 0.000 | 0.000 | 0.000 | 0.000 | 0.000 | 0.000 | 0.000 | 0.000 | 11.3 | 0.488 |
| 19.8 | 0.002 | 0.000 | 0.000 | 0.000 | 0.000 | 0.000 | 0.000 | 0.000 | 0.000 | 0.000 | 0.000 | 0.000 | 0.000 | 0.000 | 0.000 | 0.000 | 0.000 | 0.000 | 33.5 | 0.723 |
| 20.0 | 0.041 | 0.000 | 0.000 | 0.000 | 0.000 | 0.000 | 0.001 | 0.001 | 0.001 | 0.001 | 0.001 | 0.000 | 0.000 | 0.000 | 0.000 | 0.000 | 0.001 | 0.002 | 120 | 2.56 |
| 20.2 | 0.235 | 0.001 | 0.000 | 0.000 | 0.000 | 0.000 | 0.009 | 0.009 | 0.003 | 0.006 | 0.005 | 0.001 | 0.000 | 0.000 | 0.000 | 0.000 | 0.006 | 0.007 | 251 | 5.33 |
| 20.4 | 0.347 | 0.001 | 0.000 | 0.000 | 0.000 | 0.001 | 0.014 | 0.016 | 0.005 | 0.009 | 0.008 | 0.002 | 0.000 | 0.000 | 0.000 | 0.001 | 0.007 | 0.009 | 328 | 6.95 |
| 20.6 | 0.226 | 0.001 | 0.000 | 0.000 | 0.000 | 0.004 | 0.006 | 0.007 | 0.004 | 0.006 | 0.005 | 0.002 | 0.000 | 0.000 | 0.000 | 0.001 | 0.004 | 0.006 | 317 | 6.73 |
| 20.8 | 0.200 | 0.001 | 0.000 | 0.000 | 0.000 | 0.007 | 0.001 | 0.002 | 0.003 | 0.006 | 0.004 | 0.001 | 0.000 | 0.002 | 0.001 | 0.002 | 0.003 | 0.004 | 314 | 6.65 |
| 21.0 | 0.290 | 0.003 | 0.000 | 0.000 | 0.000 | 0.004 | 0.000 | 0.000 | 0.004 | 0.006 | 0.005 | 0.001 | 0.000 | 0.014 | 0.005 | 0.004 | 0.001 | 0.001 | 384 | 7.98 |
| 21.2 | 0.454 | 0.006 | 0.000 | 0.000 | 0.000 | 0.001 | 0.000 | 0.000 | 0.006 | 0.008 | 0.006 | 0.002 | 0.000 | 0.033 | 0.012 | 0.002 | 0.000 | 0.000 | 465 | 9.48 |
| 21.4 | 0.423 | 0.006 | 0.000 | 0.001 | 0.000 | 0.000 | 0.000 | 0.000 | 0.006 | 0.007 | 0.006 | 0.001 | 0.000 | 0.031 | 0.012 | 0.001 | 0.000 | 0.000 | 464 | 9.35 |
| 21.6 | 0.305 | 0.005 | 0.000 | 0.009 | 0.003 | 0.000 | 0.000 | 0.000 | 0.005 | 0.005 | 0.004 | 0.001 | 0.000 | 0.017 | 0.006 | 0.000 | 0.000 | 0.000 | 386 | 7.71 |
| 21.8 | 0.261 | 0.006 | 0.000 | 0.022 | 0.007 | 0.000 | 0.000 | 0.000 | 0.004 | 0.004 | 0.003 | 0.001 | 0.000 | 0.006 | 0.002 | 0.000 | 0.000 | 0.000 | 284 | 5.61 |
| 22.0 | 0.139 | 0.004 | 0.000 | 0.015 | 0.005 | 0.000 | 0.000 | 0.000 | 0.002 | 0.002 | 0.002 | 0.000 | 0.000 | 0.001 | 0.000 | 0.000 | 0.000 | 0.000 | 173 | 3.38 |
| 22.2 | 0.036 | 0.001 | 0.000 | 0.004 | 0.001 | 0.000 | 0.000 | 0.000 | 0.000 | 0.001 | 0.000 | 0.000 | 0.000 | 0.000 | 0.000 | 0.000 | 0.000 | 0.000 | 76.8 | 1.5 |
| 22.4 | 0.002 | 0.000 | 0.000 | 0.000 | 0.000 | 0.000 | 0.000 | 0.000 | 0.000 | 0.000 | 0.000 | 0.000 | 0.000 | 0.000 | 0.000 | 0.000 | 0.000 | 0.000 | 22.9 | 0.449 |
| 22.8 | 0.001 | 0.000 | 0.000 | 0.000 | 0.000 | 0.000 | 0.000 | 0.000 | 0.000 | 0.000 | 0.000 | 0.000 | 0.000 | 0.000 | 0.000 | 0.000 | 0.000 | 0.000 | 22 | 0.655 |
| 23.0 | 0.024 | 0.001 | 0.000 | 0.000 | 0.000 | 0.000 | 0.000 | 0.000 | 0.000 | 0.000 | 0.000 | 0.000 | 0.008 | 0.000 | 0.000 | 0.000 | 0.000 | 0.000 | 72.2 | 2.16 |
| 23.2 | 0.118 | 0.006 | 0.000 | 0.000 | 0.000 | 0.000 | 0.000 | 0.000 | 0.001 | 0.002 | 0.001 | 0.000 | 0.039 | 0.000 | 0.000 | 0.000 | 0.000 | 0.000 | 138 | 4.13 |
| 23.4 | 0.142 | 0.007 | 0.000 | 0.000 | 0.000 | 0.000 | 0.000 | 0.000 | 0.002 | 0.002 | 0.002 | 0.000 | 0.047 | 0.000 | 0.000 | 0.000 | 0.000 | 0.000 | 154 | 4.6 |
| 23.6 | 0.059 | 0.003 | 0.000 | 0.000 | 0.000 | 0.000 | 0.000 | 0.000 | 0.001 | 0.001 | 0.001 | 0.000 | 0.019 | 0.000 | 0.000 | 0.000 | 0.000 | 0.000 | 103 | 3.08 |
| 23.8 | 0.007 | 0.000 | 0.000 | 0.000 | 0.000 | 0.000 | 0.000 | 0.000 | 0.000 | 0.000 | 0.000 | 0.000 | 0.002 | 0.000 | 0.000 | 0.000 | 0.000 | 0.000 | 49.3 | 1.41 |
| 24.0 | 0.011 | 0.001 | 0.004 | 0.000 | 0.000 | 0.000 | 0.000 | 0.000 | 0.000 | 0.000 | 0.000 | 0.000 | 0.000 | 0.000 | 0.000 | 0.000 | 0.000 | 0.000 | 39.6 | 0.98 |
| 24.2 | 0.053 | 0.004 | 0.021 | 0.000 | 0.000 | 0.000 | 0.000 | 0.000 | 0.001 | 0.001 | 0.000 | 0.000 | 0.000 | 0.000 | 0.000 | 0.000 | 0.000 | 0.000 | 54.5 | 1.27 |
| 24.4 | 0.045 | 0.004 | 0.018 | 0.000 | 0.000 | 0.000 | 0.000 | 0.000 | 0.000 | 0.001 | 0.000 | 0.000 | 0.000 | 0.000 | 0.000 | 0.000 | 0.000 | 0.000 | 50.5 | 1.17 |
| 24.6 | 0.006 | 0.001 | 0.003 | 0.000 | 0.000 | 0.000 | 0.000 | 0.000 | 0.000 | 0.000 | 0.000 | 0.000 | 0.000 | 0.000 | 0.000 | 0.000 | 0.000 | 0.000 | 25.8 | 0.597 |

The peaks at 1.5 keV are below. A peak's place in LAK is the energy that has the same share of the electrons above it.

| Phase | Binding energy (eV) | In LAK (eV) | Height (b/eV per atom) | Made of |
| --- | --- | --- | --- | --- |
| S51 | 1.6 ± <0.1 | 1.6 | 1820 | Cu d 98% |
| S51 | 5.4 ± 0.1 | 5.5 | 178 | Cu d 49%, O p 22% |
| S51 | 21.3 ± 0.7 | 22.0 | 477 | O s 90% |
| S51 | 23.3 ± 0.5 | 23.8 | 156 | O s 71%, As s 27% |

### Cu2O, a competing phase

In r²SCAN, on a 7×7×7 mesh, the highest filled level is at 3.7344 eV. The settings and the last cycles are below, and then, as a sample of VASP's projections, those of the highest filled band at the first k-point. The atoms are 2 O, 4 Cu, in that order.

```
ENCUT = 500
ISMEAR = 0
SIGMA = 0.03
METAGGA = R2SCAN
LORBIT = 1
RWIGS = 0.85 1.32

       N       E                     dE             d eps       ncg     rms          rms(c)
DAV:   8    -0.584201168292E+02   -0.10592E-04   -0.41040E-05  1888   0.115E-01    0.907E-03
DAV:   9    -0.584201185926E+02   -0.17633E-05   -0.10341E-05  1416   0.395E-02
   1 F= -.58420119E+02 E0= -.58420119E+02  d E =-.913435E-22

band    28 # energy    3.73437249 # occ.  2.00000000
ion      s     py     pz     px    dxy    dyz    dz2    dxz  x2-y2  fy3x2   fxyz   fyz2    fz3   fxz2   fzx2    fx3    tot
    1  0.000  0.060  0.000  0.002  0.000  0.000  0.000  0.000  0.000  0.000  0.000  0.000  0.000  0.000  0.000  0.000  0.062
    2  0.000  0.060  0.000  0.002  0.000  0.000  0.000  0.000  0.000  0.000  0.000  0.000  0.000  0.000  0.000  0.000  0.062
    3  0.017  0.000  0.000  0.000  0.017  0.015  0.012  0.040  0.073  0.000  0.000  0.000  0.000  0.000  0.000  0.000  0.174
    4  0.034  0.000  0.000  0.000  0.035  0.039  0.024  0.065  0.037  0.000  0.000  0.000  0.000  0.000  0.000  0.000  0.234
    5  0.034  0.000  0.000  0.000  0.035  0.039  0.024  0.065  0.037  0.000  0.000  0.000  0.000  0.000  0.000  0.000  0.234
    6  0.017  0.000  0.000  0.000  0.017  0.015  0.012  0.040  0.073  0.000  0.000  0.000  0.000  0.000  0.000  0.000  0.174
tot    0.101  0.120  0.000  0.004  0.105  0.108  0.073  0.210  0.219  0.000  0.000  0.000  0.000  0.000  0.000  0.000  0.940
```

In LAK, on a 7×7×7 mesh, the highest filled level is at 4.1441 eV. The settings and the last cycles are below, and then, as a sample of VASP's projections, those of the highest filled band at the first k-point. The atoms are 2 O, 4 Cu, in that order.

```
ENCUT = 500
ISMEAR = 0
SIGMA = 0.03
METAGGA = LAK
LORBIT = 1
RWIGS = 0.85 1.32

       N       E                     dE             d eps       ncg     rms          rms(c)
DAV:   9     0.323217378646E+02    0.64191E-05   -0.78126E-06  1248   0.453E-02    0.808E-03
DAV:  10     0.323217393803E+02    0.15157E-05   -0.19103E-06  1224   0.246E-02
   1 F= 0.32321739E+02 E0= 0.32321739E+02  d E =-.528321E-17

band    28 # energy    4.14410398 # occ.  2.00000000
ion      s     py     pz     px    dxy    dyz    dz2    dxz  x2-y2  fy3x2   fxyz   fyz2    fz3   fxz2   fzx2    fx3    tot
    1  0.000  0.028  0.000  0.031  0.000  0.000  0.000  0.000  0.000  0.000  0.000  0.000  0.000  0.000  0.000  0.000  0.059
    2  0.000  0.028  0.000  0.031  0.000  0.000  0.000  0.000  0.000  0.000  0.000  0.000  0.000  0.000  0.000  0.000  0.059
    3  0.041  0.000  0.000  0.000  0.046  0.065  0.028  0.063  0.021  0.000  0.000  0.000  0.000  0.000  0.000  0.000  0.264
    4  0.010  0.000  0.000  0.000  0.011  0.018  0.007  0.016  0.083  0.000  0.000  0.000  0.000  0.000  0.000  0.000  0.146
    5  0.010  0.000  0.000  0.000  0.011  0.018  0.007  0.016  0.083  0.000  0.000  0.000  0.000  0.000  0.000  0.000  0.146
    6  0.041  0.000  0.000  0.000  0.046  0.065  0.028  0.063  0.021  0.000  0.000  0.000  0.000  0.000  0.000  0.000  0.264
tot    0.103  0.055  0.000  0.063  0.115  0.166  0.069  0.160  0.208  0.000  0.000  0.000  0.000  0.000  0.000  0.000  0.938
```

The filled states of r²SCAN, per eV and atom, summed from VASP's projections with a Gaussian of standard deviation 0.15 eV, and the two spectra in barns per eV and atom, are below. Rows with next to no filled states are left out.

| Binding energy (eV) | O s | O p | O d | Cu s | Cu p | Cu d | Cu f | At 1.5 keV | At 6 keV |
| --- | --- | --- | --- | --- | --- | --- | --- | --- | --- |
| -0.4 | 0.000 | 0.000 | 0.000 | 0.000 | 0.000 | 0.001 | 0.000 | 9.51 | 0.0954 |
| -0.2 | 0.000 | 0.002 | 0.000 | 0.002 | 0.000 | 0.013 | 0.000 | 43.1 | 0.43 |
| 0.0 | 0.000 | 0.015 | 0.000 | 0.012 | 0.000 | 0.089 | 0.000 | 135 | 1.34 |
| 0.2 | 0.000 | 0.045 | 0.000 | 0.036 | 0.002 | 0.277 | 0.001 | 311 | 3.06 |
| 0.4 | 0.001 | 0.091 | 0.000 | 0.080 | 0.007 | 0.628 | 0.004 | 525 | 5.12 |
| 0.6 | 0.002 | 0.112 | 0.000 | 0.112 | 0.012 | 0.896 | 0.005 | 632 | 6.08 |
| 0.8 | 0.002 | 0.066 | 0.000 | 0.069 | 0.011 | 0.610 | 0.003 | 569 | 5.25 |
| 1.0 | 0.001 | 0.040 | 0.000 | 0.031 | 0.010 | 0.361 | 0.002 | 515 | 4.19 |
| 1.2 | 0.001 | 0.086 | 0.001 | 0.032 | 0.023 | 0.653 | 0.005 | 670 | 4.5 |
| 1.4 | 0.001 | 0.126 | 0.001 | 0.028 | 0.034 | 1.095 | 0.007 | 1080 | 6.21 |
| 1.6 | 0.002 | 0.104 | 0.002 | 0.021 | 0.031 | 1.840 | 0.006 | 1750 | 9.07 |
| 1.8 | 0.002 | 0.072 | 0.003 | 0.015 | 0.025 | 3.442 | 0.005 | 2530 | 12.4 |
| 2.0 | 0.002 | 0.039 | 0.004 | 0.012 | 0.018 | 4.194 | 0.003 | 2990 | 14.3 |
| 2.2 | 0.001 | 0.020 | 0.005 | 0.010 | 0.020 | 3.654 | 0.003 | 2970 | 14.2 |
| 2.4 | 0.001 | 0.023 | 0.005 | 0.013 | 0.026 | 3.522 | 0.003 | 2640 | 12.8 |
| 2.6 | 0.001 | 0.025 | 0.005 | 0.016 | 0.025 | 2.631 | 0.003 | 2090 | 10.4 |
| 2.8 | 0.000 | 0.018 | 0.003 | 0.019 | 0.020 | 1.526 | 0.002 | 1510 | 8.02 |
| 3.0 | 0.000 | 0.012 | 0.003 | 0.038 | 0.021 | 1.334 | 0.001 | 1100 | 6.59 |
| 3.2 | 0.000 | 0.009 | 0.002 | 0.055 | 0.018 | 0.952 | 0.000 | 793 | 5.49 |
| 3.4 | 0.001 | 0.006 | 0.001 | 0.049 | 0.011 | 0.479 | 0.000 | 506 | 4.15 |
| 3.6 | 0.001 | 0.006 | 0.000 | 0.041 | 0.008 | 0.259 | 0.000 | 294 | 2.91 |
| 3.8 | 0.001 | 0.006 | 0.000 | 0.029 | 0.005 | 0.141 | 0.000 | 171 | 2 |
| 4.0 | 0.001 | 0.006 | 0.000 | 0.023 | 0.003 | 0.090 | 0.000 | 107 | 1.43 |
| 4.2 | 0.001 | 0.007 | 0.000 | 0.019 | 0.003 | 0.069 | 0.000 | 71.9 | 1.04 |
| 4.4 | 0.001 | 0.006 | 0.000 | 0.012 | 0.002 | 0.036 | 0.000 | 46.1 | 0.711 |
| 4.6 | 0.000 | 0.005 | 0.000 | 0.008 | 0.001 | 0.021 | 0.000 | 26.2 | 0.428 |
| 4.8 | 0.000 | 0.002 | 0.000 | 0.002 | 0.001 | 0.006 | 0.000 | 13.3 | 0.224 |
| 5.0 | 0.000 | 0.006 | 0.000 | 0.001 | 0.001 | 0.002 | 0.000 | 10 | 0.15 |
| 5.2 | 0.000 | 0.034 | 0.000 | 0.000 | 0.008 | 0.004 | 0.002 | 20.2 | 0.252 |
| 5.4 | 0.000 | 0.091 | 0.000 | 0.001 | 0.022 | 0.015 | 0.006 | 50.2 | 0.578 |
| 5.6 | 0.000 | 0.186 | 0.000 | 0.003 | 0.045 | 0.046 | 0.011 | 111 | 1.23 |
| 5.8 | 0.000 | 0.415 | 0.000 | 0.005 | 0.104 | 0.121 | 0.021 | 200 | 2.17 |
| 6.0 | 0.001 | 0.676 | 0.000 | 0.008 | 0.176 | 0.203 | 0.032 | 264 | 2.89 |
| 6.2 | 0.001 | 0.541 | 0.000 | 0.011 | 0.136 | 0.178 | 0.025 | 257 | 2.9 |
| 6.4 | 0.002 | 0.303 | 0.000 | 0.019 | 0.063 | 0.117 | 0.013 | 207 | 2.52 |
| 6.6 | 0.002 | 0.257 | 0.000 | 0.028 | 0.043 | 0.112 | 0.010 | 176 | 2.39 |
| 6.8 | 0.002 | 0.241 | 0.000 | 0.035 | 0.033 | 0.112 | 0.008 | 180 | 2.7 |
| 7.0 | 0.002 | 0.289 | 0.000 | 0.054 | 0.029 | 0.146 | 0.008 | 218 | 3.52 |
| 7.2 | 0.002 | 0.364 | 0.000 | 0.081 | 0.024 | 0.199 | 0.008 | 287 | 4.91 |
| 7.4 | 0.001 | 0.536 | 0.001 | 0.137 | 0.029 | 0.297 | 0.009 | 348 | 6.23 |
| 7.6 | 0.001 | 0.562 | 0.001 | 0.156 | 0.030 | 0.304 | 0.008 | 323 | 5.97 |
| 7.8 | 0.000 | 0.227 | 0.000 | 0.066 | 0.013 | 0.119 | 0.003 | 200 | 3.78 |
| 8.0 | 0.000 | 0.022 | 0.000 | 0.007 | 0.001 | 0.011 | 0.000 | 75.7 | 1.46 |
| 8.2 | 0.000 | 0.000 | 0.000 | 0.000 | 0.000 | 0.000 | 0.000 | 16.8 | 0.327 |
| 20.4 | 0.002 | 0.000 | 0.000 | 0.000 | 0.000 | 0.000 | 0.000 | 47 | 0.931 |
| 20.6 | 0.051 | 0.000 | 0.000 | 0.001 | 0.007 | 0.001 | 0.002 | 191 | 3.81 |
| 20.8 | 0.355 | 0.000 | 0.000 | 0.010 | 0.044 | 0.013 | 0.013 | 475 | 9.47 |
| 21.0 | 0.766 | 0.000 | 0.000 | 0.034 | 0.077 | 0.044 | 0.023 | 745 | 14.9 |
| 21.2 | 0.777 | 0.000 | 0.000 | 0.054 | 0.050 | 0.069 | 0.015 | 761 | 15.3 |
| 21.4 | 0.386 | 0.000 | 0.000 | 0.034 | 0.016 | 0.042 | 0.005 | 508 | 10.3 |
| 21.6 | 0.066 | 0.000 | 0.000 | 0.007 | 0.002 | 0.008 | 0.001 | 217 | 4.39 |
| 21.8 | 0.003 | 0.000 | 0.000 | 0.000 | 0.000 | 0.000 | 0.000 | 57.1 | 1.16 |

The peaks at 1.5 keV are below. A peak's place in LAK is the energy that has the same share of the electrons above it.

| Phase | Binding energy (eV) | In LAK (eV) | Height (b/eV per atom) | Made of |
| --- | --- | --- | --- | --- |
| Cu2O | 2.1 ± <0.1 | 2.1 | 3030 | Cu d 99% |
| Cu2O | 7.5 ± <0.1 | 7.5 | 351 | Cu d 58%, Cu s 26%, O p 11% |
| Cu2O | 21.1 ± 0.6 | 21.7 | 793 | O s 88% |

### Cu3As2O8, a competing phase

In r²SCAN, on a 6×6×3 mesh, the highest filled level is at 2.8785 eV. The settings and the last cycles are below, and then, as a sample of VASP's projections, those of the highest filled band of spin up at the first k-point. The atoms are 16 O, 6 Cu, 4 As, in that order.

```
ENCUT = 500
ISMEAR = 0
SIGMA = 0.03
ISPIN = 2
METAGGA = R2SCAN
LORBIT = 1
RWIGS = 0.85 1.32 1.19

       N       E                     dE             d eps       ncg     rms          rms(c)
DAV:  18    -0.248132962106E+03   -0.54890E-04   -0.60988E-05 16584   0.484E-02    0.256E-02
DAV:  19    -0.248132960267E+03    0.18388E-05   -0.18677E-05 13688   0.484E-02
   1 F= -.24813296E+03 E0= -.24813296E+03  d E =-.304710E-35  mag=     6.0000

band   114 # energy    2.87845957 # occ.  1.00000000
ion      s     py     pz     px    dxy    dyz    dz2    dxz  x2-y2  fy3x2   fxyz   fyz2    fz3   fxz2   fzx2    fx3    tot
    1  0.000  0.006  0.005  0.036  0.000  0.000  0.000  0.000  0.000  0.000  0.000  0.000  0.000  0.000  0.000  0.000  0.046
    2  0.000  0.004  0.013  0.004  0.000  0.000  0.000  0.000  0.000  0.000  0.000  0.000  0.000  0.000  0.000  0.000  0.021
    3  0.000  0.004  0.013  0.004  0.000  0.000  0.000  0.000  0.000  0.000  0.000  0.000  0.000  0.000  0.000  0.000  0.021
    4  0.000  0.004  0.012  0.016  0.000  0.000  0.000  0.000  0.000  0.000  0.000  0.000  0.000  0.000  0.000  0.000  0.033
    5  0.000  0.001  0.014  0.001  0.000  0.000  0.000  0.000  0.000  0.000  0.000  0.000  0.000  0.000  0.000  0.000  0.015
    6  0.000  0.006  0.005  0.036  0.000  0.000  0.000  0.000  0.000  0.000  0.000  0.000  0.000  0.000  0.000  0.000  0.046
    7  0.000  0.004  0.013  0.004  0.000  0.000  0.000  0.000  0.000  0.000  0.000  0.000  0.000  0.000  0.000  0.000  0.021
    8  0.000  0.004  0.012  0.016  0.000  0.000  0.000  0.000  0.000  0.000  0.000  0.000  0.000  0.000  0.000  0.000  0.033
    9  0.000  0.006  0.005  0.036  0.000  0.000  0.000  0.000  0.000  0.000  0.000  0.000  0.000  0.000  0.000  0.000  0.046
   10  0.000  0.001  0.014  0.001  0.000  0.000  0.000  0.000  0.000  0.000  0.000  0.000  0.000  0.000  0.000  0.000  0.015
   11  0.000  0.004  0.012  0.016  0.000  0.000  0.000  0.000  0.000  0.000  0.000  0.000  0.000  0.000  0.000  0.000  0.033
   12  0.000  0.004  0.012  0.016  0.000  0.000  0.000  0.000  0.000  0.000  0.000  0.000  0.000  0.000  0.000  0.000  0.033
   13  0.000  0.001  0.014  0.001  0.000  0.000  0.000  0.000  0.000  0.000  0.000  0.000  0.000  0.000  0.000  0.000  0.015
   14  0.000  0.004  0.013  0.004  0.000  0.000  0.000  0.000  0.000  0.000  0.000  0.000  0.000  0.000  0.000  0.000  0.021
   15  0.000  0.001  0.014  0.001  0.000  0.000  0.000  0.000  0.000  0.000  0.000  0.000  0.000  0.000  0.000  0.000  0.015
   16  0.000  0.006  0.005  0.036  0.000  0.000  0.000  0.000  0.000  0.000  0.000  0.000  0.000  0.000  0.000  0.000  0.046
   17  0.000  0.000  0.000  0.000  0.008  0.000  0.013  0.000  0.025  0.000  0.000  0.000  0.000  0.000  0.000  0.000  0.048
   18  0.000  0.000  0.000  0.000  0.008  0.000  0.013  0.000  0.025  0.000  0.000  0.000  0.000  0.000  0.000  0.000  0.048
   19  0.001  0.000  0.000  0.000  0.002  0.013  0.004  0.071  0.022  0.000  0.000  0.000  0.000  0.000  0.000  0.000  0.112
   20  0.000  0.000  0.000  0.000  0.008  0.000  0.013  0.000  0.025  0.000  0.000  0.000  0.000  0.000  0.000  0.000  0.048
   21  0.001  0.000  0.000  0.000  0.002  0.013  0.004  0.071  0.022  0.000  0.000  0.000  0.000  0.000  0.000  0.000  0.112
   22  0.000  0.000  0.000  0.000  0.008  0.000  0.013  0.000  0.025  0.000  0.000  0.000  0.000  0.000  0.000  0.000  0.048
   23  0.000  0.000  0.000  0.000  0.000  0.000  0.000  0.000  0.001  0.000  0.000  0.000  0.001  0.000  0.000  0.000  0.004
   24  0.000  0.000  0.000  0.000  0.000  0.000  0.000  0.000  0.001  0.000  0.000  0.000  0.001  0.000  0.000  0.000  0.004
   25  0.000  0.000  0.000  0.000  0.000  0.000  0.000  0.000  0.001  0.000  0.000  0.000  0.001  0.000  0.000  0.000  0.004
   26  0.000  0.000  0.000  0.000  0.000  0.000  0.000  0.000  0.001  0.000  0.000  0.000  0.001  0.000  0.000  0.000  0.004
tot    0.004  0.059  0.173  0.228  0.035  0.028  0.064  0.144  0.148  0.003  0.001  0.000  0.003  0.000  0.001  0.001  0.892
```

In LAK, on a 6×6×3 mesh, the highest filled level is at 3.0198 eV. The settings and the last cycles are below, and then, as a sample of VASP's projections, those of the highest filled band of spin up at the first k-point. The atoms are 16 O, 6 Cu, 4 As, in that order.

```
ENCUT = 500
ISMEAR = 0
SIGMA = 0.03
ISPIN = 2
METAGGA = LAK
LORBIT = 1
RWIGS = 0.85 1.32 1.19

       N       E                     dE             d eps       ncg     rms          rms(c)
DAV:  20     0.129873651648E+02    0.14304E-03   -0.31632E-05 13608   0.375E-02    0.141E-02
DAV:  21     0.129873721962E+02    0.70314E-05   -0.13009E-05 13448   0.314E-02
   1 F= 0.12987372E+02 E0= 0.12987372E+02  d E =-.708644E-25  mag=     6.0000

band   114 # energy    3.01978911 # occ.  1.00000000
ion      s     py     pz     px    dxy    dyz    dz2    dxz  x2-y2  fy3x2   fxyz   fyz2    fz3   fxz2   fzx2    fx3    tot
    1  0.000  0.006  0.005  0.035  0.000  0.000  0.000  0.000  0.000  0.000  0.000  0.000  0.000  0.000  0.000  0.000  0.046
    2  0.000  0.005  0.013  0.004  0.000  0.000  0.000  0.000  0.000  0.000  0.000  0.000  0.000  0.000  0.000  0.000  0.022
    3  0.000  0.005  0.013  0.004  0.000  0.000  0.000  0.000  0.000  0.000  0.000  0.000  0.000  0.000  0.000  0.000  0.022
    4  0.000  0.004  0.012  0.016  0.000  0.000  0.000  0.000  0.000  0.000  0.000  0.000  0.000  0.000  0.000  0.000  0.032
    5  0.000  0.000  0.015  0.001  0.000  0.000  0.000  0.000  0.000  0.000  0.000  0.000  0.000  0.000  0.000  0.000  0.017
    6  0.000  0.006  0.005  0.035  0.000  0.000  0.000  0.000  0.000  0.000  0.000  0.000  0.000  0.000  0.000  0.000  0.046
    7  0.000  0.005  0.013  0.004  0.000  0.000  0.000  0.000  0.000  0.000  0.000  0.000  0.000  0.000  0.000  0.000  0.022
    8  0.000  0.004  0.012  0.016  0.000  0.000  0.000  0.000  0.000  0.000  0.000  0.000  0.000  0.000  0.000  0.000  0.032
    9  0.000  0.006  0.005  0.035  0.000  0.000  0.000  0.000  0.000  0.000  0.000  0.000  0.000  0.000  0.000  0.000  0.046
   10  0.000  0.000  0.015  0.001  0.000  0.000  0.000  0.000  0.000  0.000  0.000  0.000  0.000  0.000  0.000  0.000  0.017
   11  0.000  0.004  0.012  0.016  0.000  0.000  0.000  0.000  0.000  0.000  0.000  0.000  0.000  0.000  0.000  0.000  0.032
   12  0.000  0.004  0.012  0.016  0.000  0.000  0.000  0.000  0.000  0.000  0.000  0.000  0.000  0.000  0.000  0.000  0.032
   13  0.000  0.000  0.015  0.001  0.000  0.000  0.000  0.000  0.000  0.000  0.000  0.000  0.000  0.000  0.000  0.000  0.017
   14  0.000  0.005  0.013  0.004  0.000  0.000  0.000  0.000  0.000  0.000  0.000  0.000  0.000  0.000  0.000  0.000  0.022
   15  0.000  0.000  0.015  0.001  0.000  0.000  0.000  0.000  0.000  0.000  0.000  0.000  0.000  0.000  0.000  0.000  0.017
   16  0.000  0.006  0.005  0.035  0.000  0.000  0.000  0.000  0.000  0.000  0.000  0.000  0.000  0.000  0.000  0.000  0.046
   17  0.000  0.000  0.000  0.000  0.008  0.000  0.014  0.000  0.025  0.000  0.000  0.000  0.000  0.000  0.000  0.000  0.048
   18  0.000  0.000  0.000  0.000  0.008  0.000  0.014  0.000  0.025  0.000  0.000  0.000  0.000  0.000  0.000  0.000  0.048
   19  0.001  0.000  0.000  0.000  0.002  0.011  0.004  0.066  0.021  0.000  0.000  0.000  0.000  0.000  0.000  0.000  0.105
   20  0.000  0.000  0.000  0.000  0.008  0.000  0.014  0.000  0.025  0.000  0.000  0.000  0.000  0.000  0.000  0.000  0.048
   21  0.001  0.000  0.000  0.000  0.002  0.011  0.004  0.066  0.021  0.000  0.000  0.000  0.000  0.000  0.000  0.000  0.105
   22  0.000  0.000  0.000  0.000  0.008  0.000  0.014  0.000  0.025  0.000  0.000  0.000  0.000  0.000  0.000  0.000  0.048
   23  0.000  0.000  0.000  0.000  0.000  0.000  0.000  0.000  0.001  0.001  0.000  0.000  0.001  0.000  0.000  0.000  0.004
   24  0.000  0.000  0.000  0.000  0.000  0.000  0.000  0.000  0.001  0.001  0.000  0.000  0.001  0.000  0.000  0.000  0.004
   25  0.000  0.000  0.000  0.000  0.000  0.000  0.000  0.000  0.001  0.001  0.000  0.000  0.001  0.000  0.000  0.000  0.004
   26  0.000  0.000  0.000  0.000  0.000  0.000  0.000  0.000  0.001  0.001  0.000  0.000  0.001  0.000  0.000  0.000  0.004
tot    0.004  0.062  0.178  0.228  0.036  0.025  0.064  0.136  0.145  0.003  0.002  0.000  0.003  0.001  0.001  0.001  0.888
```

The filled states of r²SCAN, per eV and atom, summed from VASP's projections with a Gaussian of standard deviation 0.15 eV, and the two spectra in barns per eV and atom, are below. Rows with next to no filled states are left out.

| Binding energy (eV) | O s | O p | Cu s | Cu p | Cu d | As s | As p | As d | As f | At 1.5 keV | At 6 keV |
| --- | --- | --- | --- | --- | --- | --- | --- | --- | --- | --- | --- |
| -0.2 | 0.000 | 0.003 | 0.000 | 0.000 | 0.003 | 0.000 | 0.000 | 0.000 | 0.000 | 24.3 | 0.138 |
| 0.0 | 0.000 | 0.032 | 0.000 | 0.000 | 0.044 | 0.000 | 0.000 | 0.001 | 0.000 | 87.1 | 0.503 |
| 0.2 | 0.003 | 0.119 | 0.003 | 0.002 | 0.221 | 0.000 | 0.002 | 0.002 | 0.002 | 200 | 1.16 |
| 0.4 | 0.005 | 0.197 | 0.006 | 0.005 | 0.412 | 0.001 | 0.003 | 0.005 | 0.003 | 315 | 1.84 |
| 0.6 | 0.005 | 0.221 | 0.005 | 0.006 | 0.445 | 0.001 | 0.004 | 0.006 | 0.003 | 388 | 2.27 |
| 0.8 | 0.005 | 0.239 | 0.006 | 0.006 | 0.472 | 0.001 | 0.004 | 0.006 | 0.003 | 443 | 2.57 |
| 1.0 | 0.005 | 0.290 | 0.008 | 0.006 | 0.581 | 0.001 | 0.004 | 0.008 | 0.004 | 505 | 2.88 |
| 1.2 | 0.005 | 0.319 | 0.007 | 0.007 | 0.671 | 0.001 | 0.005 | 0.009 | 0.004 | 562 | 3.15 |
| 1.4 | 0.005 | 0.301 | 0.005 | 0.007 | 0.672 | 0.001 | 0.006 | 0.009 | 0.003 | 600 | 3.32 |
| 1.6 | 0.005 | 0.317 | 0.005 | 0.008 | 0.740 | 0.001 | 0.006 | 0.010 | 0.003 | 628 | 3.46 |
| 1.8 | 0.006 | 0.336 | 0.006 | 0.008 | 0.763 | 0.002 | 0.007 | 0.010 | 0.004 | 630 | 3.49 |
| 2.0 | 0.006 | 0.332 | 0.005 | 0.007 | 0.662 | 0.002 | 0.007 | 0.009 | 0.004 | 599 | 3.35 |
| 2.2 | 0.006 | 0.326 | 0.004 | 0.007 | 0.641 | 0.002 | 0.008 | 0.009 | 0.004 | 558 | 3.14 |
| 2.4 | 0.005 | 0.306 | 0.004 | 0.007 | 0.597 | 0.001 | 0.008 | 0.009 | 0.003 | 500 | 2.86 |
| 2.6 | 0.005 | 0.296 | 0.003 | 0.007 | 0.451 | 0.001 | 0.008 | 0.008 | 0.003 | 418 | 2.45 |
| 2.8 | 0.005 | 0.289 | 0.003 | 0.008 | 0.337 | 0.001 | 0.007 | 0.008 | 0.003 | 342 | 2.08 |
| 3.0 | 0.004 | 0.299 | 0.003 | 0.009 | 0.294 | 0.001 | 0.007 | 0.008 | 0.003 | 295 | 1.88 |
| 3.2 | 0.004 | 0.318 | 0.004 | 0.011 | 0.278 | 0.001 | 0.007 | 0.008 | 0.003 | 271 | 1.82 |
| 3.4 | 0.004 | 0.334 | 0.005 | 0.013 | 0.249 | 0.001 | 0.007 | 0.010 | 0.003 | 253 | 1.8 |
| 3.6 | 0.004 | 0.356 | 0.005 | 0.016 | 0.217 | 0.001 | 0.008 | 0.013 | 0.003 | 236 | 1.79 |
| 3.8 | 0.004 | 0.376 | 0.006 | 0.022 | 0.196 | 0.001 | 0.009 | 0.015 | 0.003 | 219 | 1.79 |
| 4.0 | 0.004 | 0.369 | 0.006 | 0.025 | 0.165 | 0.001 | 0.010 | 0.016 | 0.003 | 200 | 1.79 |
| 4.2 | 0.004 | 0.334 | 0.008 | 0.025 | 0.134 | 0.001 | 0.011 | 0.015 | 0.003 | 185 | 1.82 |
| 4.4 | 0.005 | 0.344 | 0.011 | 0.026 | 0.131 | 0.001 | 0.012 | 0.016 | 0.003 | 176 | 1.89 |
| 4.6 | 0.005 | 0.323 | 0.013 | 0.024 | 0.124 | 0.001 | 0.013 | 0.015 | 0.002 | 166 | 1.9 |
| 4.8 | 0.005 | 0.254 | 0.013 | 0.018 | 0.104 | 0.001 | 0.013 | 0.011 | 0.002 | 151 | 1.83 |
| 5.0 | 0.005 | 0.209 | 0.015 | 0.013 | 0.097 | 0.001 | 0.014 | 0.008 | 0.001 | 136 | 1.78 |
| 5.2 | 0.005 | 0.182 | 0.015 | 0.010 | 0.081 | 0.001 | 0.018 | 0.007 | 0.001 | 127 | 1.78 |
| 5.4 | 0.005 | 0.168 | 0.013 | 0.009 | 0.066 | 0.001 | 0.026 | 0.005 | 0.001 | 125 | 1.89 |
| 5.6 | 0.007 | 0.181 | 0.011 | 0.008 | 0.069 | 0.001 | 0.037 | 0.004 | 0.001 | 136 | 2.14 |
| 5.8 | 0.009 | 0.201 | 0.010 | 0.009 | 0.075 | 0.002 | 0.047 | 0.004 | 0.001 | 153 | 2.52 |
| 6.0 | 0.012 | 0.233 | 0.012 | 0.010 | 0.069 | 0.002 | 0.062 | 0.003 | 0.001 | 170 | 2.99 |
| 6.2 | 0.013 | 0.261 | 0.014 | 0.012 | 0.059 | 0.003 | 0.075 | 0.004 | 0.001 | 185 | 3.41 |
| 6.4 | 0.012 | 0.279 | 0.015 | 0.014 | 0.061 | 0.003 | 0.082 | 0.004 | 0.000 | 197 | 3.71 |
| 6.6 | 0.012 | 0.287 | 0.018 | 0.013 | 0.073 | 0.002 | 0.085 | 0.004 | 0.000 | 204 | 3.85 |
| 6.8 | 0.010 | 0.290 | 0.021 | 0.012 | 0.077 | 0.002 | 0.087 | 0.003 | 0.000 | 193 | 3.72 |
| 7.0 | 0.007 | 0.231 | 0.023 | 0.009 | 0.050 | 0.001 | 0.070 | 0.003 | 0.000 | 155 | 3.11 |
| 7.2 | 0.004 | 0.135 | 0.017 | 0.004 | 0.024 | 0.001 | 0.041 | 0.002 | 0.000 | 99.1 | 2.09 |
| 7.4 | 0.001 | 0.046 | 0.007 | 0.001 | 0.008 | 0.000 | 0.014 | 0.000 | 0.000 | 47.8 | 1.05 |
| 7.6 | 0.000 | 0.007 | 0.001 | 0.000 | 0.001 | 0.000 | 0.002 | 0.000 | 0.000 | 16.4 | 0.37 |
| 7.8 | 0.000 | 0.000 | 0.000 | 0.000 | 0.000 | 0.000 | 0.000 | 0.000 | 0.000 | 3.81 | 0.0875 |
| 9.0 | 0.000 | 0.000 | 0.000 | 0.000 | 0.000 | 0.000 | 0.000 | 0.000 | 0.000 | 9.12 | 0.38 |
| 9.2 | 0.003 | 0.006 | 0.000 | 0.000 | 0.001 | 0.006 | 0.000 | 0.000 | 0.000 | 38.5 | 1.61 |
| 9.4 | 0.021 | 0.038 | 0.002 | 0.003 | 0.004 | 0.038 | 0.001 | 0.000 | 0.000 | 105 | 4.37 |
| 9.6 | 0.055 | 0.103 | 0.005 | 0.007 | 0.013 | 0.103 | 0.002 | 0.000 | 0.000 | 189 | 7.88 |
| 9.8 | 0.073 | 0.142 | 0.009 | 0.010 | 0.019 | 0.141 | 0.002 | 0.000 | 0.000 | 230 | 9.61 |
| 10.0 | 0.052 | 0.107 | 0.009 | 0.007 | 0.014 | 0.105 | 0.002 | 0.000 | 0.000 | 190 | 8.01 |
| 10.2 | 0.019 | 0.041 | 0.005 | 0.002 | 0.005 | 0.040 | 0.001 | 0.000 | 0.000 | 107 | 4.55 |
| 10.4 | 0.003 | 0.008 | 0.001 | 0.000 | 0.001 | 0.008 | 0.000 | 0.000 | 0.000 | 40.7 | 1.75 |
| 10.6 | 0.000 | 0.001 | 0.000 | 0.000 | 0.000 | 0.001 | 0.000 | 0.000 | 0.000 | 10.2 | 0.445 |
| 18.4 | 0.001 | 0.000 | 0.000 | 0.000 | 0.000 | 0.000 | 0.000 | 0.000 | 0.000 | 24.2 | 0.486 |
| 18.6 | 0.027 | 0.001 | 0.000 | 0.000 | 0.001 | 0.000 | 0.002 | 0.001 | 0.000 | 100 | 2.02 |
| 18.8 | 0.174 | 0.003 | 0.001 | 0.002 | 0.003 | 0.001 | 0.016 | 0.006 | 0.001 | 269 | 5.41 |
| 19.0 | 0.428 | 0.008 | 0.002 | 0.006 | 0.007 | 0.002 | 0.039 | 0.014 | 0.002 | 500 | 10 |
| 19.2 | 0.635 | 0.011 | 0.003 | 0.009 | 0.010 | 0.003 | 0.056 | 0.020 | 0.003 | 689 | 13.9 |
| 19.4 | 0.681 | 0.011 | 0.005 | 0.012 | 0.010 | 0.003 | 0.056 | 0.021 | 0.003 | 751 | 15.1 |
| 19.6 | 0.593 | 0.008 | 0.008 | 0.011 | 0.008 | 0.003 | 0.045 | 0.018 | 0.003 | 673 | 13.6 |
| 19.8 | 0.424 | 0.005 | 0.009 | 0.008 | 0.006 | 0.002 | 0.031 | 0.012 | 0.002 | 501 | 10.2 |
| 20.0 | 0.226 | 0.002 | 0.006 | 0.004 | 0.004 | 0.001 | 0.016 | 0.007 | 0.001 | 297 | 6.05 |
| 20.2 | 0.056 | 0.001 | 0.002 | 0.001 | 0.001 | 0.000 | 0.004 | 0.002 | 0.000 | 129 | 2.65 |
| 20.4 | 0.004 | 0.000 | 0.000 | 0.000 | 0.000 | 0.000 | 0.000 | 0.000 | 0.000 | 38.3 | 0.789 |
| 20.8 | 0.002 | 0.000 | 0.000 | 0.000 | 0.000 | 0.001 | 0.000 | 0.000 | 0.000 | 28.1 | 0.833 |
| 21.0 | 0.032 | 0.002 | 0.000 | 0.000 | 0.001 | 0.011 | 0.000 | 0.000 | 0.001 | 92.5 | 2.76 |
| 21.2 | 0.134 | 0.007 | 0.001 | 0.002 | 0.002 | 0.045 | 0.000 | 0.000 | 0.003 | 198 | 5.91 |
| 21.4 | 0.224 | 0.011 | 0.002 | 0.003 | 0.003 | 0.074 | 0.001 | 0.000 | 0.004 | 288 | 8.58 |
| 21.6 | 0.229 | 0.011 | 0.003 | 0.004 | 0.002 | 0.075 | 0.001 | 0.000 | 0.004 | 301 | 8.98 |
| 21.8 | 0.168 | 0.008 | 0.003 | 0.002 | 0.001 | 0.054 | 0.001 | 0.000 | 0.003 | 233 | 6.94 |
| 22.0 | 0.067 | 0.003 | 0.002 | 0.001 | 0.001 | 0.021 | 0.000 | 0.000 | 0.001 | 129 | 3.86 |
| 22.2 | 0.011 | 0.000 | 0.000 | 0.000 | 0.000 | 0.004 | 0.000 | 0.000 | 0.000 | 49.2 | 1.47 |
| 22.4 | 0.001 | 0.000 | 0.000 | 0.000 | 0.000 | 0.000 | 0.000 | 0.000 | 0.000 | 12.2 | 0.363 |

The peaks at 1.5 keV are below. A peak's place in LAK is the energy that has the same share of the electrons above it.

| Phase | Binding energy (eV) | In LAK (eV) | Height (b/eV per atom) | Made of |
| --- | --- | --- | --- | --- |
| Cu3As2O8 | 1.7 ± <0.1 | 1.7 | 633 | Cu d 92% |
| Cu3As2O8 | 6.6 ± 0.1 | 6.5 | 204 | As p 44%, Cu d 27%, O p 11% |
| Cu3As2O8 | 9.8 ± 0.1 | 9.7 | 230 | As s 59%, O s 27% |
| Cu3As2O8 | 19.4 ± 0.5 | 19.9 | 751 | O s 90% |
| Cu3As2O8 | 21.5 ± 0.3 | 21.8 | 306 | O s 71%, As s 26% |

### TaPO5, a competing phase

In r²SCAN, on a 5×4×3 mesh, the highest filled level is at 1.2726 eV. The settings and the last cycles are below, and then, as a sample of VASP's projections, those of the highest filled band at the first k-point. The atoms are 20 O, 4 P, 4 Ta, in that order.

```
ENCUT = 500
ISMEAR = 0
SIGMA = 0.03
METAGGA = R2SCAN
LORBIT = 1
RWIGS = 0.85 1.1 1.45

       N       E                     dE             d eps       ncg     rms          rms(c)
DAV:   6    -0.439429922785E+03    0.47392E-04   -0.63940E-04  6328   0.194E-01    0.740E-02
DAV:   7    -0.439429907033E+03    0.15752E-04   -0.13225E-04  4680   0.102E-01
   1 F= -.43942991E+03 E0= -.43942991E+03  d E =-.692069E-30

band    96 # energy    1.22464353 # occ.  2.00000000
ion      s     py     pz     px    dxy    dyz    dz2    dxz  x2-y2  fy3x2   fxyz   fyz2    fz3   fxz2   fzx2    fx3    tot
    1  0.000  0.025  0.030  0.078  0.000  0.000  0.000  0.000  0.000  0.000  0.000  0.000  0.000  0.000  0.000  0.000  0.132
    2  0.000  0.025  0.030  0.078  0.000  0.000  0.000  0.000  0.000  0.000  0.000  0.000  0.000  0.000  0.000  0.000  0.132
    3  0.000  0.025  0.030  0.078  0.000  0.000  0.000  0.000  0.000  0.000  0.000  0.000  0.000  0.000  0.000  0.000  0.132
    4  0.000  0.025  0.030  0.078  0.000  0.000  0.000  0.000  0.000  0.000  0.000  0.000  0.000  0.000  0.000  0.000  0.132
    5  0.000  0.006  0.011  0.004  0.000  0.000  0.000  0.000  0.000  0.000  0.000  0.000  0.000  0.000  0.000  0.000  0.021
    6  0.000  0.006  0.011  0.004  0.000  0.000  0.000  0.000  0.000  0.000  0.000  0.000  0.000  0.000  0.000  0.000  0.021
    7  0.000  0.004  0.007  0.003  0.000  0.000  0.000  0.000  0.000  0.000  0.000  0.000  0.000  0.000  0.000  0.000  0.013
    8  0.000  0.004  0.007  0.003  0.000  0.000  0.000  0.000  0.000  0.000  0.000  0.000  0.000  0.000  0.000  0.000  0.013
    9  0.000  0.006  0.011  0.004  0.000  0.000  0.000  0.000  0.000  0.000  0.000  0.000  0.000  0.000  0.000  0.000  0.021
   10  0.000  0.006  0.011  0.004  0.000  0.000  0.000  0.000  0.000  0.000  0.000  0.000  0.000  0.000  0.000  0.000  0.021
   11  0.000  0.004  0.007  0.003  0.000  0.000  0.000  0.000  0.000  0.000  0.000  0.000  0.000  0.000  0.000  0.000  0.013
   12  0.000  0.004  0.007  0.003  0.000  0.000  0.000  0.000  0.000  0.000  0.000  0.000  0.000  0.000  0.000  0.000  0.013
   13  0.000  0.001  0.000  0.013  0.000  0.000  0.000  0.000  0.000  0.000  0.000  0.000  0.000  0.000  0.000  0.000  0.014
   14  0.000  0.001  0.000  0.013  0.000  0.000  0.000  0.000  0.000  0.000  0.000  0.000  0.000  0.000  0.000  0.000  0.014
   15  0.000  0.001  0.000  0.013  0.000  0.000  0.000  0.000  0.000  0.000  0.000  0.000  0.000  0.000  0.000  0.000  0.014
   16  0.000  0.001  0.000  0.013  0.000  0.000  0.000  0.000  0.000  0.000  0.000  0.000  0.000  0.000  0.000  0.000  0.014
   17  0.000  0.000  0.000  0.001  0.000  0.000  0.000  0.000  0.000  0.000  0.000  0.000  0.000  0.000  0.000  0.000  0.001
   18  0.000  0.000  0.000  0.001  0.000  0.000  0.000  0.000  0.000  0.000  0.000  0.000  0.000  0.000  0.000  0.000  0.001
   19  0.000  0.000  0.000  0.001  0.000  0.000  0.000  0.000  0.000  0.000  0.000  0.000  0.000  0.000  0.000  0.000  0.001
   20  0.000  0.000  0.000  0.001  0.000  0.000  0.000  0.000  0.000  0.000  0.000  0.000  0.000  0.000  0.000  0.000  0.001
   21  0.000  0.000  0.000  0.000  0.000  0.000  0.000  0.000  0.000  0.000  0.000  0.000  0.000  0.000  0.000  0.000  0.002
   22  0.000  0.000  0.000  0.000  0.000  0.000  0.000  0.000  0.000  0.000  0.000  0.000  0.000  0.000  0.000  0.000  0.002
   23  0.000  0.000  0.000  0.000  0.000  0.000  0.000  0.000  0.000  0.000  0.000  0.000  0.000  0.000  0.000  0.000  0.002
   24  0.000  0.000  0.000  0.000  0.000  0.000  0.000  0.000  0.000  0.000  0.000  0.000  0.000  0.000  0.000  0.000  0.002
   25  0.002  0.000  0.000  0.000  0.000  0.000  0.000  0.000  0.000  0.001  0.000  0.000  0.000  0.000  0.001  0.001  0.007
   26  0.002  0.000  0.000  0.000  0.000  0.000  0.000  0.000  0.000  0.001  0.000  0.000  0.000  0.000  0.001  0.001  0.007
   27  0.002  0.000  0.000  0.000  0.000  0.000  0.000  0.000  0.000  0.001  0.000  0.000  0.000  0.000  0.001  0.001  0.007
   28  0.002  0.000  0.000  0.000  0.000  0.000  0.000  0.000  0.000  0.001  0.000  0.000  0.000  0.000  0.001  0.001  0.007
tot    0.012  0.146  0.190  0.392  0.000  0.002  0.002  0.000  0.001  0.004  0.002  0.000  0.001  0.003  0.003  0.005  0.764
```

In LAK, on a 5×4×3 mesh, the highest filled level is at 1.3376 eV. The settings and the last cycles are below, and then, as a sample of VASP's projections, those of the highest filled band at the first k-point. The atoms are 20 O, 4 P, 4 Ta, in that order.

```
ENCUT = 500
ISMEAR = 0
SIGMA = 0.03
METAGGA = LAK
LORBIT = 1
RWIGS = 0.85 1.1 1.45

       N       E                     dE             d eps       ncg     rms          rms(c)
DAV:   9    -0.106877292711E+02   -0.57886E-04   -0.22549E-05  3160   0.379E-02    0.401E-02
DAV:  10    -0.106877396445E+02   -0.10373E-04   -0.12153E-05  2992   0.226E-02
   1 F= -.10687740E+02 E0= -.10687740E+02  d E =-.320569E-16

band    96 # energy    1.28712573 # occ.  2.00000000
ion      s     py     pz     px    dxy    dyz    dz2    dxz  x2-y2  fy3x2   fxyz   fyz2    fz3   fxz2   fzx2    fx3    tot
    1  0.000  0.026  0.029  0.079  0.000  0.000  0.000  0.000  0.000  0.000  0.000  0.000  0.000  0.000  0.000  0.000  0.135
    2  0.000  0.026  0.029  0.079  0.000  0.000  0.000  0.000  0.000  0.000  0.000  0.000  0.000  0.000  0.000  0.000  0.135
    3  0.000  0.026  0.029  0.079  0.000  0.000  0.000  0.000  0.000  0.000  0.000  0.000  0.000  0.000  0.000  0.000  0.135
    4  0.000  0.026  0.029  0.079  0.000  0.000  0.000  0.000  0.000  0.000  0.000  0.000  0.000  0.000  0.000  0.000  0.135
    5  0.000  0.006  0.010  0.003  0.000  0.000  0.000  0.000  0.000  0.000  0.000  0.000  0.000  0.000  0.000  0.000  0.020
    6  0.000  0.006  0.010  0.003  0.000  0.000  0.000  0.000  0.000  0.000  0.000  0.000  0.000  0.000  0.000  0.000  0.020
    7  0.000  0.003  0.006  0.002  0.000  0.000  0.000  0.000  0.000  0.000  0.000  0.000  0.000  0.000  0.000  0.000  0.012
    8  0.000  0.003  0.006  0.002  0.000  0.000  0.000  0.000  0.000  0.000  0.000  0.000  0.000  0.000  0.000  0.000  0.012
    9  0.000  0.006  0.010  0.003  0.000  0.000  0.000  0.000  0.000  0.000  0.000  0.000  0.000  0.000  0.000  0.000  0.020
   10  0.000  0.006  0.010  0.003  0.000  0.000  0.000  0.000  0.000  0.000  0.000  0.000  0.000  0.000  0.000  0.000  0.020
   11  0.000  0.003  0.006  0.002  0.000  0.000  0.000  0.000  0.000  0.000  0.000  0.000  0.000  0.000  0.000  0.000  0.012
   12  0.000  0.003  0.006  0.002  0.000  0.000  0.000  0.000  0.000  0.000  0.000  0.000  0.000  0.000  0.000  0.000  0.012
   13  0.000  0.001  0.000  0.013  0.000  0.000  0.000  0.000  0.000  0.000  0.000  0.000  0.000  0.000  0.000  0.000  0.014
   14  0.000  0.001  0.000  0.013  0.000  0.000  0.000  0.000  0.000  0.000  0.000  0.000  0.000  0.000  0.000  0.000  0.014
   15  0.000  0.001  0.000  0.013  0.000  0.000  0.000  0.000  0.000  0.000  0.000  0.000  0.000  0.000  0.000  0.000  0.014
   16  0.000  0.001  0.000  0.013  0.000  0.000  0.000  0.000  0.000  0.000  0.000  0.000  0.000  0.000  0.000  0.000  0.014
   17  0.000  0.000  0.000  0.001  0.000  0.000  0.000  0.000  0.000  0.000  0.000  0.000  0.000  0.000  0.000  0.000  0.001
   18  0.000  0.000  0.000  0.001  0.000  0.000  0.000  0.000  0.000  0.000  0.000  0.000  0.000  0.000  0.000  0.000  0.001
   19  0.000  0.000  0.000  0.001  0.000  0.000  0.000  0.000  0.000  0.000  0.000  0.000  0.000  0.000  0.000  0.000  0.001
   20  0.000  0.000  0.000  0.001  0.000  0.000  0.000  0.000  0.000  0.000  0.000  0.000  0.000  0.000  0.000  0.000  0.001
   21  0.000  0.000  0.000  0.000  0.000  0.000  0.000  0.000  0.000  0.000  0.000  0.000  0.000  0.000  0.000  0.000  0.002
   22  0.000  0.000  0.000  0.000  0.000  0.000  0.000  0.000  0.000  0.000  0.000  0.000  0.000  0.000  0.000  0.000  0.002
   23  0.000  0.000  0.000  0.000  0.000  0.000  0.000  0.000  0.000  0.000  0.000  0.000  0.000  0.000  0.000  0.000  0.002
   24  0.000  0.000  0.000  0.000  0.000  0.000  0.000  0.000  0.000  0.000  0.000  0.000  0.000  0.000  0.000  0.000  0.002
   25  0.002  0.000  0.000  0.000  0.000  0.000  0.000  0.000  0.000  0.001  0.000  0.000  0.000  0.000  0.001  0.001  0.007
   26  0.002  0.000  0.000  0.000  0.000  0.000  0.000  0.000  0.000  0.001  0.000  0.000  0.000  0.000  0.001  0.001  0.007
   27  0.002  0.000  0.000  0.000  0.000  0.000  0.000  0.000  0.000  0.001  0.000  0.000  0.000  0.000  0.001  0.001  0.007
   28  0.002  0.000  0.000  0.000  0.000  0.000  0.000  0.000  0.000  0.001  0.000  0.000  0.000  0.000  0.001  0.001  0.007
tot    0.012  0.147  0.186  0.392  0.000  0.002  0.002  0.000  0.001  0.004  0.002  0.000  0.001  0.003  0.003  0.005  0.761
```

The filled states of r²SCAN, per eV and atom, summed from VASP's projections with a Gaussian of standard deviation 0.15 eV, and the two spectra in barns per eV and atom, are below. Rows with next to no filled states are left out.

| Binding energy (eV) | O s | O p | P s | P p | P d | P f | Ta s | Ta p | Ta d | Ta f | At 1.5 keV | At 6 keV |
| --- | --- | --- | --- | --- | --- | --- | --- | --- | --- | --- | --- | --- |
| -0.4 | 0.000 | 0.002 | 0.000 | 0.000 | 0.000 | 0.000 | 0.000 | 0.000 | 0.000 | 0.000 | 3.63 | 0.0464 |
| -0.2 | 0.000 | 0.046 | 0.000 | 0.000 | 0.000 | 0.001 | 0.000 | 0.000 | 0.000 | 0.001 | 14.8 | 0.193 |
| 0.0 | 0.001 | 0.320 | 0.000 | 0.000 | 0.001 | 0.005 | 0.001 | 0.001 | 0.003 | 0.004 | 36.7 | 0.495 |
| 0.2 | 0.001 | 0.665 | 0.000 | 0.001 | 0.002 | 0.011 | 0.001 | 0.003 | 0.007 | 0.009 | 59.8 | 0.849 |
| 0.4 | 0.002 | 0.668 | 0.000 | 0.001 | 0.003 | 0.011 | 0.001 | 0.004 | 0.008 | 0.012 | 71.6 | 1.1 |
| 0.6 | 0.002 | 0.583 | 0.000 | 0.001 | 0.004 | 0.009 | 0.001 | 0.005 | 0.010 | 0.014 | 73.3 | 1.25 |
| 0.8 | 0.002 | 0.473 | 0.000 | 0.001 | 0.004 | 0.007 | 0.001 | 0.004 | 0.015 | 0.012 | 72.1 | 1.38 |
| 1.0 | 0.002 | 0.362 | 0.000 | 0.001 | 0.006 | 0.005 | 0.000 | 0.003 | 0.020 | 0.009 | 71.9 | 1.53 |
| 1.2 | 0.002 | 0.320 | 0.000 | 0.001 | 0.010 | 0.003 | 0.001 | 0.003 | 0.021 | 0.009 | 77.9 | 1.78 |
| 1.4 | 0.002 | 0.429 | 0.000 | 0.002 | 0.021 | 0.003 | 0.001 | 0.006 | 0.029 | 0.014 | 91.7 | 2.18 |
| 1.6 | 0.003 | 0.493 | 0.000 | 0.003 | 0.030 | 0.003 | 0.001 | 0.007 | 0.034 | 0.014 | 106 | 2.54 |
| 1.8 | 0.003 | 0.551 | 0.000 | 0.003 | 0.040 | 0.004 | 0.001 | 0.008 | 0.033 | 0.013 | 112 | 2.69 |
| 2.0 | 0.004 | 0.559 | 0.000 | 0.004 | 0.044 | 0.004 | 0.002 | 0.008 | 0.030 | 0.013 | 113 | 2.71 |
| 2.2 | 0.004 | 0.504 | 0.001 | 0.004 | 0.039 | 0.003 | 0.002 | 0.008 | 0.029 | 0.011 | 112 | 2.78 |
| 2.4 | 0.005 | 0.478 | 0.001 | 0.004 | 0.037 | 0.003 | 0.002 | 0.010 | 0.031 | 0.009 | 114 | 3.02 |
| 2.6 | 0.004 | 0.420 | 0.001 | 0.003 | 0.032 | 0.003 | 0.002 | 0.013 | 0.036 | 0.008 | 119 | 3.39 |
| 2.8 | 0.003 | 0.354 | 0.000 | 0.003 | 0.026 | 0.002 | 0.003 | 0.013 | 0.041 | 0.006 | 131 | 3.96 |
| 3.0 | 0.004 | 0.336 | 0.001 | 0.005 | 0.021 | 0.002 | 0.005 | 0.016 | 0.050 | 0.006 | 158 | 5.07 |
| 3.2 | 0.007 | 0.407 | 0.001 | 0.010 | 0.020 | 0.002 | 0.009 | 0.027 | 0.072 | 0.009 | 199 | 6.63 |
| 3.4 | 0.009 | 0.456 | 0.002 | 0.013 | 0.020 | 0.001 | 0.012 | 0.031 | 0.090 | 0.010 | 232 | 7.73 |
| 3.6 | 0.008 | 0.420 | 0.002 | 0.011 | 0.020 | 0.002 | 0.010 | 0.024 | 0.093 | 0.008 | 239 | 7.8 |
| 3.8 | 0.006 | 0.408 | 0.001 | 0.008 | 0.021 | 0.002 | 0.008 | 0.016 | 0.106 | 0.006 | 218 | 6.87 |
| 4.0 | 0.004 | 0.288 | 0.001 | 0.004 | 0.015 | 0.001 | 0.005 | 0.008 | 0.083 | 0.003 | 161 | 4.93 |
| 4.2 | 0.001 | 0.089 | 0.000 | 0.001 | 0.004 | 0.000 | 0.002 | 0.002 | 0.028 | 0.001 | 85.1 | 2.57 |
| 4.4 | 0.000 | 0.015 | 0.000 | 0.000 | 0.001 | 0.000 | 0.001 | 0.000 | 0.005 | 0.000 | 30.7 | 0.921 |
| 4.6 | 0.000 | 0.001 | 0.000 | 0.000 | 0.000 | 0.000 | 0.000 | 0.000 | 0.000 | 0.000 | 9.11 | 0.271 |
| 4.8 | 0.000 | 0.002 | 0.000 | 0.001 | 0.000 | 0.000 | 0.000 | 0.000 | 0.000 | 0.000 | 12.3 | 0.359 |
| 5.0 | 0.003 | 0.041 | 0.000 | 0.013 | 0.000 | 0.000 | 0.000 | 0.004 | 0.001 | 0.002 | 39.6 | 1.16 |
| 5.2 | 0.015 | 0.205 | 0.001 | 0.065 | 0.002 | 0.000 | 0.001 | 0.019 | 0.008 | 0.007 | 84.3 | 2.48 |
| 5.4 | 0.022 | 0.314 | 0.002 | 0.098 | 0.004 | 0.000 | 0.002 | 0.028 | 0.016 | 0.010 | 116 | 3.42 |
| 5.6 | 0.014 | 0.212 | 0.001 | 0.065 | 0.003 | 0.000 | 0.003 | 0.017 | 0.016 | 0.006 | 121 | 3.56 |
| 5.8 | 0.012 | 0.200 | 0.002 | 0.060 | 0.003 | 0.000 | 0.006 | 0.012 | 0.025 | 0.004 | 126 | 3.7 |
| 6.0 | 0.014 | 0.242 | 0.003 | 0.070 | 0.004 | 0.000 | 0.010 | 0.011 | 0.040 | 0.004 | 145 | 4.26 |
| 6.2 | 0.011 | 0.231 | 0.003 | 0.063 | 0.004 | 0.000 | 0.014 | 0.007 | 0.049 | 0.002 | 172 | 5.06 |
| 6.4 | 0.011 | 0.301 | 0.003 | 0.081 | 0.006 | 0.001 | 0.022 | 0.004 | 0.078 | 0.001 | 195 | 5.77 |
| 6.6 | 0.010 | 0.322 | 0.003 | 0.089 | 0.008 | 0.001 | 0.024 | 0.003 | 0.085 | 0.001 | 182 | 5.35 |
| 6.8 | 0.004 | 0.158 | 0.001 | 0.045 | 0.004 | 0.000 | 0.012 | 0.001 | 0.040 | 0.000 | 118 | 3.47 |
| 7.0 | 0.001 | 0.030 | 0.000 | 0.009 | 0.001 | 0.000 | 0.002 | 0.000 | 0.008 | 0.000 | 50.2 | 1.47 |
| 7.2 | 0.000 | 0.002 | 0.000 | 0.000 | 0.000 | 0.000 | 0.000 | 0.000 | 0.000 | 0.000 | 13.5 | 0.394 |
| 7.6 | 0.000 | 0.001 | 0.000 | 0.000 | 0.000 | 0.000 | 0.000 | 0.000 | 0.000 | 0.000 | 8.57 | 0.266 |
| 7.8 | 0.003 | 0.010 | 0.005 | 0.000 | 0.000 | 0.000 | 0.000 | 0.001 | 0.001 | 0.000 | 30.7 | 0.954 |
| 8.0 | 0.017 | 0.048 | 0.024 | 0.001 | 0.000 | 0.000 | 0.002 | 0.004 | 0.007 | 0.002 | 72.2 | 2.24 |
| 8.2 | 0.031 | 0.097 | 0.048 | 0.002 | 0.000 | 0.000 | 0.005 | 0.007 | 0.017 | 0.003 | 116 | 3.58 |
| 8.4 | 0.034 | 0.109 | 0.053 | 0.002 | 0.000 | 0.001 | 0.006 | 0.007 | 0.021 | 0.003 | 140 | 4.32 |
| 8.6 | 0.027 | 0.092 | 0.044 | 0.002 | 0.000 | 0.000 | 0.006 | 0.004 | 0.022 | 0.001 | 150 | 4.62 |
| 8.8 | 0.038 | 0.134 | 0.065 | 0.003 | 0.000 | 0.001 | 0.011 | 0.004 | 0.034 | 0.001 | 145 | 4.46 |
| 9.0 | 0.021 | 0.077 | 0.037 | 0.001 | 0.000 | 0.000 | 0.007 | 0.002 | 0.019 | 0.001 | 104 | 3.19 |
| 9.2 | 0.004 | 0.013 | 0.006 | 0.000 | 0.000 | 0.000 | 0.001 | 0.000 | 0.003 | 0.000 | 46.7 | 1.44 |
| 9.4 | 0.000 | 0.001 | 0.000 | 0.000 | 0.000 | 0.000 | 0.000 | 0.000 | 0.000 | 0.000 | 12.6 | 0.39 |
| 16.6 | 0.001 | 0.000 | 0.000 | 0.000 | 0.000 | 0.000 | 0.000 | 0.000 | 0.000 | 0.000 | 33.9 | 0.834 |
| 16.8 | 0.030 | 0.000 | 0.000 | 0.000 | 0.000 | 0.000 | 0.000 | 0.002 | 0.003 | 0.001 | 139 | 3.43 |
| 17.0 | 0.250 | 0.002 | 0.000 | 0.002 | 0.001 | 0.000 | 0.004 | 0.018 | 0.022 | 0.006 | 320 | 7.93 |
| 17.2 | 0.493 | 0.004 | 0.001 | 0.004 | 0.001 | 0.000 | 0.013 | 0.035 | 0.037 | 0.013 | 417 | 10.3 |
| 17.4 | 0.227 | 0.002 | 0.000 | 0.002 | 0.001 | 0.000 | 0.008 | 0.016 | 0.014 | 0.006 | 305 | 7.61 |
| 17.6 | 0.023 | 0.000 | 0.000 | 0.000 | 0.000 | 0.000 | 0.001 | 0.002 | 0.001 | 0.001 | 126 | 3.15 |
| 17.8 | 0.000 | 0.000 | 0.000 | 0.000 | 0.000 | 0.000 | 0.000 | 0.000 | 0.000 | 0.000 | 30.2 | 0.752 |
| 18.2 | 0.003 | 0.000 | 0.000 | 0.000 | 0.000 | 0.000 | 0.000 | 0.000 | 0.000 | 0.000 | 89.5 | 1.84 |
| 18.4 | 0.106 | 0.003 | 0.000 | 0.014 | 0.005 | 0.001 | 0.000 | 0.002 | 0.001 | 0.001 | 336 | 6.89 |
| 18.6 | 0.703 | 0.019 | 0.000 | 0.089 | 0.031 | 0.004 | 0.001 | 0.013 | 0.012 | 0.004 | 731 | 15 |
| 18.8 | 1.099 | 0.027 | 0.001 | 0.137 | 0.048 | 0.006 | 0.005 | 0.015 | 0.025 | 0.005 | 957 | 19.6 |
| 19.0 | 0.719 | 0.015 | 0.001 | 0.086 | 0.030 | 0.004 | 0.011 | 0.005 | 0.018 | 0.001 | 809 | 16.6 |
| 19.2 | 0.340 | 0.006 | 0.000 | 0.039 | 0.014 | 0.002 | 0.009 | 0.001 | 0.007 | 0.000 | 468 | 9.66 |
| 19.4 | 0.058 | 0.001 | 0.000 | 0.007 | 0.002 | 0.000 | 0.002 | 0.000 | 0.001 | 0.000 | 185 | 3.84 |
| 19.6 | 0.002 | 0.000 | 0.000 | 0.000 | 0.000 | 0.000 | 0.000 | 0.000 | 0.000 | 0.000 | 47 | 0.98 |
| 20.8 | 0.002 | 0.000 | 0.001 | 0.000 | 0.000 | 0.000 | 0.000 | 0.000 | 0.000 | 0.000 | 55.2 | 1.31 |
| 21.0 | 0.058 | 0.004 | 0.024 | 0.000 | 0.000 | 0.001 | 0.000 | 0.001 | 0.001 | 0.000 | 187 | 4.44 |
| 21.2 | 0.306 | 0.023 | 0.126 | 0.000 | 0.000 | 0.008 | 0.001 | 0.003 | 0.004 | 0.001 | 350 | 8.35 |
| 21.4 | 0.343 | 0.025 | 0.140 | 0.000 | 0.000 | 0.009 | 0.002 | 0.003 | 0.004 | 0.001 | 368 | 8.75 |
| 21.6 | 0.087 | 0.006 | 0.035 | 0.000 | 0.000 | 0.002 | 0.001 | 0.001 | 0.001 | 0.000 | 216 | 5.14 |
| 21.8 | 0.005 | 0.000 | 0.002 | 0.000 | 0.000 | 0.000 | 0.000 | 0.000 | 0.000 | 0.000 | 71.1 | 1.69 |

The peaks at 1.5 keV are below. A peak's place in LAK is the energy that has the same share of the electrons above it.

| Phase | Binding energy (eV) | In LAK (eV) | Height (b/eV per atom) | Made of |
| --- | --- | --- | --- | --- |
| TaPO5 | 3.6 ± <0.1 | 3.6 | 239 | Ta d 64%, O p 14%, Ta p 13% |
| TaPO5 | 6.5 ± 0.1 | 6.6 | 195 | Ta d 58%, P p 12%, O p 11% |
| TaPO5 | 8.7 ± 0.2 | 8.9 | 151 | P s 36%, Ta d 27%, O s 22% |
| TaPO5 | 17.2 ± 0.5 | 17.7 | 417 | O s 82% |
| TaPO5 | 18.8 ± 0.5 | 19.3 | 957 | O s 91% |
| TaPO5 | 21.3 ± 0.5 | 21.8 | 386 | O s 69%, P s 28% |

### V2AsO6, a competing phase

In r²SCAN, on a 6×3×3 mesh, the highest filled level is at 5.6909 eV. The settings and the last cycles are below, and then, as a sample of VASP's projections, those of the highest filled band of spin up at the first k-point. The atoms are 24 O, 8 V, 4 As, in that order.

```
ENCUT = 500
ISMEAR = 0
SIGMA = 0.03
ISPIN = 2
METAGGA = R2SCAN
LORBIT = 1
RWIGS = 0.85 1.45 1.19

       N       E                     dE             d eps       ncg     rms          rms(c)
DAV:  19    -0.410218085218E+03   -0.11951E-03   -0.58511E-04 20072   0.158E-01    0.562E-02
DAV:  20    -0.410218092878E+03   -0.76601E-05   -0.89728E-05 11160   0.118E-01
   1 F= -.41021809E+03 E0= -.41021808E+03  d E =-.175362E-04  mag=    11.9994

band   160 # energy    5.65841179 # occ.  0.99998871
ion      s     py     pz     px    dxy    dyz    dz2    dxz  x2-y2  fy3x2   fxyz   fyz2    fz3   fxz2   fzx2    fx3    tot
    1  0.000  0.002  0.000  0.000  0.000  0.000  0.000  0.000  0.000  0.000  0.000  0.000  0.000  0.000  0.000  0.000  0.003
    2  0.000  0.002  0.000  0.000  0.000  0.000  0.000  0.000  0.000  0.000  0.000  0.000  0.000  0.000  0.000  0.000  0.003
    3  0.000  0.002  0.000  0.000  0.000  0.000  0.000  0.000  0.000  0.000  0.000  0.000  0.000  0.000  0.000  0.000  0.003
    4  0.000  0.002  0.000  0.000  0.000  0.000  0.000  0.000  0.000  0.000  0.000  0.000  0.000  0.000  0.000  0.000  0.003
    5  0.000  0.001  0.001  0.002  0.000  0.000  0.000  0.000  0.000  0.000  0.000  0.000  0.000  0.000  0.000  0.000  0.004
    6  0.000  0.001  0.001  0.002  0.000  0.000  0.000  0.000  0.000  0.000  0.000  0.000  0.000  0.000  0.000  0.000  0.004
    7  0.000  0.001  0.001  0.002  0.000  0.000  0.000  0.000  0.000  0.000  0.000  0.000  0.000  0.000  0.000  0.000  0.004
    8  0.000  0.001  0.001  0.002  0.000  0.000  0.000  0.000  0.000  0.000  0.000  0.000  0.000  0.000  0.000  0.000  0.004
    9  0.000  0.003  0.004  0.005  0.000  0.000  0.000  0.000  0.000  0.000  0.000  0.000  0.000  0.000  0.000  0.000  0.012
   10  0.000  0.003  0.004  0.005  0.000  0.000  0.000  0.000  0.000  0.000  0.000  0.000  0.000  0.000  0.000  0.000  0.012
   11  0.000  0.003  0.004  0.005  0.000  0.000  0.000  0.000  0.000  0.000  0.000  0.000  0.000  0.000  0.000  0.000  0.012
   12  0.000  0.003  0.004  0.005  0.000  0.000  0.000  0.000  0.000  0.000  0.000  0.000  0.000  0.000  0.000  0.000  0.012
   13  0.000  0.003  0.000  0.000  0.000  0.000  0.000  0.000  0.000  0.000  0.000  0.000  0.000  0.000  0.000  0.000  0.003
   14  0.000  0.003  0.000  0.000  0.000  0.000  0.000  0.000  0.000  0.000  0.000  0.000  0.000  0.000  0.000  0.000  0.003
   15  0.000  0.003  0.000  0.000  0.000  0.000  0.000  0.000  0.000  0.000  0.000  0.000  0.000  0.000  0.000  0.000  0.003
   16  0.000  0.003  0.000  0.000  0.000  0.000  0.000  0.000  0.000  0.000  0.000  0.000  0.000  0.000  0.000  0.000  0.003
   17  0.000  0.006  0.001  0.000  0.000  0.000  0.000  0.000  0.000  0.000  0.000  0.000  0.000  0.000  0.000  0.000  0.007
   18  0.000  0.006  0.001  0.000  0.000  0.000  0.000  0.000  0.000  0.000  0.000  0.000  0.000  0.000  0.000  0.000  0.007
   19  0.000  0.006  0.001  0.000  0.000  0.000  0.000  0.000  0.000  0.000  0.000  0.000  0.000  0.000  0.000  0.000  0.007
   20  0.000  0.006  0.001  0.000  0.000  0.000  0.000  0.000  0.000  0.000  0.000  0.000  0.000  0.000  0.000  0.000  0.007
   21  0.000  0.002  0.000  0.002  0.000  0.000  0.000  0.000  0.000  0.000  0.000  0.000  0.000  0.000  0.000  0.000  0.004
   22  0.000  0.002  0.000  0.002  0.000  0.000  0.000  0.000  0.000  0.000  0.000  0.000  0.000  0.000  0.000  0.000  0.004
   23  0.000  0.002  0.000  0.002  0.000  0.000  0.000  0.000  0.000  0.000  0.000  0.000  0.000  0.000  0.000  0.000  0.004
   24  0.000  0.002  0.000  0.002  0.000  0.000  0.000  0.000  0.000  0.000  0.000  0.000  0.000  0.000  0.000  0.000  0.004
   25  0.000  0.000  0.000  0.000  0.013  0.007  0.052  0.021  0.032  0.000  0.000  0.000  0.000  0.000  0.000  0.000  0.126
   26  0.000  0.000  0.000  0.000  0.013  0.007  0.052  0.021  0.032  0.000  0.000  0.000  0.000  0.000  0.000  0.000  0.126
   27  0.000  0.000  0.000  0.000  0.013  0.007  0.052  0.021  0.032  0.000  0.000  0.000  0.000  0.000  0.000  0.000  0.126
   28  0.000  0.000  0.000  0.000  0.013  0.007  0.052  0.021  0.032  0.000  0.000  0.000  0.000  0.000  0.000  0.000  0.126
   29  0.001  0.000  0.000  0.000  0.003  0.002  0.068  0.001  0.001  0.000  0.000  0.000  0.000  0.000  0.000  0.000  0.076
   30  0.001  0.000  0.000  0.000  0.003  0.002  0.068  0.001  0.001  0.000  0.000  0.000  0.000  0.000  0.000  0.000  0.076
   31  0.001  0.000  0.000  0.000  0.003  0.002  0.068  0.001  0.001  0.000  0.000  0.000  0.000  0.000  0.000  0.000  0.076
   32  0.001  0.000  0.000  0.000  0.003  0.002  0.068  0.001  0.001  0.000  0.000  0.000  0.000  0.000  0.000  0.000  0.076
   33  0.001  0.000  0.000  0.000  0.000  0.000  0.000  0.000  0.000  0.000  0.000  0.000  0.000  0.000  0.000  0.000  0.002
   34  0.001  0.000  0.000  0.000  0.000  0.000  0.000  0.000  0.000  0.000  0.000  0.000  0.000  0.000  0.000  0.000  0.002
   35  0.001  0.000  0.000  0.000  0.000  0.000  0.000  0.000  0.000  0.000  0.000  0.000  0.000  0.000  0.000  0.000  0.002
   36  0.001  0.000  0.000  0.000  0.000  0.000  0.000  0.000  0.000  0.000  0.000  0.000  0.000  0.000  0.000  0.000  0.002
tot    0.008  0.068  0.024  0.041  0.064  0.035  0.481  0.088  0.134  0.002  0.001  0.001  0.000  0.000  0.000  0.000  0.948
```

In LAK, on a 6×3×3 mesh, the highest filled level is at 5.8035 eV. The settings and the last cycles are below, and then, as a sample of VASP's projections, those of the highest filled band of spin up at the first k-point. The atoms are 24 O, 8 V, 4 As, in that order.

```
ENCUT = 500
ISMEAR = 0
SIGMA = 0.03
ISPIN = 2
METAGGA = LAK
LORBIT = 1
RWIGS = 0.85 1.45 1.19

       N       E                     dE             d eps       ncg     rms          rms(c)
DAV:  20    -0.166674339380E+03   -0.13775E-03   -0.13861E-04 12200   0.117E-01    0.428E-02
DAV:  21    -0.166674374670E+03   -0.35290E-04   -0.97217E-05 11200   0.963E-02
   1 F= -.16667437E+03 E0= -.16667437E+03  d E =-.233558E-15  mag=    11.9986

band   160 # energy    5.77551691 # occ.  1.00000000
ion      s     py     pz     px    dxy    dyz    dz2    dxz  x2-y2  fy3x2   fxyz   fyz2    fz3   fxz2   fzx2    fx3    tot
    1  0.000  0.002  0.000  0.000  0.000  0.000  0.000  0.000  0.000  0.000  0.000  0.000  0.000  0.000  0.000  0.000  0.002
    2  0.000  0.002  0.000  0.000  0.000  0.000  0.000  0.000  0.000  0.000  0.000  0.000  0.000  0.000  0.000  0.000  0.002
    3  0.000  0.002  0.000  0.000  0.000  0.000  0.000  0.000  0.000  0.000  0.000  0.000  0.000  0.000  0.000  0.000  0.002
    4  0.000  0.002  0.000  0.000  0.000  0.000  0.000  0.000  0.000  0.000  0.000  0.000  0.000  0.000  0.000  0.000  0.002
    5  0.000  0.001  0.001  0.002  0.000  0.000  0.000  0.000  0.000  0.000  0.000  0.000  0.000  0.000  0.000  0.000  0.004
    6  0.000  0.001  0.001  0.002  0.000  0.000  0.000  0.000  0.000  0.000  0.000  0.000  0.000  0.000  0.000  0.000  0.004
    7  0.000  0.001  0.001  0.002  0.000  0.000  0.000  0.000  0.000  0.000  0.000  0.000  0.000  0.000  0.000  0.000  0.004
    8  0.000  0.001  0.001  0.002  0.000  0.000  0.000  0.000  0.000  0.000  0.000  0.000  0.000  0.000  0.000  0.000  0.004
    9  0.000  0.002  0.003  0.006  0.000  0.000  0.000  0.000  0.000  0.000  0.000  0.000  0.000  0.000  0.000  0.000  0.012
   10  0.000  0.002  0.003  0.006  0.000  0.000  0.000  0.000  0.000  0.000  0.000  0.000  0.000  0.000  0.000  0.000  0.012
   11  0.000  0.002  0.003  0.006  0.000  0.000  0.000  0.000  0.000  0.000  0.000  0.000  0.000  0.000  0.000  0.000  0.012
   12  0.000  0.002  0.003  0.006  0.000  0.000  0.000  0.000  0.000  0.000  0.000  0.000  0.000  0.000  0.000  0.000  0.012
   13  0.000  0.003  0.000  0.000  0.000  0.000  0.000  0.000  0.000  0.000  0.000  0.000  0.000  0.000  0.000  0.000  0.003
   14  0.000  0.003  0.000  0.000  0.000  0.000  0.000  0.000  0.000  0.000  0.000  0.000  0.000  0.000  0.000  0.000  0.003
   15  0.000  0.003  0.000  0.000  0.000  0.000  0.000  0.000  0.000  0.000  0.000  0.000  0.000  0.000  0.000  0.000  0.003
   16  0.000  0.003  0.000  0.000  0.000  0.000  0.000  0.000  0.000  0.000  0.000  0.000  0.000  0.000  0.000  0.000  0.003
   17  0.000  0.006  0.000  0.001  0.000  0.000  0.000  0.000  0.000  0.000  0.000  0.000  0.000  0.000  0.000  0.000  0.008
   18  0.000  0.006  0.000  0.001  0.000  0.000  0.000  0.000  0.000  0.000  0.000  0.000  0.000  0.000  0.000  0.000  0.008
   19  0.000  0.006  0.000  0.001  0.000  0.000  0.000  0.000  0.000  0.000  0.000  0.000  0.000  0.000  0.000  0.000  0.008
   20  0.000  0.006  0.000  0.001  0.000  0.000  0.000  0.000  0.000  0.000  0.000  0.000  0.000  0.000  0.000  0.000  0.008
   21  0.000  0.002  0.000  0.001  0.000  0.000  0.000  0.000  0.000  0.000  0.000  0.000  0.000  0.000  0.000  0.000  0.004
   22  0.000  0.002  0.000  0.001  0.000  0.000  0.000  0.000  0.000  0.000  0.000  0.000  0.000  0.000  0.000  0.000  0.004
   23  0.000  0.002  0.000  0.001  0.000  0.000  0.000  0.000  0.000  0.000  0.000  0.000  0.000  0.000  0.000  0.000  0.004
   24  0.000  0.002  0.000  0.001  0.000  0.000  0.000  0.000  0.000  0.000  0.000  0.000  0.000  0.000  0.000  0.000  0.004
   25  0.000  0.000  0.000  0.000  0.018  0.010  0.055  0.021  0.029  0.000  0.000  0.000  0.000  0.000  0.000  0.000  0.134
   26  0.000  0.000  0.000  0.000  0.018  0.010  0.055  0.021  0.029  0.000  0.000  0.000  0.000  0.000  0.000  0.000  0.134
   27  0.000  0.000  0.000  0.000  0.018  0.010  0.055  0.021  0.029  0.000  0.000  0.000  0.000  0.000  0.000  0.000  0.134
   28  0.000  0.000  0.000  0.000  0.018  0.010  0.055  0.021  0.029  0.000  0.000  0.000  0.000  0.000  0.000  0.000  0.134
   29  0.001  0.001  0.000  0.000  0.002  0.002  0.062  0.000  0.000  0.000  0.000  0.000  0.000  0.000  0.000  0.000  0.068
   30  0.001  0.001  0.000  0.000  0.002  0.002  0.062  0.000  0.000  0.000  0.000  0.000  0.000  0.000  0.000  0.000  0.068
   31  0.001  0.001  0.000  0.000  0.002  0.002  0.062  0.000  0.000  0.000  0.000  0.000  0.000  0.000  0.000  0.000  0.068
   32  0.001  0.001  0.000  0.000  0.002  0.002  0.062  0.000  0.000  0.000  0.000  0.000  0.000  0.000  0.000  0.000  0.068
   33  0.001  0.000  0.000  0.000  0.000  0.000  0.000  0.000  0.000  0.000  0.000  0.000  0.000  0.000  0.000  0.000  0.001
   34  0.001  0.000  0.000  0.000  0.000  0.000  0.000  0.000  0.000  0.000  0.000  0.000  0.000  0.000  0.000  0.000  0.001
   35  0.001  0.000  0.000  0.000  0.000  0.000  0.000  0.000  0.000  0.000  0.000  0.000  0.000  0.000  0.000  0.000  0.001
   36  0.001  0.000  0.000  0.000  0.000  0.000  0.000  0.000  0.000  0.000  0.000  0.000  0.000  0.000  0.000  0.000  0.001
tot    0.008  0.068  0.023  0.042  0.082  0.050  0.468  0.087  0.116  0.002  0.001  0.001  0.000  0.000  0.000  0.000  0.949
```

The filled states of r²SCAN, per eV and atom, summed from VASP's projections with a Gaussian of standard deviation 0.15 eV, and the two spectra in barns per eV and atom, are below. Rows with next to no filled states are left out.

| Binding energy (eV) | O s | O p | V s | V p | V d | V f | As s | As p | As d | As f | At 1.5 keV | At 6 keV |
| --- | --- | --- | --- | --- | --- | --- | --- | --- | --- | --- | --- | --- |
| -0.4 | 0.000 | 0.000 | 0.000 | 0.000 | 0.001 | 0.000 | 0.000 | 0.000 | 0.000 | 0.000 | 2.37 | 0.0134 |
| -0.2 | 0.000 | 0.002 | 0.000 | 0.000 | 0.020 | 0.000 | 0.000 | 0.000 | 0.000 | 0.000 | 9.38 | 0.053 |
| 0.0 | 0.000 | 0.015 | 0.001 | 0.001 | 0.129 | 0.000 | 0.000 | 0.000 | 0.000 | 0.000 | 23.4 | 0.134 |
| 0.2 | 0.000 | 0.027 | 0.001 | 0.002 | 0.261 | 0.001 | 0.000 | 0.001 | 0.001 | 0.000 | 40.2 | 0.24 |
| 0.4 | 0.001 | 0.030 | 0.001 | 0.001 | 0.351 | 0.001 | 0.001 | 0.002 | 0.001 | 0.000 | 52.2 | 0.336 |
| 0.6 | 0.001 | 0.035 | 0.001 | 0.001 | 0.373 | 0.001 | 0.002 | 0.003 | 0.001 | 0.000 | 51.3 | 0.364 |
| 0.8 | 0.001 | 0.023 | 0.001 | 0.001 | 0.209 | 0.001 | 0.002 | 0.001 | 0.001 | 0.000 | 35.5 | 0.276 |
| 1.0 | 0.000 | 0.004 | 0.000 | 0.000 | 0.039 | 0.000 | 0.000 | 0.000 | 0.000 | 0.000 | 16 | 0.134 |
| 1.2 | 0.000 | 0.000 | 0.000 | 0.000 | 0.002 | 0.000 | 0.000 | 0.000 | 0.000 | 0.000 | 4.44 | 0.0392 |
| 2.2 | 0.000 | 0.006 | 0.000 | 0.000 | 0.000 | 0.000 | 0.000 | 0.000 | 0.000 | 0.000 | 2.19 | 0.0155 |
| 2.4 | 0.000 | 0.036 | 0.000 | 0.000 | 0.002 | 0.001 | 0.000 | 0.000 | 0.000 | 0.000 | 7.74 | 0.0564 |
| 2.6 | 0.000 | 0.142 | 0.000 | 0.002 | 0.009 | 0.005 | 0.000 | 0.000 | 0.001 | 0.001 | 19.8 | 0.149 |
| 2.8 | 0.001 | 0.364 | 0.001 | 0.004 | 0.024 | 0.012 | 0.000 | 0.001 | 0.005 | 0.003 | 37.3 | 0.289 |
| 3.0 | 0.002 | 0.528 | 0.002 | 0.007 | 0.038 | 0.017 | 0.000 | 0.002 | 0.008 | 0.005 | 53.6 | 0.432 |
| 3.2 | 0.003 | 0.591 | 0.002 | 0.010 | 0.046 | 0.019 | 0.000 | 0.002 | 0.010 | 0.005 | 63.6 | 0.536 |
| 3.4 | 0.003 | 0.556 | 0.003 | 0.012 | 0.051 | 0.019 | 0.000 | 0.002 | 0.009 | 0.005 | 68 | 0.604 |
| 3.6 | 0.004 | 0.529 | 0.003 | 0.014 | 0.059 | 0.018 | 0.001 | 0.003 | 0.009 | 0.004 | 71.7 | 0.676 |
| 3.8 | 0.005 | 0.562 | 0.004 | 0.019 | 0.071 | 0.019 | 0.001 | 0.004 | 0.010 | 0.005 | 76 | 0.765 |
| 4.0 | 0.005 | 0.530 | 0.005 | 0.022 | 0.071 | 0.019 | 0.001 | 0.004 | 0.010 | 0.004 | 78.5 | 0.848 |
| 4.2 | 0.004 | 0.482 | 0.007 | 0.025 | 0.069 | 0.018 | 0.001 | 0.004 | 0.009 | 0.003 | 79.8 | 0.924 |
| 4.4 | 0.004 | 0.481 | 0.009 | 0.031 | 0.070 | 0.018 | 0.001 | 0.005 | 0.010 | 0.003 | 81.7 | 0.998 |
| 4.6 | 0.004 | 0.474 | 0.010 | 0.033 | 0.075 | 0.016 | 0.001 | 0.005 | 0.010 | 0.003 | 81.8 | 1.02 |
| 4.8 | 0.004 | 0.425 | 0.008 | 0.031 | 0.078 | 0.013 | 0.000 | 0.005 | 0.010 | 0.003 | 78.1 | 0.988 |
| 5.0 | 0.003 | 0.359 | 0.008 | 0.026 | 0.072 | 0.010 | 0.001 | 0.005 | 0.010 | 0.002 | 74.8 | 0.972 |
| 5.2 | 0.003 | 0.366 | 0.009 | 0.029 | 0.076 | 0.010 | 0.001 | 0.006 | 0.011 | 0.002 | 77.5 | 1.05 |
| 5.4 | 0.004 | 0.394 | 0.012 | 0.032 | 0.092 | 0.010 | 0.001 | 0.008 | 0.012 | 0.002 | 86.3 | 1.21 |
| 5.6 | 0.004 | 0.422 | 0.014 | 0.034 | 0.120 | 0.010 | 0.001 | 0.009 | 0.011 | 0.002 | 99.6 | 1.43 |
| 5.8 | 0.004 | 0.495 | 0.019 | 0.043 | 0.163 | 0.012 | 0.001 | 0.012 | 0.011 | 0.001 | 115 | 1.68 |
| 6.0 | 0.005 | 0.515 | 0.024 | 0.046 | 0.189 | 0.012 | 0.001 | 0.013 | 0.010 | 0.001 | 123 | 1.9 |
| 6.2 | 0.005 | 0.471 | 0.032 | 0.038 | 0.183 | 0.011 | 0.001 | 0.012 | 0.009 | 0.001 | 116 | 1.94 |
| 6.4 | 0.004 | 0.352 | 0.035 | 0.023 | 0.133 | 0.007 | 0.001 | 0.009 | 0.007 | 0.001 | 90 | 1.63 |
| 6.6 | 0.002 | 0.154 | 0.019 | 0.008 | 0.057 | 0.003 | 0.000 | 0.004 | 0.003 | 0.000 | 54.8 | 1.06 |
| 6.8 | 0.000 | 0.032 | 0.004 | 0.002 | 0.011 | 0.001 | 0.000 | 0.002 | 0.001 | 0.000 | 35 | 0.709 |
| 7.0 | 0.003 | 0.054 | 0.001 | 0.003 | 0.010 | 0.001 | 0.000 | 0.015 | 0.000 | 0.000 | 50.2 | 1.02 |
| 7.2 | 0.010 | 0.196 | 0.004 | 0.009 | 0.035 | 0.004 | 0.001 | 0.057 | 0.001 | 0.000 | 89.9 | 1.85 |
| 7.4 | 0.014 | 0.269 | 0.007 | 0.011 | 0.050 | 0.004 | 0.001 | 0.078 | 0.002 | 0.000 | 122 | 2.55 |
| 7.6 | 0.012 | 0.252 | 0.010 | 0.010 | 0.045 | 0.003 | 0.001 | 0.074 | 0.002 | 0.000 | 133 | 2.83 |
| 7.8 | 0.010 | 0.248 | 0.014 | 0.011 | 0.039 | 0.003 | 0.001 | 0.074 | 0.003 | 0.000 | 129 | 2.83 |
| 8.0 | 0.008 | 0.224 | 0.014 | 0.010 | 0.034 | 0.002 | 0.001 | 0.068 | 0.003 | 0.000 | 117 | 2.6 |
| 8.2 | 0.006 | 0.184 | 0.013 | 0.008 | 0.027 | 0.001 | 0.001 | 0.057 | 0.002 | 0.000 | 94.8 | 2.13 |
| 8.4 | 0.003 | 0.119 | 0.010 | 0.006 | 0.015 | 0.001 | 0.001 | 0.037 | 0.001 | 0.000 | 64 | 1.46 |
| 8.6 | 0.001 | 0.043 | 0.004 | 0.002 | 0.005 | 0.000 | 0.000 | 0.014 | 0.000 | 0.000 | 33 | 0.759 |
| 8.8 | 0.000 | 0.007 | 0.001 | 0.000 | 0.001 | 0.000 | 0.000 | 0.002 | 0.000 | 0.000 | 12 | 0.278 |
| 9.0 | 0.000 | 0.000 | 0.000 | 0.000 | 0.000 | 0.000 | 0.000 | 0.000 | 0.000 | 0.000 | 2.89 | 0.0672 |
| 10.6 | 0.002 | 0.003 | 0.000 | 0.000 | 0.000 | 0.000 | 0.003 | 0.000 | 0.000 | 0.000 | 28.7 | 1.23 |
| 10.8 | 0.017 | 0.030 | 0.001 | 0.002 | 0.004 | 0.001 | 0.031 | 0.000 | 0.000 | 0.000 | 79.1 | 3.39 |
| 11.0 | 0.045 | 0.083 | 0.003 | 0.006 | 0.011 | 0.002 | 0.084 | 0.001 | 0.000 | 0.000 | 139 | 5.99 |
| 11.2 | 0.054 | 0.103 | 0.006 | 0.008 | 0.014 | 0.002 | 0.102 | 0.001 | 0.000 | 0.000 | 165 | 7.09 |
| 11.4 | 0.041 | 0.082 | 0.006 | 0.006 | 0.010 | 0.002 | 0.080 | 0.001 | 0.000 | 0.000 | 133 | 5.72 |
| 11.6 | 0.011 | 0.023 | 0.002 | 0.002 | 0.003 | 0.000 | 0.022 | 0.000 | 0.000 | 0.000 | 69.8 | 3.02 |
| 11.8 | 0.001 | 0.002 | 0.000 | 0.000 | 0.000 | 0.000 | 0.002 | 0.000 | 0.000 | 0.000 | 22.7 | 0.984 |
| 19.0 | 0.001 | 0.000 | 0.000 | 0.000 | 0.000 | 0.000 | 0.000 | 0.000 | 0.000 | 0.000 | 22.7 | 0.444 |
| 19.2 | 0.026 | 0.000 | 0.001 | 0.003 | 0.004 | 0.001 | 0.000 | 0.000 | 0.000 | 0.000 | 92.1 | 1.8 |
| 19.4 | 0.173 | 0.000 | 0.005 | 0.018 | 0.023 | 0.007 | 0.000 | 0.000 | 0.000 | 0.000 | 235 | 4.6 |
| 19.6 | 0.374 | 0.001 | 0.010 | 0.036 | 0.044 | 0.014 | 0.000 | 0.001 | 0.000 | 0.000 | 405 | 7.95 |
| 19.8 | 0.526 | 0.001 | 0.016 | 0.047 | 0.052 | 0.018 | 0.000 | 0.002 | 0.001 | 0.000 | 491 | 9.7 |
| 20.0 | 0.394 | 0.001 | 0.017 | 0.033 | 0.029 | 0.014 | 0.000 | 0.003 | 0.001 | 0.000 | 440 | 8.75 |
| 20.2 | 0.178 | 0.001 | 0.007 | 0.011 | 0.008 | 0.005 | 0.000 | 0.006 | 0.002 | 0.000 | 372 | 7.47 |
| 20.4 | 0.316 | 0.006 | 0.003 | 0.008 | 0.007 | 0.003 | 0.001 | 0.028 | 0.010 | 0.002 | 434 | 8.73 |
| 20.6 | 0.530 | 0.009 | 0.005 | 0.011 | 0.012 | 0.004 | 0.001 | 0.045 | 0.017 | 0.002 | 567 | 11.4 |
| 20.8 | 0.580 | 0.008 | 0.008 | 0.010 | 0.014 | 0.003 | 0.001 | 0.045 | 0.017 | 0.002 | 622 | 12.5 |
| 21.0 | 0.506 | 0.006 | 0.012 | 0.007 | 0.010 | 0.002 | 0.001 | 0.037 | 0.014 | 0.002 | 544 | 11 |
| 21.2 | 0.311 | 0.003 | 0.011 | 0.004 | 0.004 | 0.001 | 0.001 | 0.022 | 0.008 | 0.001 | 359 | 7.31 |
| 21.4 | 0.066 | 0.001 | 0.003 | 0.001 | 0.001 | 0.000 | 0.000 | 0.005 | 0.002 | 0.000 | 163 | 3.34 |
| 21.6 | 0.003 | 0.000 | 0.000 | 0.000 | 0.000 | 0.000 | 0.000 | 0.000 | 0.000 | 0.000 | 46.7 | 0.956 |
| 22.4 | 0.007 | 0.000 | 0.000 | 0.000 | 0.000 | 0.000 | 0.002 | 0.000 | 0.000 | 0.000 | 65.3 | 1.97 |
| 22.6 | 0.093 | 0.005 | 0.001 | 0.001 | 0.001 | 0.000 | 0.032 | 0.000 | 0.000 | 0.002 | 178 | 5.38 |
| 22.8 | 0.271 | 0.014 | 0.003 | 0.004 | 0.004 | 0.001 | 0.093 | 0.000 | 0.000 | 0.005 | 277 | 8.34 |
| 23.0 | 0.200 | 0.010 | 0.003 | 0.003 | 0.002 | 0.001 | 0.067 | 0.000 | 0.000 | 0.004 | 248 | 7.47 |
| 23.2 | 0.050 | 0.002 | 0.001 | 0.001 | 0.000 | 0.000 | 0.016 | 0.000 | 0.000 | 0.001 | 131 | 3.95 |
| 23.4 | 0.004 | 0.000 | 0.000 | 0.000 | 0.000 | 0.000 | 0.001 | 0.000 | 0.000 | 0.000 | 41.7 | 1.25 |

The peaks at 1.5 keV are below. A peak's place in LAK is the energy that has the same share of the electrons above it.

| Phase | Binding energy (eV) | In LAK (eV) | Height (b/eV per atom) | Made of |
| --- | --- | --- | --- | --- |
| V2AsO6 | 0.5 ± <0.1 | 0.5 | 53.7 | V d 84% |
| V2AsO6 | 4.5 ± 0.1 | 4.4 | 82.2 | O p 47%, V p 20%, V d 13% |
| V2AsO6 | 6.0 ± 0.1 | 5.9 | 123 | O p 32%, V d 20%, V p 18%, V s 14%, As p 10% |
| V2AsO6 | 7.6 ± 0.1 | 7.5 | 133 | As p 60%, O p 15% |
| V2AsO6 | 11.2 ± 0.1 | 11.1 | 165 | As s 61%, O s 29% |
| V2AsO6 | 19.8 ± 0.5 | 20.3 | 491 | O s 92% |
| V2AsO6 | 20.8 ± 0.5 | 21.3 | 622 | O s 91% |
| V2AsO6 | 22.9 ± 0.3 | 23.2 | 280 | O s 71%, As s 27% |

### Cu, a competing phase

In r²SCAN, on a 18×18×18 mesh, the Fermi level is at 5.5950 eV. The settings and the last cycles are below, and then, as a sample of VASP's projections, those of the highest filled band at the first k-point. The atoms are 1 Cu, in that order.

```
ENCUT = 500
ISMEAR = 0
SIGMA = 0.1
METAGGA = R2SCAN
LORBIT = 1
RWIGS = 1.32

       N       E                     dE             d eps       ncg     rms          rms(c)
DAV:   6    -0.108627032731E+02   -0.37436E-05   -0.41282E-05  6180   0.740E-02    0.270E-03
DAV:   7    -0.108627035089E+02   -0.23582E-06   -0.49314E-07  4000   0.890E-03
   1 F= -.10862704E+02 E0= -.10861914E+02  d E =-.157971E-02

band     6 # energy    3.25963702 # occ.  2.00000000
ion      s     py     pz     px    dxy    dyz    dz2    dxz  x2-y2  fy3x2   fxyz   fyz2    fz3   fxz2   fzx2    fx3    tot
    1  0.000  0.000  0.000  0.000  0.000  0.000  0.000  0.000  0.985  0.000  0.000  0.000  0.000  0.000  0.000  0.000  0.985
```

In LAK, on a 18×18×18 mesh, the Fermi level is at 6.0585 eV. The settings and the last cycles are below, and then, as a sample of VASP's projections, those of the highest filled band at the first k-point. The atoms are 1 Cu, in that order.

```
ENCUT = 500
ISMEAR = 0
SIGMA = 0.1
METAGGA = LAK
LORBIT = 1
RWIGS = 1.32

       N       E                     dE             d eps       ncg     rms          rms(c)
DAV:   9     0.114092402642E+02    0.53874E-05   -0.49667E-07  2905   0.930E-03    0.500E-04
DAV:  10     0.114092402618E+02   -0.23604E-08   -0.73793E-08  2775   0.429E-03
   1 F= 0.11409240E+02 E0= 0.11410015E+02  d E =-.154928E-02

band     6 # energy    3.70231202 # occ.  2.00000000
ion      s     py     pz     px    dxy    dyz    dz2    dxz  x2-y2  fy3x2   fxyz   fyz2    fz3   fxz2   fzx2    fx3    tot
    1  0.000  0.000  0.000  0.000  0.000  0.000  0.000  0.000  0.985  0.000  0.000  0.000  0.000  0.000  0.000  0.000  0.985
```

The filled states of r²SCAN, per eV and atom, summed from VASP's projections with a Gaussian of standard deviation 0.15 eV, and the two spectra in barns per eV and atom, are below. Rows with next to no filled states are left out.

| Binding energy (eV) | Cu s | Cu p | Cu d | Cu f | At 1.5 keV | At 6 keV |
| --- | --- | --- | --- | --- | --- | --- |
| -0.4 | 0.000 | 0.001 | 0.001 | 0.000 | 14.9 | 0.205 |
| -0.2 | 0.004 | 0.009 | 0.019 | 0.000 | 53.5 | 0.726 |
| 0.0 | 0.019 | 0.040 | 0.103 | 0.001 | 119 | 1.59 |
| 0.2 | 0.035 | 0.060 | 0.192 | 0.001 | 174 | 2.3 |
| 0.4 | 0.028 | 0.058 | 0.166 | 0.001 | 192 | 2.47 |
| 0.6 | 0.023 | 0.054 | 0.149 | 0.001 | 202 | 2.44 |
| 0.8 | 0.028 | 0.053 | 0.235 | 0.001 | 232 | 2.53 |
| 1.0 | 0.028 | 0.042 | 0.274 | 0.001 | 286 | 2.67 |
| 1.2 | 0.020 | 0.033 | 0.255 | 0.001 | 485 | 3.4 |
| 1.4 | 0.022 | 0.032 | 0.834 | 0.001 | 1050 | 5.81 |
| 1.6 | 0.017 | 0.025 | 2.567 | 0.003 | 1880 | 9.46 |
| 1.8 | 0.011 | 0.024 | 3.670 | 0.006 | 2470 | 12 |
| 2.0 | 0.011 | 0.031 | 3.140 | 0.008 | 2570 | 12.4 |
| 2.2 | 0.012 | 0.042 | 2.909 | 0.010 | 2460 | 12.1 |
| 2.4 | 0.012 | 0.052 | 2.998 | 0.011 | 2360 | 11.8 |
| 2.6 | 0.013 | 0.068 | 2.666 | 0.010 | 2280 | 11.6 |
| 2.8 | 0.016 | 0.078 | 2.562 | 0.010 | 2300 | 12 |
| 3.0 | 0.021 | 0.100 | 3.102 | 0.010 | 2450 | 13 |
| 3.2 | 0.028 | 0.132 | 3.177 | 0.011 | 2480 | 13.4 |
| 3.4 | 0.025 | 0.140 | 2.745 | 0.012 | 2290 | 12.6 |
| 3.6 | 0.017 | 0.129 | 2.333 | 0.011 | 1980 | 10.9 |
| 3.8 | 0.009 | 0.106 | 1.917 | 0.009 | 1690 | 9.26 |
| 4.0 | 0.007 | 0.093 | 1.678 | 0.007 | 1510 | 8.35 |
| 4.2 | 0.016 | 0.096 | 1.689 | 0.006 | 1440 | 8.39 |
| 4.4 | 0.041 | 0.093 | 1.731 | 0.005 | 1390 | 8.86 |
| 4.6 | 0.071 | 0.080 | 1.500 | 0.004 | 1240 | 9.09 |
| 4.8 | 0.098 | 0.070 | 1.057 | 0.003 | 1020 | 9.02 |
| 5.0 | 0.129 | 0.076 | 0.810 | 0.002 | 817 | 8.85 |
| 5.2 | 0.136 | 0.065 | 0.638 | 0.001 | 645 | 8.42 |
| 5.4 | 0.132 | 0.059 | 0.406 | 0.001 | 483 | 7.65 |
| 5.6 | 0.133 | 0.062 | 0.232 | 0.001 | 340 | 6.62 |
| 5.8 | 0.101 | 0.048 | 0.120 | 0.000 | 231 | 5.45 |
| 6.0 | 0.082 | 0.037 | 0.067 | 0.000 | 167 | 4.63 |
| 6.2 | 0.093 | 0.040 | 0.054 | 0.000 | 139 | 4.39 |
| 6.4 | 0.098 | 0.040 | 0.041 | 0.000 | 122 | 4.18 |
| 6.6 | 0.076 | 0.029 | 0.026 | 0.000 | 103 | 3.72 |
| 6.8 | 0.064 | 0.022 | 0.017 | 0.000 | 88.8 | 3.41 |
| 7.0 | 0.082 | 0.027 | 0.016 | 0.000 | 85.2 | 3.43 |
| 7.2 | 0.079 | 0.024 | 0.012 | 0.000 | 80.6 | 3.36 |
| 7.4 | 0.068 | 0.019 | 0.008 | 0.000 | 70.8 | 3.04 |
| 7.6 | 0.055 | 0.014 | 0.005 | 0.000 | 63.2 | 2.8 |
| 7.8 | 0.067 | 0.015 | 0.005 | 0.000 | 61.4 | 2.79 |
| 8.0 | 0.071 | 0.015 | 0.004 | 0.000 | 58.7 | 2.72 |
| 8.2 | 0.051 | 0.010 | 0.002 | 0.000 | 51.8 | 2.45 |
| 8.4 | 0.050 | 0.008 | 0.001 | 0.000 | 47.2 | 2.28 |
| 8.6 | 0.059 | 0.008 | 0.001 | 0.000 | 45.2 | 2.21 |
| 8.8 | 0.047 | 0.006 | 0.001 | 0.000 | 40.8 | 2.03 |
| 9.0 | 0.040 | 0.004 | 0.000 | 0.000 | 36 | 1.81 |
| 9.2 | 0.044 | 0.004 | 0.000 | 0.000 | 32.2 | 1.64 |
| 9.4 | 0.033 | 0.002 | 0.000 | 0.000 | 27.5 | 1.42 |
| 9.6 | 0.029 | 0.001 | 0.000 | 0.000 | 21.8 | 1.14 |
| 9.8 | 0.021 | 0.001 | 0.000 | 0.000 | 15.2 | 0.799 |
| 10.0 | 0.009 | 0.000 | 0.000 | 0.000 | 8.38 | 0.443 |

The peaks at 1.5 keV are below. A peak's place in LAK is the energy that has the same share of the electrons above it.

| Phase | Binding energy (eV) | In LAK (eV) | Height (b/eV per atom) | Made of |
| --- | --- | --- | --- | --- |
| Cu | 1.9 ± <0.1 | 1.9 | 2570 | Cu d 99% |
| Cu | 3.1 ± <0.1 | 3.1 | 2490 | Cu d 96% |

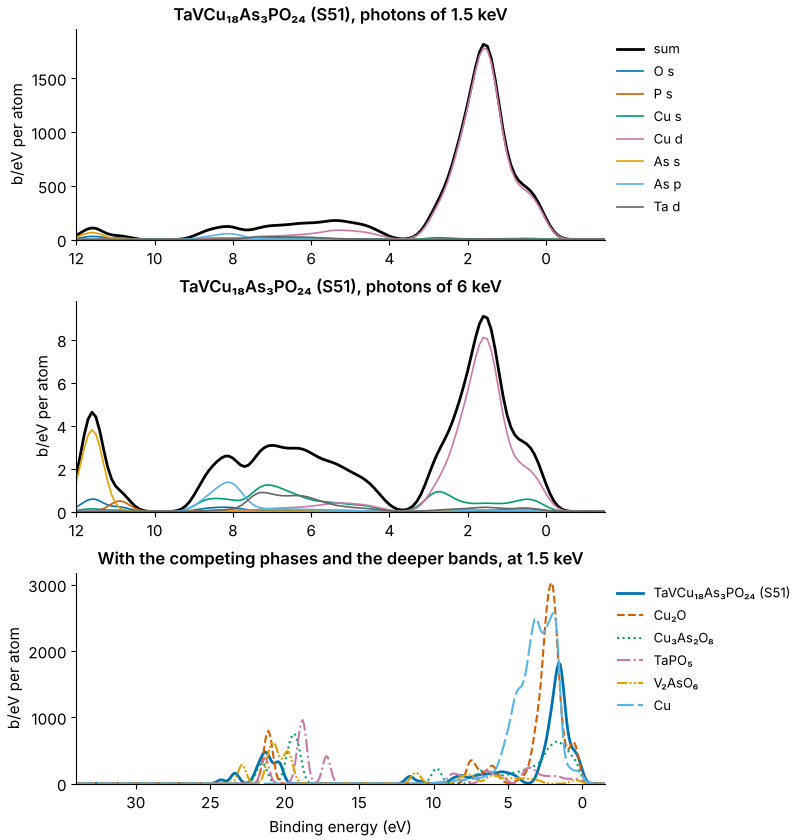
The valence photoemission of TaVCu18As3PO24 (S51) in r²SCAN without spin–orbit coupling, by orbital at two photon energies, and beside its competing phases. Each crystal's energies are counted from its own valence top, or Fermi level if it has no gap, and lines are drawn 0.6 eV wide. The first two panels are scaled to the upper band, so a deeper peak may run off them.

### Wall times

Each is the whole time from the start to the converged result. Like runs can differ several times over from one machine to another.

```
VASP, r²SCAN, valence states, TaVCu18As3PO24 (S51), 48 atoms, 500 eV, 4×4×3 k-points: 37.3 min on 16 virtual CPU cores (AMD EPYC)
VASP, LAK, valence states, TaVCu18As3PO24 (S51), 48 atoms, 500 eV, 4×4×3 k-points: 33.6 min on 16 virtual CPU cores (AMD EPYC)
VASP, r²SCAN, valence states, Cu2O, 6 atoms, 500 eV, 7×7×7 k-points: 0.30 min on 16 virtual CPU cores (Intel(R) Xeon(R) Processor)
VASP, LAK, valence states, Cu2O, 6 atoms, 500 eV, 7×7×7 k-points: 0.40 min on 16 virtual CPU cores (Intel(R) Xeon(R) Processor)
VASP, r²SCAN, valence states, Cu3As2O8, 26 atoms, 500 eV, 6×6×3 k-points: 10.9 min on 16 virtual CPU cores (AMD EPYC)
VASP, LAK, valence states, Cu3As2O8, 26 atoms, 500 eV, 6×6×3 k-points: 8.6 min on 16 virtual CPU cores (AMD EPYC)
VASP, r²SCAN, valence states, TaPO5, 28 atoms, 500 eV, 5×4×3 k-points: 2.9 min on 16 virtual CPU cores (AMD EPYC)
VASP, LAK, valence states, TaPO5, 28 atoms, 500 eV, 5×4×3 k-points: 3.7 min on 16 virtual CPU cores (AMD EPYC)
VASP, r²SCAN, valence states, V2AsO6, 36 atoms, 500 eV, 6×3×3 k-points: 14.1 min on 16 virtual CPU cores (AMD EPYC)
VASP, LAK, valence states, V2AsO6, 36 atoms, 500 eV, 6×3×3 k-points: 12.2 min on 16 virtual CPU cores (AMD EPYC)
VASP, r²SCAN, valence states, Cu, 1 atoms, 500 eV, 18×18×18 k-points: 0.23 min on 16 virtual CPU cores (Intel(R) Xeon(R) Processor)
VASP, LAK, valence states, Cu, 1 atoms, 500 eV, 18×18×18 k-points: 0.35 min on 16 virtual CPU cores (AMD EPYC)
```

## Surface energies, cleavage and equilibrium shape of TaVCu₁₈As₃PO₂₄, polymorph S51

### Set-up

The slabs are cut from polymorph S51, as DFT relaxed it. Miller indices refer to the conventional P1 cell with a = 8.217, b = 8.260 and c = 9.590 Å, α = 105.4°, β = 104.4° and γ = 109.4°.

A face's energy γ is what it costs to make a unit of its area, found from a slab with two faces: γ = (E_slab − N e_crystal)/2A, where the slab has N atoms and A is the area of one side. It sets which faces a crystal shows, where it cleaves, and how much small particles or thin films pay for their surface.

The many faces and cuts are ranked first in PET-MAD, an open machine-learned potential trained on r²SCAN, with the D3 dispersion correction added. The faces tried are the lattice's densest planes and those whose planes of atoms lie furthest apart. Each is cut between every two planes of atoms, through a plane whose atoms can be shared between the two sides, and along the path that breaks the weakest bonds, which needn't be flat. Every slab has the crystal's own composition. The lowest cuts are relaxed with their middle held, first in their own symmetry and then after a random shake of 0.1 Å.

### The ranking in PET-MAD

| Face | Spacing of lattice planes (Å) | Widest empty space between planes of atoms (Å) | Faces of its kind, with their opposites |
| --- | --- | --- | --- |
| (001) | 8.59 | 1.06 | 2 |
| (010) | 7.20 | 0.34 | 2 |
| (100) | 7.20 | 0.33 | 2 |
| (0 1 −1) | 6.98 | 0.41 | 2 |
| (1 0 −1) | 6.92 | 0.37 | 2 |
| (1 −1 0) | 6.72 | 0.76 | 2 |
| (1 −1 1) | 5.32 | 0.48 | 2 |
| (−1 1 1) | 5.27 | 0.49 | 2 |
| (1 1 −1) | 4.75 | 0.49 | 2 |
| (101) | 4.72 | 0.33 | 2 |
| (1 −2 2) | 3.29 | 1.04 | 2 |
| (3 3 −4) | 1.54 | 1.00 | 2 |
| (−2 1 2) | 3.25 | 0.99 | 2 |
| (0 3 −2) | 2.55 | 0.84 | 2 |

(3 3 −4) gave no usable slab, being too large or rejected as below.

For the cuts that were relaxed the program returned the following, with energies in J/m². Each relaxation has at most 90 steps, and a shake is kept only if it gains over 0.02 J/m² and 4%. A result is rejected if an atom moves over 3 Å, atoms come too close, the slab swells by 2.4 Å or its surface energy falls below −0.03 J/m², which may also drop a real reconstruction. Broken bonds are counted for one surface cell, whose area is given. A bond's cutoff is put in the widest gap among that pair's distances in the crystal, between 1.15 and 1.4 times the shortest, which gives 2.17 Å for As–O, 2.53 Å for Cu–O, 1.97 Å for P–O, 2.38 Å for Ta–O and 2.23 Å for V–O.

| Face | Atoms | Area (Å²) | Like sides | Broken bonds | Largest move (Å) | As cut | Relaxed | Shaken |
| --- | --- | --- | --- | --- | --- | --- | --- | --- |
| (0 1 −1) | 96 | 78.8 | no | 16 Cu–O | 1.10 | 0.812 | 0.567 | 0.567 |
| (1 0 −1) | 96 | 79.5 | no | 16 Cu–O | 1.10 | 0.869 | 0.582 | 0.582 |
| (1 −2 2) | 144 | 167.1 | no | 36 Cu–O | 1.63 | 1.055 | 0.673 | 0.673 |
| (1 −2 2) | 144 | 167.1 | no | 36 Cu–O | 1.23 | 1.066 | 0.700 | 0.700 |
| (010) | 96 | 76.3 | no | 10 Cu–O, 2 As–O | 2.05 | 1.609 | 0.701 | 0.699 |
| (010) | 96 | 76.3 | no | 10 Cu–O, 2 As–O | 2.24 | 1.606 | 0.711 | 0.710 |
| (100) | 96 | 76.4 | no | 10 Cu–O, 2 As–O | 1.71 | 1.619 | 0.716 | 0.715 |
| (−2 1 2) | 144 | 169.0 | no | 36 Cu–O | 1.33 | 1.116 | 0.728 | 0.728 |
| (−2 1 2) | 144 | 169.0 | no | 36 Cu–O | 1.39 | 1.125 | 0.729 | 0.729 |
| (100) | 96 | 76.4 | no | 2 As–O, 10 Cu–O | 1.83 | 1.613 | 0.737 | 0.737 |
| (100) | 96 | 76.4 | no | 10 Cu–O, 2 As–O | 1.26 | 1.445 | 0.766 | 0.766 |
| (010) | 96 | 76.3 | no | 10 Cu–O, 2 As–O | 1.26 | 1.451 | 0.780 | 0.780 |
| (0 3 −2) | 192 | 215.7 | no | 24 Cu–O, 3 As–O, 1 P–O | 1.26 | 1.206 | 0.782 | 0.782 |
| (−2 1 2) | 144 | 169.0 | no | 38 Cu–O | 2.46 | 1.238 | 0.785 | 0.785 |
| (1 −1 0) | 96 | 81.7 | no | 20 Cu–O | 0.67 | 1.171 | 0.786 | 0.786 |
| (1 1 −1) | 192 | 231.5 | no | 30 Cu–O, 2 Ta–O, 4 As–O | 2.22 | 1.598 | 0.841 | 0.839 |
| (−2 1 2) | 144 | 169.0 | no | 35 Cu–O, 1 V–O | 1.45 | 1.371 | 0.851 | 0.851 |
| (1 −2 2) | 144 | 167.1 | no | 40 Cu–O | 2.43 | 1.291 | 0.854 | 0.854 |
| (1 1 −1) | 96 | 115.7 | no | 15 Cu–O, 2 As–O, 1 Ta–O | 1.42 | 1.578 | 0.865 | 0.865 |
| (1 1 −1) | 96 | 115.7 | no | 15 Cu–O, 1 Ta–O, 2 As–O | 1.46 | 1.548 | 0.866 | 0.866 |
| (1 0 −1) | 96 | 79.5 | no | 10 Cu–O, 1 As–O, 1 V–O | 2.16 | 1.707 | 0.866 | 0.866 |
| (1 0 −1) | 192 | 158.9 | no | 20 Cu–O, 2 As–O, 2 V–O | 2.33 | 1.715 | 0.867 | 0.865 |
| (1 −1 1) | 96 | 103.3 | no | 22 Cu–O | 1.05 | 1.208 | 0.869 | 0.869 |
| (1 0 −1) | 96 | 79.5 | no | 10 Cu–O, 1 As–O, 1 V–O | 2.32 | 1.723 | 0.877 | 0.870 |
| (0 1 −1) | 96 | 78.8 | no | 1 V–O, 10 Cu–O, 1 As–O | 2.05 | 1.686 | 0.878 | 0.878 |
| (0 1 −1) | 96 | 78.8 | no | 10 Cu–O, 1 V–O, 1 As–O | 1.64 | 1.694 | 0.882 | 0.882 |
| (0 3 −2) | 192 | 215.7 | no | 30 Cu–O, 1 Ta–O, 1 V–O | 2.12 | 1.257 | 0.888 | 0.877 |
| (0 1 −1) | 192 | 157.5 | no | 20 Cu–O, 2 V–O, 2 As–O | 2.00 | 1.689 | 0.892 | 0.892 |
| (0 3 −2) | 192 | 215.7 | no | 46 Cu–O | 2.19 | 1.157 | 0.895 (cut to 40 steps, as more were rejected) | 0.894 |
| (−1 1 1) | 96 | 104.3 | no | 22 Cu–O | 1.09 | 1.260 | 0.898 | 0.898 |
| (1 −1 1) | 192 | 206.6 | no | 32 Cu–O, 2 As–O, 2 V–O | 2.14 | 1.488 | 0.898 | 0.898 |
| (1 1 −1) | 96 | 115.7 | no | 24 Cu–O | 1.11 | 1.514 | 0.927 | 0.927 |
| (1 −1 1) | 96 | 103.3 | no | 16 Cu–O, 1 As–O, 1 V–O | 1.30 | 1.499 | 0.934 | 0.934 |
| (001) | 192 | 128.0 | no | 24 Cu–O | 1.40 | 1.851 | 0.940 | 0.939 |
| (001) | 96 | 64.0 | no | 12 Cu–O | 1.40 | 1.852 | 0.940 | 0.940 |
| (101) | 192 | 232.8 | no | 36 Cu–O, 4 As–O | 1.85 | 1.722 | 0.942 | 0.941 |
| (1 −1 1) | 96 | 103.3 | no | 16 Cu–O, 1 As–O, 1 V–O | 1.44 | 1.477 | 0.942 | 0.942 |
| (1 −2 2) | 144 | 167.1 | no | 35 Cu–O, 1 Ta–O | 1.55 | 1.345 | 0.950 | 0.950 |
| (101) | 96 | 116.4 | no | 18 Cu–O, 2 As–O | 1.38 | 1.724 | 0.963 | 0.949 |
| (−1 1 1) | 96 | 104.3 | no | 16 Cu–O, 1 As–O, 1 V–O | 1.23 | 1.540 | 0.968 | 0.955 |
| (001) | 192 | 128.0 | no | 24 Cu–O | 1.41 | 1.861 | 0.969 | 0.969 |
| (100) | 96 | 76.4 | no | 16 Cu–O | 1.22 | 1.413 | 0.969 | 0.969 |
| (001) | 96 | 64.0 | no | 12 Cu–O | 1.61 | 1.847 | 0.969 | 0.969 |
| (1 1 −1) | 96 | 115.7 | no | 21 Cu–O, 1 Ta–O | 2.46 | 1.672 | 0.972 | 0.972 |
| (−1 1 1) | 192 | 208.6 | no | 32 Cu–O, 2 As–O, 2 P–O | 2.07 | 1.533 | 0.975 | 0.975 |
| (010) | 96 | 76.3 | no | 16 Cu–O | 1.22 | 1.431 | 0.981 | 0.981 |
| (1 −1 1) | 96 | 103.3 | no | 24 Cu–O | 2.48 | 1.407 | 0.982 | 0.982 |
| (1 1 −1) | 96 | 115.7 | no | 24 Cu–O | 0.95 | 1.489 | 0.984 | 0.984 |
| (−1 1 1) | 96 | 104.3 | no | 24 Cu–O | 2.54 | 1.459 | 1.009 | 1.009 |
| (010) | 96 | 76.3 | no | 13 Cu–O, 1 Ta–O | 1.55 | 1.741 | 1.014 | 1.014 |
| (−1 1 1) | 96 | 104.3 | no | 16 Cu–O, 1 As–O, 1 P–O | 1.07 | 1.519 | 1.029 | 1.029 |
| (1 −1 0) | 192 | 163.5 | no | 30 Cu–O, 2 As–O | 1.23 | 1.818 | 1.068 | 1.035 |
| (100) | 96 | 76.4 | no | 16 Cu–O | 1.18 | 1.444 | 1.070 | 1.070 |
| (010) | 96 | 76.3 | no | 16 Cu–O | 1.17 | 1.459 | 1.085 | 1.085 |
| (1 −1 0) | 96 | 81.7 | no | 16 Cu–O | 1.33 | 1.728 | 1.112 | 1.112 |
| (1 −1 0) | 96 | 81.7 | no | 16 Cu–O | 1.05 | 1.685 | 1.128 | 1.128 |
| (001) | 96 | 64.0 | no | 11 Cu–O, 1 Ta–O | 2.05 | 2.045 | 1.185 | 1.129 |
| (101) | 96 | 116.4 | no | 1 Ta–O, 18 Cu–O, 1 V–O | 1.69 | 1.849 | 1.133 | 1.133 |
| (100) | 96 | 76.4 | no | 13 Cu–O, 1 Ta–O | 1.65 | 1.661 | 1.187 | 1.186 |
| (1 −1 0) | 96 | 81.7 | no | 15 Cu–O, 1 Ta–O | 1.04 | 1.929 | 1.346 | 1.346 |
| (101) | 96 | 116.4 | no | 23 Cu–O, 1 Ta–O | 1.40 | 2.130 | 1.512 (cut to 40 steps, as more were rejected) | rejected |

A face's best cut is its lowest, though a tie within 5% goes to one with like sides, and then to the one with fewest atoms. The whole ranking took 40 minutes on a machine with 16 CPU cores.

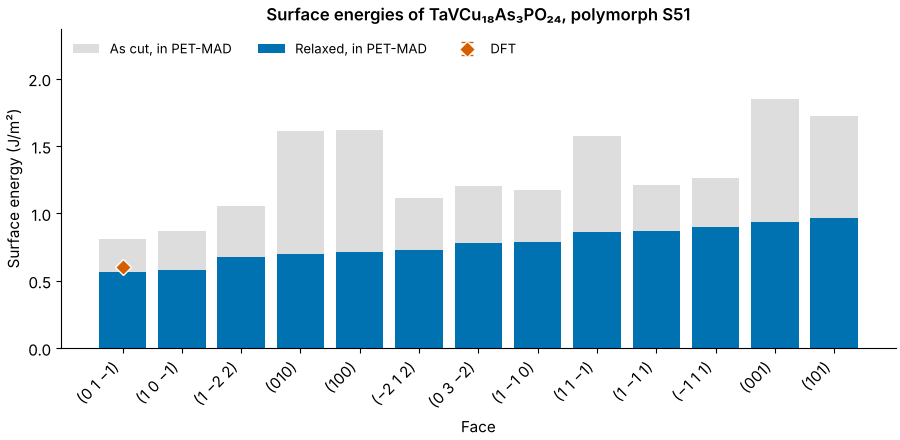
The energy of each face's best cut, before and after relaxing in PET-MAD, and in DFT for the faces that were run there, with their numerical errors where those are larger than the markers.

### The equilibrium shape

By Wulff's construction, the shape of least surface energy for its volume has each face at a distance from the centre in proportion to its γ. A face whose plane lies outside the others' doesn't appear. Where a slab's sides differ, both get their mean energy.

| Face | γ (J/m²) | Share of the area |
| --- | --- | --- |
| (0 1 −1) | 0.567 | 19% |
| (1 0 −1) | 0.582 | 21% |
| (1 −2 2) | 0.673 | 10% |
| (010) | 0.701 | 17% |
| (100) | 0.716 | 15% |
| (−2 1 2) | 0.728 | 7% |
| (0 3 −2) | 0.782 | none |
| (1 −1 0) | 0.786 | 5% |
| (1 1 −1) | 0.865 | none |
| (1 −1 1) | 0.869 | none |
| (−1 1 1) | 0.898 | none |
| (001) | 0.940 | 6% |
| (101) | 0.963 | 1% |

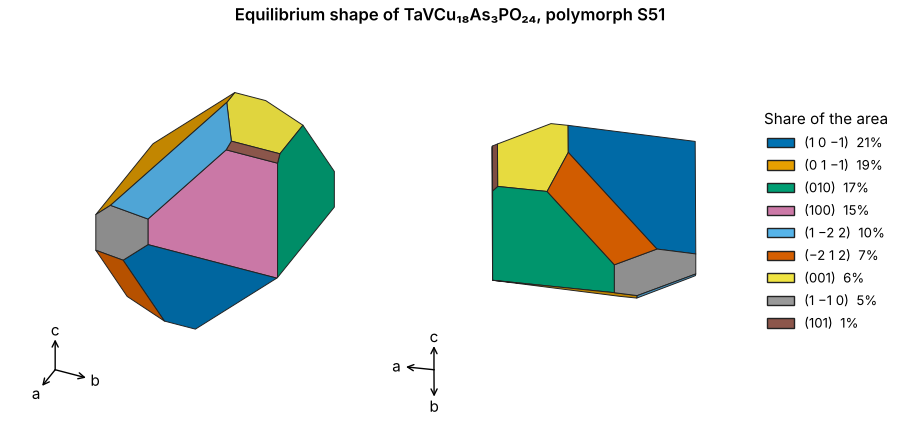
The equilibrium shape by Wulff's construction from PET-MAD's surface energies, seen from two directions. Faces that symmetry makes equal share a colour with their opposites, and the arrows are the cell's edges. It lacks (3 3 −4), which gave no usable slab.

The mean over the area is Σ share × γ = 0.672 J/m², and the faces' spread about it is 15% of that. With the distances in units of γ, the shape has an area of 8.087 and a volume of 1.812, so its shape factor A/V^(2/3) is 5.44, against (36π)^(1/3) = 4.84 for a sphere. The crystal has 11.45 Å³ an atom, so a particle whose volume is that of a cube of side L has a surface energy per atom of 41.96 meV/Å² × 5.44 × 11.45 Å³/L, which is 52 meV for 5 nm, 13 meV for 20 nm and 3 meV for 100 nm.

### Slabs in DFT

The face (0 1 −1) is calculated in r²SCAN+rVV10, in VASP with a 600 eV cutoff. Each run starts from PET-MAD's slab. After each DFT point, the next geometry is the least of PET-MAD's energy with its slope corrected to DFT's forces, within 0.2 Å.

#### The (0 1 −1) face

The slab has 96 atoms in 2 repeats of the crystal, and as cut is 14.6 Å thick between its outermost atoms, with 14.9 Å of vacuum. Its surface cell is 8.217 by 10.070 Å at 72.1°, with an area of 78.76 Å², and its k-mesh is 3×3×1. The cut breaks 16 Cu–O bonds in each surface cell. For speed the projectors are applied in real space, here and in the crystal's run. Its two sides differ, so a dipole correction is applied, and the energy is the mean of the two. The 40 atoms nearest the middle are held.

The crystal itself is calculated first, in a cell with the same surface vectors and a 3×3×4 mesh, so that errors of the mesh cancel. VASP printed:

```
  FREE ENERGIE OF THE ION-ELECTRON SYSTEM (eV)
  ---------------------------------------------------
  free  energy   TOTEN  =      -499.72537643 eV

  energy  without entropy=     -499.72537643  energy(sigma->0) =     -499.72537643

 POSITION                                       TOTAL-FORCE (eV/Angst)
 -----------------------------------------------------------------------------------
      3.23626      9.91244      4.33333         0.005249      0.036321     -0.020312
      2.51832     11.46993      6.59846         0.005662      0.000032      0.001554
      0.89709      6.80716      6.56725        -0.009606     -0.020856      0.016365
      8.21979      4.43827      1.99340         0.006314      0.000006     -0.008630
      1.63684      5.22913      4.17704        -0.034249      0.000211     -0.014408
      7.56174      6.60687      0.26372         0.004792      0.006330     -0.004819
     -0.82782      4.03321      4.59881        -0.009153      0.000748     -0.002871
      1.88149      3.11441      6.14181         0.000788      0.005456      0.027659
      7.76414     11.12255      6.52169        -0.002502     -0.016566     -0.016801
      9.63776      9.46522      1.87354        -0.005237      0.011221     -0.004065
      7.57169      6.64731      3.52840         0.007985     -0.005748      0.012756
      6.02325      6.35755      6.42020        -0.011642     -0.009411      0.000692
      3.93773      7.63111      5.85104         0.034807     -0.012908      0.009610
      4.01240      7.69127      2.49114         0.040285     -0.019469      0.001453
      3.77397      5.27745      6.77541         0.012022      0.005324     -0.028700
      1.11908      0.85280      1.37778         0.004044     -0.007278      0.017752
      6.89117      8.83795      1.77460        -0.008763     -0.014647     -0.021432
      6.18700     10.37309      4.28276         0.018603     -0.015647      0.003446
      4.57900      5.65556      4.42194         0.011179      0.000131     -0.002935
      5.34773      3.87636      1.88644         0.002863      0.004137     -0.002162
      2.94051      5.47024      1.27056         0.008308     -0.006684      0.004737
      0.25269      8.94750      4.92643        -0.060344      0.021864     -0.015650
      2.75673      2.87979      2.34110         0.008259      0.001289     -0.013078
      5.57701      1.97868      3.93118        -0.007412     -0.016399      0.020626
      4.59218      6.22016      5.85962        -0.000173     -0.011029      0.008087
      3.71326      3.88257      1.24839         0.000461     -0.002527     -0.019210
      7.21615      7.66703      5.70249        -0.012583     -0.005870      0.004695
     -0.34969      2.14680      4.31007         0.011011      0.005239      0.000513
      5.12952      9.00578      5.10166         0.016701      0.001905      0.012501
      1.40513      5.00320      6.48437         0.003838     -0.002330      0.007272
      2.07424      8.26371      5.43281        -0.005536     -0.007985     -0.007320
      2.33576      2.95526      4.21518        -0.023002     -0.012163      0.016242
      6.32599      5.24608      1.02423        -0.006712      0.004952      0.022049
      4.22796      3.39434      6.57353         0.000146     -0.003267      0.009840
      4.23316      6.62896      0.45553         0.002641      0.010184      0.015333
      0.51032      2.60467      1.85228        -0.001632      0.002285     -0.006229
      9.40665      6.08782      0.76568        -0.004982     -0.003330     -0.005485
     -1.22116      4.23782      6.49393         0.003368     -0.001173     -0.004517
      2.67956      6.56157      3.27764        -0.026571      0.011496      0.010038
      3.36059      1.11194      1.93336         0.001205      0.002062     -0.019304
      8.76234      8.01899      2.74115         0.014397     -0.006759      0.003079
      5.01583      3.81346      4.18734         0.013738      0.010404     -0.011018
      5.75342      7.10742      3.02236        -0.013017     -0.003764     -0.004961
      5.99259      1.92170      1.85111         0.000136     -0.003547      0.002623
      0.05656      5.08203      3.56756         0.007642      0.019166      0.028158
      6.85432      8.17777      0.20497         0.002162     -0.001374     -0.009942
      7.76129     10.51047      4.92551         0.010952      0.035022      0.002173
      3.16831      9.38018      2.54897        -0.016443      0.014945     -0.015399
 -----------------------------------------------------------------------------------
    total drift:                               -0.009204      0.053594     -0.011373
```

Its 48 atoms have −499.7254 eV, or −10.41095 eV each, and its largest force is 0.066 eV/Å. Those leftover forces are taken off the slab's, and the work that they do is added back to its energy, so that only the face moves the atoms.

The slab's point 1:

```
       N       E                     dE             d eps       ncg     rms          rms(c)
DAV:   1    -0.995850503014E+03   -0.99585E+03   -0.25215E+01  9288   0.234E+01    0.495E+01
DAV:   2    -0.994945554445E+03    0.90495E+00   -0.16392E+01  8312   0.217E+01    0.461E+01
DAV:   3    -0.996070965059E+03   -0.11254E+01   -0.74401E+01  8232   0.397E+01    0.379E+01
DAV:   4    -0.999134150712E+03   -0.30632E+01   -0.10007E+01  7976   0.284E+01    0.208E+01
DAV:   5    -0.997470289993E+03    0.16639E+01   -0.20391E+01  7232   0.245E+01    0.145E+01
DAV:   6    -0.996123912163E+03    0.13464E+01   -0.28477E+00  9376   0.959E+00    0.103E+01
DAV:   7    -0.994818005733E+03    0.13059E+01   -0.54063E-01  9072   0.737E+00    0.714E+00
DAV:   8    -0.993878874791E+03    0.93913E+00   -0.97229E-01  9752   0.871E+00    0.401E+00
DAV:   9    -0.993506893944E+03    0.37198E+00   -0.58350E-01  9344   0.994E+00    0.229E+00
DAV:  10    -0.993433597483E+03    0.73296E-01   -0.50396E-01  8152   0.591E+00    0.214E+00
DAV:  11    -0.993467123779E+03   -0.33526E-01   -0.59595E-01  8776   0.306E+00    0.193E+00
DAV:  12    -0.993474913463E+03   -0.77897E-02   -0.21989E-01  7608   0.277E+00    0.117E+00
DAV:  13    -0.993469339631E+03    0.55738E-02   -0.30645E-02  7576   0.164E+00    0.953E-01
DAV:  14    -0.993470580316E+03   -0.12407E-02   -0.41885E-02  9528   0.868E-01    0.942E-01
DAV:  15    -0.993471812154E+03   -0.12318E-02   -0.48850E-02  8840   0.108E+00    0.660E-01
DAV:  16    -0.993473383807E+03   -0.15717E-02   -0.68958E-02  7560   0.158E+00    0.845E-01
DAV:  17    -0.993475910176E+03   -0.25264E-02   -0.90542E-03  9168   0.527E-01    0.786E-01
DAV:  18    -0.993473505551E+03    0.24046E-02   -0.23785E-03  7344   0.344E-01    0.640E-01
DAV:  19    -0.993469955937E+03    0.35496E-02   -0.12834E-03  5416   0.453E-01    0.412E-01
DAV:  20    -0.993469671276E+03    0.28466E-03   -0.28531E-03  8544   0.316E-01    0.185E-01
DAV:  21    -0.993470552015E+03   -0.88074E-03   -0.33692E-03  7432   0.255E-01    0.350E-01
DAV:  22    -0.993470299576E+03    0.25244E-03   -0.84838E-04  7648   0.138E-01    0.240E-01
DAV:  23    -0.993470139182E+03    0.16039E-03   -0.27382E-04  5848   0.100E-01    0.167E-01
DAV:  24    -0.993470156530E+03   -0.17348E-04   -0.34488E-04  4504   0.113E-01    0.787E-02
DAV:  25    -0.993470434216E+03   -0.27769E-03   -0.20127E-04  6456   0.562E-02    0.500E-02
DAV:  26    -0.993470521135E+03   -0.86919E-04   -0.69715E-05  4664   0.522E-02    0.319E-02
DAV:  27    -0.993470567975E+03   -0.46840E-04   -0.57267E-05  3992   0.512E-02    0.436E-02
DAV:  28    -0.993470649873E+03   -0.81898E-04   -0.40825E-05  3968   0.524E-02    0.188E-02
DAV:  29    -0.993470791978E+03   -0.14211E-03   -0.36594E-05  3880   0.437E-02    0.319E-02
DAV:  30    -0.993470883395E+03   -0.91417E-04   -0.30240E-05  4088   0.370E-02    0.966E-03
DAV:  31    -0.993470939552E+03   -0.56157E-04   -0.25910E-05  3896   0.332E-02    0.135E-02
DAV:  32    -0.993470989399E+03   -0.49847E-04   -0.20413E-05  3944   0.268E-02    0.794E-03
DAV:  33    -0.993471041144E+03   -0.51745E-04   -0.21815E-05  3912   0.296E-02    0.799E-03
DAV:  34    -0.993471075342E+03   -0.34198E-04   -0.29672E-05  4024   0.271E-02    0.138E-02
DAV:  35    -0.993471106168E+03   -0.30826E-04   -0.19905E-05  4032   0.291E-02    0.114E-02
DAV:  36    -0.993471111134E+03   -0.49658E-05   -0.17033E-05  3912   0.220E-02
   1 F= -.99347111E+03 E0= -.99346840E+03  d E =-.541343E-02

  FREE ENERGIE OF THE ION-ELECTRON SYSTEM (eV)
  ---------------------------------------------------
  free  energy   TOTEN  =      -993.47111113 eV

  energy  without entropy=     -993.46569770  energy(sigma->0) =     -993.46840442

 dipolmoment           0.000000      0.000000     -0.639034 electrons x Angstroem

 POSITION                                       TOTAL-FORCE (eV/Angst)
 -----------------------------------------------------------------------------------
      3.27262      8.03411      7.48904        -0.001300     -0.098869     -0.009689
      9.05064      6.65477      7.75068         0.065922      0.022465      0.067221
      7.61073      1.97347      7.94720        -0.017982      0.132585     -0.016091
      3.17988      5.42276      8.56172        -0.123657     -0.042410      0.106766
      6.74472      4.06049      9.09426         0.056147     -0.130158      0.114877
      7.75176      9.22576      9.66638         0.034464      0.014637      0.149961
      8.82616      2.92003      9.97576         0.006562     -0.002312      0.038980
     10.44445      7.57290     10.02123         0.020027     -0.067515     -0.027708
      3.66559      3.19547     10.11013         0.031819      0.064300      0.022124
      5.25535      8.04784     10.09956         0.013065      0.051258      0.065786
      6.58132      1.80853     10.26122        -0.050950      0.027977     -0.006395
      7.50480      6.60397     10.78854         0.042179      0.024994      0.002536
      2.94331      5.43321     11.73338        -0.034605     -0.058302      0.124629
      1.13389      0.85070     11.89860        -0.086366      0.062323      0.258003
      6.89117      8.83795     12.27381        -0.111891     -0.064839      0.064433
      9.63776      9.46522     12.37274        -0.098662      0.045616      0.174712
      5.34773      3.87636     12.38564         0.109890     -0.052371      0.121893
      8.21979      4.43827     12.49261         0.031662      0.057630      0.167938
      2.75673      2.87979     12.84030         0.051876     -0.054687      0.158436
      4.01240      7.69127     12.99035         0.015484     -0.176315      0.105667
      7.57169      6.64731     14.02760         0.010639     -0.023025      0.170852
      5.57701      1.97868     14.43039        -0.065572      0.030131      0.201642
      9.85401      5.22913     14.67624         0.018778     -0.020963      0.145606
      3.09796      0.78820     14.78197         0.037758     -0.062030      0.216048
      0.14723      0.32756     14.83253         0.023351     -0.031245      0.374216
      4.57900      5.65556     14.92114         0.096209     -0.025574      0.136973
      7.38934      4.03321     15.09802        -0.038642     -0.022751      0.221513
      8.46985      8.94750     15.42564        -0.012510     -0.008905      0.201875
      3.93773      7.63111     16.35024         0.066959      0.074752      0.141066
      1.88149      3.11441     16.64102        -0.011167      0.134233      0.227533
      6.02325      6.35755     16.91940         0.120970      0.103526      0.157992
      4.67511      1.53766     17.02090        -0.024302      0.103528      0.470098
      9.11426      6.80716     17.06646         0.102913      0.002104      0.346492
      7.64646      1.88504     17.09767        -0.159310     -0.043426      0.151605
      3.77397      5.27745     17.27462         0.083647     -0.114826      0.028123
      1.75319      0.50157     17.75646        -0.009583     -0.028646      0.123802
      8.48569      8.92861     18.74840         0.037768     -0.041556      0.136192
      6.46591      4.37652     18.85826        -0.085079     -0.094373      0.269776
      0.99417      2.72300     19.24757        -0.004609     -0.013423      0.140083
      3.69134      3.57284     19.79050         0.050683      0.048141      0.023593
      2.68474      7.25070     19.31133         0.147676     -0.034885      0.076847
      5.48246      8.05561     19.53082         0.062396     -0.010458      0.116027
      8.36629      6.27424     19.85546        -0.041858     -0.068338      0.045114
      6.27916      1.69007     20.31028         0.062838     -0.038795     -0.052206
      1.55577      0.64664     21.02300         0.071795     -0.011747     -0.017595
      6.90900      8.91269     21.82278        -0.069585     -0.030034     -0.097269
      5.81103      4.25239     21.82960         0.053133     -0.053010      0.103037
      4.44030      7.62450     22.12826        -0.032458      0.031767      0.021034
      7.45695      2.66314      9.29763        -0.018976      0.134209     -0.036015
      4.59218      6.22016     16.35882        -0.372128     -0.360867     -0.215605
      3.71693      3.85101     11.73266        -0.033541      0.044332     -0.152375
      9.26515      7.32890     18.72599        -0.070895      0.053667     -0.356083
      8.05725      0.20294      7.84936        -0.000577     -0.002763      0.082599
      8.00610      5.36947      8.54098         0.041622      0.095306     -0.068640
      4.94144      4.81758      9.18059         0.000631      0.015733     -0.105471
      1.89909      4.13039      9.27164        -0.020601      0.079441      0.015780
      4.18549      1.43727     10.00951        -0.052034     -0.015846      0.051570
      1.07514      0.18660     10.02048         0.053113     -0.119107     -0.022539
      9.91689      9.42901     10.10627         0.091415     -0.019931     -0.081116
      4.19742      6.64239     10.91355         0.047406     -0.009775     -0.068003
      9.39511      6.11777     11.23320         0.019294     -0.003580     -0.053427
      6.30458      5.24647     11.50755        -0.032130      0.035049     -0.046736
      5.99259      1.92170     12.35032         0.121610     -0.028121     -0.292377
      8.72748      2.60467     12.35149         0.038770     -0.086625     -0.307811
      3.36059      1.11194     12.43257        -0.079744     -0.128449      0.038641
      8.76234      8.01899     13.24036        -0.069599      0.020148     -0.145962
      5.75342      7.10742     13.52157         0.009110      0.117905     -0.120994
      2.67956      6.56157     13.77685        -0.024337     -0.012253     -0.126345
      5.01583      3.81346     14.68655         0.048823      0.017815     -0.170013
      2.33576      2.95525     14.71439        -0.022130     -0.030141     -0.116688
      7.86748      2.14680     14.80928         0.010652      0.049785     -0.173841
      5.12952      9.00578     15.60087         0.008136      0.038610     -0.113469
     10.29141      8.26371     15.93202        -0.017627     -0.014692     -0.149016
      7.21615      7.66703     16.20170         0.013372      0.017707     -0.099478
      9.62230      5.00320     16.98357         0.089127      0.056645     -0.249211
      6.99600      4.23782     16.99314        -0.108512      0.024315      0.137720
      4.22796      3.39434     17.07274         0.072748      0.088750     -0.115528
      6.64465      0.51052     17.95785        -0.022368      0.070782     -0.095819
      6.70104      9.54702     18.30469         0.029994     -0.019819     -0.106197
      3.61360      8.69170     18.50175        -0.020841     -0.015842     -0.042527
      3.24834      5.43983     19.52096         0.019576     -0.044017     -0.123734
      5.90205      6.19439     19.24791         0.005475     -0.013007     -0.020664
      8.83584      4.54911     19.39875         0.016699      0.022282     -0.078194
      2.76435      2.00471     20.29608         0.071430      0.048895      0.010556
      7.99942      0.95349     20.37688        -0.039225      0.043518      0.033351
      4.91513      0.54001     20.84579        -0.102307     -0.003577      0.028387
      7.72203      7.36103     21.15669        -0.023555     -0.055905     -0.040244
      5.12356      5.92846     21.85970         0.057258      0.033577     -0.208768
      2.35838      6.94795      8.39298         0.002696      0.034368     -0.054385
      6.85408      8.19923     10.67840        -0.033387      0.009027     -0.155537
      8.27373      5.08203     14.06677         0.015671      0.061723     -0.400718
      4.67225      0.92558     15.42472        -0.098268      0.043610     -0.357714
      1.01567      2.04707     17.67682         0.000127      0.037545     -0.282101
      5.31303      8.65841     21.14646        -0.041873      0.002081     -0.078179
      3.16831      9.38018     13.04818         0.020926      0.124700     -0.478269
      5.53292      3.44511     20.22040        -0.047550      0.056612     -0.252959
 -----------------------------------------------------------------------------------
    total drift:                               -0.016217      0.078073      0.103075
```

The slab's point 2, which is its lowest:

```
       N       E                     dE             d eps       ncg     rms          rms(c)
DAV:   1    -0.973983644741E+03   -0.97398E+03   -0.27095E+03  5784   0.120E+02    0.286E+01
DAV:   2    -0.993166284282E+03   -0.19183E+02   -0.19470E+02  8920   0.625E+01    0.128E+01
DAV:   3    -0.993440748760E+03   -0.27446E+00   -0.98425E+00  8336   0.131E+01    0.492E+00
DAV:   4    -0.993578140986E+03   -0.13739E+00   -0.15520E+00  9560   0.424E+00    0.489E+00
DAV:   5    -0.993560756440E+03    0.17385E-01   -0.10647E-01  8784   0.154E+00    0.409E+00
DAV:   6    -0.993541951429E+03    0.18805E-01   -0.11838E-01  8944   0.139E+00    0.242E+00
DAV:   7    -0.993551495833E+03   -0.95444E-02   -0.78862E-02  9160   0.121E+00    0.125E+00
DAV:   8    -0.993553791201E+03   -0.22954E-02   -0.22689E-02  6720   0.107E+00    0.102E+00
DAV:   9    -0.993552576689E+03    0.12145E-02   -0.12195E-02  9240   0.587E-01    0.564E-01
DAV:  10    -0.993553571322E+03   -0.99463E-03   -0.66543E-03  8960   0.404E-01    0.292E-01
DAV:  11    -0.993553667674E+03   -0.96352E-04   -0.24196E-03  6856   0.297E-01    0.187E-01
DAV:  12    -0.993553610280E+03    0.57394E-04   -0.11757E-03  8744   0.135E-01    0.890E-02
DAV:  13    -0.993553661796E+03   -0.51516E-04   -0.52217E-04  7552   0.852E-02    0.378E-02
DAV:  14    -0.993553673715E+03   -0.11918E-04   -0.85526E-05  5032   0.478E-02
   1 F= -.99355367E+03 E0= -.99355170E+03  d E =-.395025E-02

  FREE ENERGIE OF THE ION-ELECTRON SYSTEM (eV)
  ---------------------------------------------------
  free  energy   TOTEN  =      -993.55367371 eV

  energy  without entropy=     -993.54972346  energy(sigma->0) =     -993.55169859

 dipolmoment           0.000000      0.000000     -0.623095 electrons x Angstroem

 POSITION                                       TOTAL-FORCE (eV/Angst)
 -----------------------------------------------------------------------------------
      3.28938      8.07666      7.48959        -0.016067     -0.031200      0.029892
      9.05318      6.72666      7.75824         0.029432      0.008006      0.010116
      7.66809      2.04190      7.97038         0.014600      0.017135      0.011045
      3.16345      5.45414      8.57181        -0.033101      0.026339      0.006763
      6.74570      4.11153      9.10815         0.022574     -0.010498      0.027256
      7.78721      9.25968      9.70168         0.004505     -0.005488      0.027001
      8.81558      3.00207     10.03357        -0.009001     -0.009623      0.019651
     10.47694      7.60406     10.02395         0.006418     -0.000187     -0.008599
      3.67731      3.23087     10.10271        -0.009214     -0.011057      0.024830
      5.29660      8.02616     10.08534         0.009007     -0.005531      0.009407
      6.58488      1.84744     10.25644         0.007531      0.006848     -0.013338
      7.54127      6.61174     10.79091         0.007851      0.015043     -0.005453
      2.95227      5.44297     11.76435         0.016397      0.012458     -0.004913
      1.13897      0.86162     11.92177         0.005702     -0.010332      0.019056
      6.89117      8.83795     12.27381        -0.128202     -0.085936      0.107898
      9.63776      9.46522     12.37274        -0.083021      0.070794      0.160148
      5.34773      3.87636     12.38564         0.137543      0.018591      0.063485
      8.21979      4.43827     12.49261         0.007470      0.090481      0.261147
      2.75673      2.87979     12.84030         0.101315     -0.010487      0.113789
      4.01240      7.69127     12.99035         0.048481     -0.143765      0.107370
      7.57169      6.64731     14.02760        -0.003370      0.001061      0.211139
      5.57701      1.97868     14.43039        -0.071823      0.018495      0.220216
      9.85401      5.22913     14.67624         0.009379     -0.019020      0.173391
      3.09796      0.78820     14.78197         0.036912     -0.057139      0.213563
      0.14723      0.32756     14.83253         0.036855     -0.062647      0.396235
      4.57900      5.65556     14.92114         0.095707     -0.013422      0.194022
      7.38934      4.03321     15.09802        -0.048133     -0.004129      0.252374
      8.46985      8.94750     15.42564         0.001521     -0.017264      0.185569
      3.93773      7.63111     16.35024         0.090359      0.029568      0.132290
      1.88149      3.11441     16.64102         0.041931      0.142966      0.170606
      6.02325      6.35755     16.91940         0.122030      0.047888      0.168316
      4.67511      1.53766     17.02090        -0.015896      0.090298      0.491318
      9.11426      6.80716     17.06646         0.102933     -0.040258      0.115239
      7.64646      1.88504     17.09767        -0.211223     -0.010887      0.079393
      3.77397      5.27745     17.27462         0.100076     -0.112533     -0.014946
      1.74122      0.49229     17.76288        -0.015288      0.011957     -0.037527
      8.48640      8.92020     18.76260         0.048469     -0.017462     -0.039728
      6.47592      4.34965     18.86512         0.018643      0.007290     -0.009386
      0.99923      2.70743     19.24861        -0.003145     -0.010519     -0.014054
      3.69796      3.57305     19.77157        -0.013955      0.009800     -0.006848
      2.69908      7.24514     19.30780        -0.003131      0.023267     -0.044753
      5.50512      8.04404     19.47878         0.006475      0.001028     -0.033356
      8.38071      6.25174     19.83120         0.007200     -0.003061     -0.019219
      6.27061      1.65639     20.27588         0.028800     -0.029435      0.008552
      1.57005      0.64295     20.98684         0.006943     -0.013199      0.007557
      6.89065      8.87505     21.77526        -0.018475      0.002555     -0.026643
      5.82876      4.22076     21.81869        -0.005916      0.010991     -0.029321
      4.42133      7.59447     22.04300         0.003021      0.005066     -0.011327
      7.47075      2.72314      9.31937         0.006510     -0.005617     -0.017006
      4.59218      6.22016     16.35882        -0.365971     -0.355517     -0.328138
      3.71783      3.85741     11.73336        -0.005072     -0.028383     -0.027394
      9.27642      7.32976     18.71507        -0.049764      0.008470      0.026581
      8.09206      0.25418      7.88030         0.023660      0.012667     -0.000433
      7.99739      5.43422      8.52488         0.018713      0.003765      0.013183
      4.93555      4.84042      9.12173         0.001103      0.000076     -0.007657
      1.87840      4.20393      9.31303        -0.020766     -0.006159     -0.014758
      4.18650      1.46504     10.03816         0.005809      0.006668      0.000752
      1.10100      0.11007     10.06667         0.013303      0.022187      0.006145
      9.95052      9.46653     10.09095        -0.008832      0.024201      0.006587
      4.22356      6.62492     10.89934         0.001668      0.013658      0.012549
      9.42450      6.12354     11.21765         0.002188     -0.013616      0.007183
      6.31540      5.24321     11.48692        -0.004962      0.009693      0.031078
      5.99259      1.92170     12.35032         0.114357     -0.028253     -0.302984
      8.72748      2.60467     12.35149        -0.000507      0.038180     -0.288218
      3.36059      1.11194     12.43257        -0.078102     -0.109060      0.062550
      8.76234      8.01899     13.24036        -0.060125      0.028545     -0.147092
      5.75342      7.10742     13.52157         0.009337      0.119578     -0.152996
      2.67956      6.56157     13.77685        -0.023989     -0.010063     -0.144214
      5.01583      3.81346     14.68655         0.051214      0.012267     -0.179143
      2.33576      2.95525     14.71439        -0.021033     -0.023571     -0.137669
      7.86748      2.14680     14.80928         0.008916      0.059870     -0.189907
      5.12952      9.00578     15.60087         0.022398      0.055183     -0.119154
     10.29141      8.26371     15.93202        -0.023328      0.000092     -0.167353
      7.21615      7.66703     16.20170         0.020814      0.019812     -0.142237
      9.62230      5.00320     16.98357         0.091018      0.028717     -0.296811
      6.99600      4.23782     16.99314        -0.092471     -0.020649      0.132547
      4.22796      3.39434     17.07274         0.074727      0.064921     -0.131472
      6.61913      0.51356     17.92761         0.006198     -0.002059      0.037401
      6.70010      9.43284     18.16242        -0.001582      0.038937      0.067747
      3.59164      8.68119     18.45820         0.004613     -0.006989      0.050500
      3.26040      5.43068     19.46292         0.006033     -0.008302      0.026592
      5.92457      6.17650     19.22297        -0.006803     -0.004360     -0.004209
      8.85429      4.53403     19.37624         0.007420     -0.000616     -0.007231
      2.77139      2.02848     20.31493         0.014346     -0.006914     -0.033510
      8.00353      0.96844     20.38448        -0.021268     -0.001272     -0.006985
      4.90402      0.51803     20.83768        -0.017637      0.008587     -0.009967
      7.68222      7.29927     21.13158        -0.009876      0.009061     -0.009569
      5.14461      5.90818     21.75349         0.024382     -0.009252     -0.006327
      2.36777      6.99396      8.38974        -0.014280     -0.006043     -0.013130
      6.88789      8.20337     10.67703         0.012839      0.017989     -0.046506
      8.27373      5.08203     14.06677         0.008688      0.029404     -0.484304
      4.67225      0.92558     15.42472        -0.103226      0.071265     -0.440384
      1.01748      2.04126     17.66738        -0.009871     -0.025433     -0.046276
      5.30162      8.64382     21.08500        -0.006462     -0.006626      0.065828
      3.16831      9.38018     13.04818        -0.074881      0.051359     -0.358937
      5.53447      3.41789     20.20661        -0.016564     -0.009241      0.015530
 -----------------------------------------------------------------------------------
    total drift:                               -0.006751      0.054118      0.051951
```

The whole job in r²SCAN+rVV10, with the crystal's run, took 120 minutes on a machine with 16 CPU cores. For each point the relaxation's driver returned the following. Its force is the largest on a free atom, after the crystal's are taken off.

| Point | Energy (eV) | Work added back (eV) | Largest force (eV/Å) | Surface energy (J/m²) | Expected further fall (J/m²) | Electronic cycles |
| --- | --- | --- | --- | --- | --- | --- |
| 1 | −993.4684 | 0.0189 | 0.349 | 0.6104 | 0.0085 | 36 |
| 2 | −993.5517 | 0.0208 | 0.084 | 0.6021 | 0.0013 | 14 |

At the lowest point, γ = (E_slab + W − N e_crystal)/2A = (−993.5517 + (0.0208) − 96 × (−10.41095))/(2 × 78.76) = 0.03758 eV/Å², or 0.602 J/m². PET-MAD gave 0.567. The largest force on a held atom is 0.61 eV/Å. The relaxation ends here, since a further step is expected to gain under 0.004 J/m².

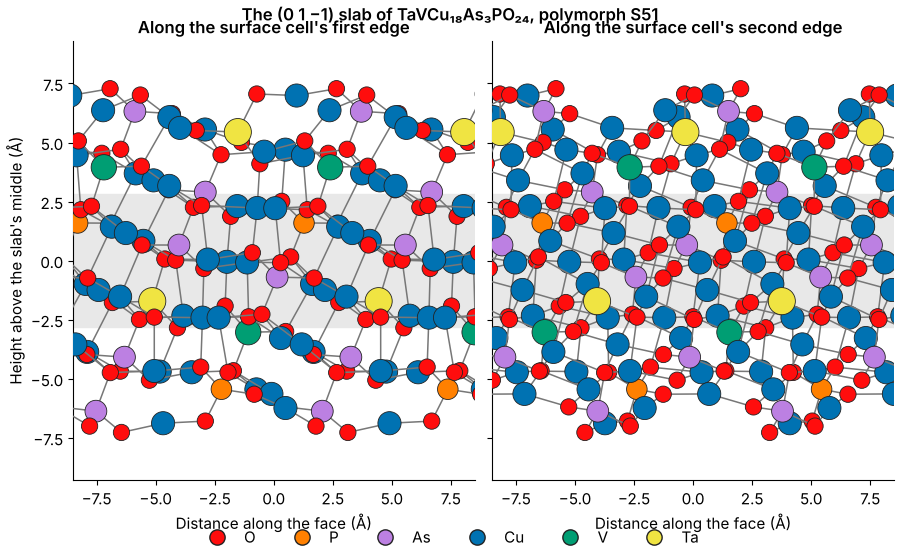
The (0 1 −1) slab at its lowest point in DFT, seen edge on from two directions, with vacuum above and below. The grey band spans the atoms that were held where the crystal has them.

The crystal has a gap of 0.58 eV, but this slab has only 0.05 eV, from −0.071 to −0.023 eV. The vacuum levels of its two sides differ by 1.43 eV, so it is polar, and charge can cross it by an amount that depends on the thickness. PET-MAD has no long-range field and can't test that, so this γ is rough and has no error bar.

To test the mesh, the first point is run again on 4×4×1, with the crystal on 4×4×5. The crystal's energy and then the slab's:

```
  FREE ENERGIE OF THE ION-ELECTRON SYSTEM (eV)
  ---------------------------------------------------
  free  energy   TOTEN  =      -499.72549125 eV

  energy  without entropy=     -499.72549125  energy(sigma->0) =     -499.72549125

  FREE ENERGIE OF THE ION-ELECTRON SYSTEM (eV)
  ---------------------------------------------------
  free  energy   TOTEN  =      -993.46962551 eV

  energy  without entropy=     -993.46525385  energy(sigma->0) =     -993.46743968
```

With 0.0183 eV of work added back, they give 0.6105 J/m² against 0.6104, a change of +0.0001.

Once relaxed it has O and Cu outermost. The atom that moved most is Cu 87, by 1.06 Å. The atoms are numbered in the order of VASP's output. In the table x and y lie in the face and z is the height above the slab's middle, all in Å. The move is from the atom's place in the crystal, and a positive outward move is away from the middle. Neighbours are counted out to the bonds' cutoffs.

| Atom | x | y | z | Move | Outward | Neighbours in the crystal, as cut and relaxed |
| --- | --- | --- | --- | --- | --- | --- |
| O 1 | 3.289 | 8.077 | −7.275 | 0.104 | −0.040 | 4, 2, 2 |
| O 2 | 9.053 | 6.727 | −7.006 | 0.228 | +0.043 | 4, 2, 2 |
| O 3 | 7.668 | 2.042 | −6.794 | 0.376 | −0.030 | 4, 2, 2 |
| O 4 | 3.163 | 5.454 | −6.192 | 0.208 | −0.127 | 4, 3, 3 |
| O 5 | 6.746 | 4.112 | −5.656 | 0.276 | +0.262 | 4, 4, 3 |
| O 6 | 7.787 | 9.260 | −5.063 | 0.079 | −0.041 | 4, 3, 3 |
| O 7 | 8.816 | 3.002 | −4.731 | 0.143 | −0.095 | 4, 4, 3 |
| O 8 | 10.477 | 7.604 | −4.740 | 0.076 | +0.017 | 4, 4, 4 |
| O 9 | 3.677 | 3.231 | −4.661 | 0.127 | −0.017 | 4, 4, 4 |
| O 10 | 5.297 | 8.026 | −4.679 | 0.044 | +0.032 | 4, 3, 3 |
| O 11 | 6.585 | 1.847 | −4.508 | 0.076 | +0.038 | 4, 4, 4 |
| O 12 | 7.541 | 6.612 | −3.973 | 0.035 | −0.028 | 4, 4, 3 |
| O 13 | 2.952 | 5.443 | −3.000 | 0.030 | +0.005 | 4, 4, 4 |
| O 14 | 1.139 | 0.862 | −2.842 | 0.050 | −0.045 | 4, 4, 4 |
| O 15 | 6.891 | 8.838 | −2.490 | held |  | 4, 4, 4 |
| O 16 | 9.638 | 9.465 | −2.391 | held |  | 4, 4, 4 |
| O 17 | 5.348 | 3.876 | −2.379 | held |  | 4, 4, 4 |
| O 18 | 8.220 | 4.438 | −2.272 | held |  | 4, 4, 4 |
| O 19 | 2.757 | 2.880 | −1.924 | held |  | 4, 4, 4 |
| O 20 | 4.012 | 7.691 | −1.774 | held |  | 4, 4, 4 |
| O 21 | 7.572 | 6.647 | −0.737 | held |  | 4, 4, 4 |
| O 22 | 5.577 | 1.979 | −0.334 | held |  | 4, 4, 4 |
| O 23 | 9.854 | 5.229 | −0.088 | held |  | 4, 4, 4 |
| O 24 | 3.098 | 0.788 | 0.018 | held |  | 4, 4, 4 |
| O 25 | 0.147 | 0.328 | 0.068 | held |  | 4, 4, 4 |
| O 26 | 4.579 | 5.656 | 0.157 | held |  | 4, 4, 4 |
| O 27 | 7.389 | 4.033 | 0.334 | held |  | 4, 4, 4 |
| O 28 | 8.470 | 8.947 | 0.661 | held |  | 4, 4, 4 |
| O 29 | 3.938 | 7.631 | 1.586 | held |  | 4, 4, 4 |
| O 30 | 1.881 | 3.114 | 1.877 | held |  | 4, 4, 4 |
| O 31 | 6.023 | 6.358 | 2.155 | held |  | 4, 4, 4 |
| O 32 | 4.675 | 1.538 | 2.257 | held |  | 4, 4, 4 |
| O 33 | 9.114 | 6.807 | 2.302 | held |  | 4, 4, 4 |
| O 34 | 7.646 | 1.885 | 2.333 | held |  | 4, 4, 4 |
| O 35 | 3.774 | 5.277 | 2.510 | held |  | 4, 4, 4 |
| O 36 | 1.741 | 0.492 | 2.999 | 0.031 | +0.020 | 4, 4, 4 |
| O 37 | 8.486 | 8.920 | 3.998 | 0.080 | +0.012 | 4, 4, 4 |
| O 38 | 6.476 | 4.350 | 4.101 | 0.118 | +0.008 | 4, 4, 4 |
| O 39 | 0.999 | 2.707 | 4.484 | 0.053 | −0.006 | 4, 4, 4 |
| O 40 | 3.698 | 3.573 | 5.007 | 0.492 | +0.418 | 4, 4, 3 |
| O 41 | 2.699 | 7.245 | 4.544 | 0.145 | −0.058 | 4, 3, 3 |
| O 42 | 5.505 | 8.044 | 4.715 | 0.156 | +0.006 | 4, 4, 4 |
| O 43 | 8.381 | 6.252 | 5.067 | 0.178 | +0.011 | 4, 4, 3 |
| O 44 | 6.271 | 1.656 | 5.512 | 0.341 | +0.305 | 4, 4, 3 |
| O 45 | 1.570 | 0.643 | 6.223 | 0.207 | −0.021 | 4, 3, 3 |
| O 46 | 6.891 | 8.875 | 7.011 | 0.310 | +0.119 | 4, 3, 3 |
| O 47 | 5.829 | 4.221 | 7.054 | 0.489 | +0.006 | 4, 2, 2 |
| O 48 | 4.421 | 7.594 | 7.279 | 0.245 | −0.035 | 4, 2, 2 |
| P 49 | 7.471 | 2.723 | −5.445 | 0.148 | +0.059 | 4, 4, 4 |
| P 50 | 4.592 | 6.220 | 1.595 | held |  | 4, 4, 4 |
| V 51 | 3.718 | 3.857 | −3.031 | 0.029 | +0.014 | 4, 4, 4 |
| V 52 | 9.276 | 7.330 | 3.951 | 0.097 | −0.013 | 4, 4, 4 |
| Cu 53 | 8.092 | 0.254 | −6.884 | 0.384 | −0.174 | 4, 2, 2 |
| Cu 54 | 7.997 | 5.434 | −6.239 | 0.192 | +0.096 | 4, 3, 2 |
| Cu 55 | 4.936 | 4.840 | −5.642 | 0.206 | −0.170 | 4, 3, 3 |
| Cu 56 | 1.878 | 4.204 | −5.451 | 0.159 | −0.092 | 4, 3, 3 |
| Cu 57 | 4.186 | 1.465 | −4.726 | 0.096 | −0.035 | 4, 3, 3 |
| Cu 58 | 1.101 | 0.110 | −4.698 | 0.800 | −0.054 | 4, 3, 2 |
| Cu 59 | 9.951 | 9.467 | −4.673 | 0.130 | +0.001 | 4, 4, 4 |
| Cu 60 | 4.224 | 6.625 | −3.865 | 0.056 | +0.055 | 4, 4, 4 |
| Cu 61 | 9.425 | 6.124 | −3.547 | 0.062 | +0.047 | 4, 4, 4 |
| Cu 62 | 6.315 | 5.243 | −3.277 | 0.038 | +0.037 | 4, 4, 3 |
| Cu 63 | 5.993 | 1.922 | −2.414 | held |  | 4, 4, 4 |
| Cu 64 | 8.727 | 2.605 | −2.413 | held |  | 4, 4, 4 |
| Cu 65 | 3.361 | 1.112 | −2.332 | held |  | 4, 4, 4 |
| Cu 66 | 8.762 | 8.019 | −1.524 | held |  | 4, 4, 4 |
| Cu 67 | 5.753 | 7.107 | −1.243 | held |  | 4, 4, 4 |
| Cu 68 | 2.680 | 6.562 | −0.987 | held |  | 4, 4, 4 |
| Cu 69 | 5.016 | 3.813 | −0.078 | held |  | 4, 4, 4 |
| Cu 70 | 2.336 | 2.955 | −0.050 | held |  | 4, 4, 4 |
| Cu 71 | 7.867 | 2.147 | 0.045 | held |  | 4, 4, 4 |
| Cu 72 | 5.130 | 9.006 | 0.837 | held |  | 4, 4, 4 |
| Cu 73 | 10.291 | 8.264 | 1.168 | held |  | 4, 4, 4 |
| Cu 74 | 7.216 | 7.667 | 1.437 | held |  | 4, 4, 4 |
| Cu 75 | 9.622 | 5.003 | 2.219 | held |  | 4, 4, 4 |
| Cu 76 | 6.996 | 4.238 | 2.229 | held |  | 4, 4, 4 |
| Cu 77 | 4.228 | 3.394 | 2.309 | held |  | 4, 4, 3 |
| Cu 78 | 6.619 | 0.514 | 3.163 | 0.019 | −0.008 | 4, 4, 3 |
| Cu 79 | 6.700 | 9.433 | 3.398 | 0.144 | −0.083 | 4, 4, 4 |
| Cu 80 | 3.592 | 8.681 | 3.694 | 0.052 | −0.046 | 4, 4, 4 |
| Cu 81 | 3.260 | 5.431 | 4.699 | 0.144 | +0.132 | 4, 3, 3 |
| Cu 82 | 5.925 | 6.176 | 4.459 | 0.169 | −0.109 | 4, 4, 3 |
| Cu 83 | 8.854 | 4.534 | 4.612 | 0.056 | −0.037 | 4, 3, 3 |
| Cu 84 | 2.771 | 2.028 | 5.551 | 0.227 | +0.094 | 4, 3, 3 |
| Cu 85 | 8.004 | 0.968 | 5.620 | 0.174 | −0.117 | 4, 3, 3 |
| Cu 86 | 4.904 | 0.518 | 6.073 | 0.194 | +0.080 | 4, 3, 3 |
| Cu 87 | 7.682 | 7.299 | 6.367 | 1.060 | −0.563 | 4, 2, 2 |
| Cu 88 | 5.145 | 5.908 | 6.989 | 0.310 | −0.036 | 4, 2, 2 |
| As 89 | 2.368 | 6.994 | −6.374 | 0.111 | +0.055 | 4, 4, 4 |
| As 90 | 6.888 | 8.203 | −4.087 | 0.050 | +0.027 | 4, 4, 4 |
| As 91 | 8.274 | 5.082 | −0.697 | held |  | 4, 4, 4 |
| As 92 | 4.672 | 0.926 | 0.661 | held |  | 4, 4, 4 |
| As 93 | 1.017 | 2.041 | 2.903 | 0.018 | −0.017 | 4, 4, 4 |
| As 94 | 5.302 | 8.644 | 6.321 | 0.249 | +0.038 | 4, 4, 4 |
| Ta 95 | 3.168 | 9.380 | −1.716 | held |  | 4, 4, 4 |
| Ta 96 | 5.534 | 3.418 | 5.442 | 0.245 | +0.178 | 4, 4, 4 |

These are the cut slab's bonds that have an atom within 2 Å of the outermost ones, with the same pairs of atoms after relaxing.

| Bond | Count | Mean and range as cut (Å) | Relaxed (Å) |
| --- | --- | --- | --- |
| As–O | 8 | 1.709 (1.70 to 1.72) | 1.714 (1.67 to 1.75) |
| Cu–O | 26 | 2.073 (1.89 to 2.43) | 2.049 (1.81 to 2.67) |
| P–O | 4 | 1.548 (1.54 to 1.56) | 1.553 (1.52 to 1.58) |
| Ta–O | 4 | 1.879 (1.86 to 1.89) | 1.879 (1.82 to 1.91) |

No surface stress is taken from this slab, since a held atom is under more than 0.5 eV/Å or has lost a neighbour.

### What the slabs give

| Face | DFT (J/m²) | PET-MAD (J/m²) | Ratio | 2γ in DFT (meV/Å²) |
| --- | --- | --- | --- | --- |
| (0 1 −1) | 0.602 | 0.567 | 1.06 | 75.2 |

The least work that parts the crystal along (0 1 −1) is that of making two faces, 2γ = 1.204 J/m². A real crack takes more.

### Result

The one face calculated in r²SCAN+rVV10, (0 1 −1), has roughly 0.60 J/m², with O and Cu outermost. Its cut breaks 16 Cu–O bonds in each surface cell. Making two such faces takes 2γ = 1.20 J/m², or 75 meV/Å². PET-MAD gives 0.57 for it. In PET-MAD the 13 faces run from 0.57 to 0.96 J/m².

By PET-MAD's energies the equilibrium crystal has the most area on (1 0 −1) (21% of its area), (0 1 −1) (19%) and (010) (17%), with a mean of 0.67 J/m².

### Limits

The faces are clean, in vacuum and at 0 K, and have the crystal's own composition. A rearrangement that one shake missed, a reconstruction in a larger cell, another termination or adsorbed molecules could lower them. The two sides of (0 1 −1) differ, so its energy is their mean. The shape lacks (3 3 −4), which gave no usable slab and might take a share of it. In PET-MAD an atom moves over 2 Å on (010), which may be a reaction. DFT didn't check that, and the ranking depends on it. The (0 1 −1) slab is polar and has lost the crystal's gap, so its γ may change with the thickness, and a real face would probably reconstruct or take up ions. Spin–orbit coupling is left out, though it is strong in Ta.

## Adsorption of small molecules on TaVCu₁₈As₃PO₂₄, polymorph S51

### Set-up

The slabs are cut from polymorph S51, as DFT relaxed it. Its indices are those of the surface energies.

The adsorption energy is E = E_both − E_slab − E_molecule, which is negative where the molecule binds. It bears on how the crystal takes to air, and on its use as a sensor or a catalyst.

The face is (0 −1 1), on its best cut. It is the upper side of the (0 1 −1) slab, whose other side differs and isn't searched. It is in a slab of 96 atoms whose surface cell is 8.22 by 10.07 Å at 72.1°, with one molecule in it. The sites are searched in PET-MAD, an open machine-learned potential trained on r²SCAN, with the D3 dispersion correction added. In each try the molecule is turned at random, lowered at a random place until it touches, and relaxed together with 25 of the slab's atoms. Those over 4 Å under the top are held. Water is also started split, as OH and H. A molecule counts as split if its own bonds have changed. After each try the molecule is taken away and the face relaxed again. If that lies over 0.05 eV under the clean face, the molecule has also set off a change of the face, and E_slab is the changed face's energy. A try doesn't count if it gains over 6 eV, if it only swaps an H with the slab, or if the molecule or a piece of it ends over 4.5 Å from the slab.

### The search

PET-MAD returned −615.2625 eV for the clean slab, and the following for the molecules alone.

| Molecule | Energy (eV) | Bonds (Å) |
| --- | --- | --- |
| H₂O | −15.3019 | O–H 0.96, O–H 0.96 |
| CO₂ | −24.7570 | C–O 1.16, C–O 1.16 |
| CO | −16.0395 | O–C 1.13 |
| NH₃ | −20.7768 | N–H 1.01, N–H 1.01, N–H 1.01 |

#### H₂O

The contacts are the shortest distance from each of the molecule's elements to the slab, and name the molecule's atom first. The height is its mean above the face's outermost atom.

| Started | Ended | Energy (eV) | E_slab (eV) | Adsorption energy (eV) | Its bonds (Å) | Closest contacts (Å) | Height (Å) | Face's largest move (Å) | Counts |
| --- | --- | --- | --- | --- | --- | --- | --- | --- | --- |
| whole | whole | −631.5070 | −615.2625 | −0.943 | O–H 0.96, O–H 0.99 | H–O 1.72, O–Cu 1.98 | 0.62 | 0.73 | yes |
| whole | whole | −631.5038 | −615.2625 | −0.939 | O–H 0.96, O–H 0.99 | H–O 1.74, O–Cu 2.00 | 0.59 | 0.63 | yes |
| split | whole | −631.5008 | −615.2625 | −0.936 | O–H 0.96, O–H 0.98 | H–O 1.77, O–Cu 2.02 | 0.57 | 0.58 | yes |
| whole | whole | −631.5008 | −615.2625 | −0.936 | O–H 0.96, O–H 0.98 | H–O 1.79, O–Cu 2.00 | 0.48 | 0.64 | yes |
| whole | whole | −631.5003 | −615.2625 | −0.936 | O–H 0.96, O–H 0.99 | H–O 1.79, O–Cu 1.99 | 0.46 | 0.69 | yes |
| whole | whole | −631.3666 | −615.2625 | −0.802 | O–H 0.96, O–H 1.00 | H–O 1.67, O–Cu 1.93 | 1.25 | 1.12 | yes |
| split | whole | −631.3208 | −615.2625 | −0.756 | O–H 0.96, O–H 1.00 | H–O 1.67, O–Cu 1.93 | 1.17 | 1.05 | yes |
| whole | whole | −631.2318 | −615.2625 | −0.667 | O–H 0.96, O–H 0.98 | H–O 1.81, O–Cu 2.27 | −0.23 | 0.19 | yes |
| whole | whole | −631.2266 | −615.2625 | −0.662 | O–H 0.96, O–H 0.98 | H–O 1.83, O–Cu 2.27 | −0.15 | 0.19 | yes |
| whole | whole | −631.1391 | −615.2625 | −0.575 | O–H 0.96, O–H 0.97 | H–O 1.88, O–Cu 2.52 | 0.21 | 0.18 | yes |
| split | whole | −631.1377 | −615.2625 | −0.573 | O–H 0.96, O–H 0.97 | H–O 1.88, O–Cu 2.49 | 0.19 | 0.20 | yes |
| whole | whole | −631.0930 | −615.2625 | −0.529 | O–H 0.96, O–H 0.97 | H–O 1.96, O–Cu 2.26 | 0.62 | 0.38 | yes |
| whole | whole | −631.0896 | −615.2625 | −0.525 | O–H 0.96, O–H 0.97 | H–O 1.88, O–Cu 2.29 | 0.47 | 0.22 | yes |
| split | whole | −631.0108 | −615.2625 | −0.446 | O–H 0.96, O–H 0.97 | O–Cu 2.44, H–Cu 2.64 | −0.07 | 0.13 | yes |
| whole | whole | −631.0034 | −615.2625 | −0.439 | O–H 0.96, O–H 0.97 | H–O 1.95, O–Cu 2.36 | 1.20 | 0.18 | yes |
| whole | whole | −631.0020 | −615.2625 | −0.438 | O–H 0.96, O–H 0.97 | H–O 1.97, O–Cu 2.37 | 1.13 | 0.23 | yes |
| whole | whole | −630.7559 | −615.2625 | −0.191 | O–H 0.96, O–H 0.96 | H–O 2.16, O–O 2.93 | 2.01 | 0.07 | yes |
| whole | whole | −630.7516 | −615.2625 | −0.187 | O–H 0.96, O–H 0.96 | H–O 2.13, O–O 2.92 | 1.87 | 0.04 | yes |
| split | split | −630.6498 | −615.2625 | −0.085 | O–H 0.96 | H–Cu 1.55, O–Cu 1.98 | −0.27 | 0.89 | yes |
| split | split | −630.5546 | −615.2625 | 0.010 | O–H 0.96 | H–Cu 1.55, O–Ta 2.08 | −0.51 | 0.76 | yes |
| split | split | −630.4811 | −615.2625 | 0.083 | O–H 0.96 | H–Cu 1.53, O–Cu 1.97 | −0.34 | 1.60 | yes |
| split | split | −630.3519 | −615.2625 | 0.213 | O–H 0.97 | H–Cu 1.54, O–Cu 1.89 | −0.44 | 1.03 | yes |
| split | split | −630.2796 | −615.2625 | 0.285 | O–H 0.96 | H–Cu 1.59, O–Cu 1.81 | 0.64 | 1.10 | yes |
| split | split | −630.2496 | −615.2625 | 0.315 | O–H 0.96 | H–Cu 1.59, O–Cu 2.06 | −0.59 | 1.16 | yes |
| split | split | −629.6436 | −615.2625 | 0.921 | O–H 0.96 | H–Cu 1.57, O–As 1.79 | 0.78 | 0.51 | yes |
| split | split | −629.5403 | −615.2625 | 1.024 | O–H 0.96 | H–Cu 1.58, O–As 1.78 | 0.79 | 0.54 | yes |
| split | split | −629.4527 | −615.2625 | 1.112 | O–H 0.96 | H–Cu 1.58, O–Cu 1.85 | −0.24 | 1.77 | yes |
| split | split | −629.3654 | −615.2625 | 1.199 | O–H 0.96 | H–Cu 1.62, O–Cu 1.75 | 0.60 | 1.21 | yes |

#### CO₂

| Started | Ended | Energy (eV) | E_slab (eV) | Adsorption energy (eV) | Its bonds (Å) | Closest contacts (Å) | Height (Å) | Face's largest move (Å) | Counts |
| --- | --- | --- | --- | --- | --- | --- | --- | --- | --- |
| whole | whole | −640.6453 | −615.2625 | −0.626 | C–O 1.16, C–O 1.17 | O–Cu 2.52, C–O 2.74 | 0.87 | 0.09 | yes |
| whole | whole | −640.5967 | −615.2625 | −0.577 | C–O 1.16, C–O 1.16 | O–Cu 2.44, C–Cu 3.16 | 0.47 | 0.12 | yes |
| whole | whole | −640.5948 | −615.2625 | −0.575 | C–O 1.16, C–O 1.16 | O–Cu 2.43, C–Cu 3.17 | 0.46 | 0.11 | yes |
| whole | whole | −640.5829 | −615.2625 | −0.563 | C–O 1.16, C–O 1.16 | O–Cu 2.85, C–O 2.90 | 0.61 | 0.05 | yes |
| whole | whole | −640.5790 | −615.2625 | −0.559 | C–O 1.15, C–O 1.17 | C–O 2.61, O–Cu 2.66 | 1.19 | 0.06 | yes |
| whole | whole | −640.5754 | −615.2625 | −0.556 | C–O 1.16, C–O 1.17 | O–Cu 2.86, C–O 2.99 | 0.57 | 0.08 | yes |
| whole | whole | −640.5729 | −615.2625 | −0.553 | C–O 1.16, C–O 1.16 | C–O 2.99, O–Cu 3.08 | 0.70 | 0.10 | yes |
| whole | whole | −640.5104 | −615.2625 | −0.491 | C–O 1.16, C–O 1.16 | O–Cu 2.88, C–O 3.06 | 1.13 | 0.13 | yes |
| whole | whole | −640.4853 | −615.2625 | −0.466 | C–O 1.16, C–O 1.16 | O–O 3.00, C–O 3.29 | 0.65 | 0.17 | yes |
| whole | whole | −640.4525 | −615.2625 | −0.433 | C–O 1.16, C–O 1.16 | C–O 2.78, O–Cu 2.79 | 1.84 | 0.11 | yes |
| whole | whole | −640.4453 | −615.2625 | −0.426 | C–O 1.16, C–O 1.16 | C–O 2.76, O–Cu 2.91 | 1.94 | 0.08 | yes |
| whole | whole | −640.4187 | −615.2625 | −0.399 | C–O 1.16, C–O 1.16 | C–O 2.86, O–O 3.05 | 2.45 | 0.06 | yes |
| whole | whole | −640.4001 | −615.2625 | −0.381 | C–O 1.16, C–O 1.16 | C–O 2.77, O–O 3.00 | 2.36 | 0.05 | yes |
| whole | whole | −640.3898 | −615.2625 | −0.370 | C–O 1.16, C–O 1.16 | C–O 2.73, O–O 2.96 | 2.41 | 0.10 | yes |

#### CO

| Started | Ended | Energy (eV) | E_slab (eV) | Adsorption energy (eV) | Its bonds (Å) | Closest contacts (Å) | Height (Å) | Face's largest move (Å) | Counts |
| --- | --- | --- | --- | --- | --- | --- | --- | --- | --- |
| whole | whole | −632.7676 | −615.2625 | −1.466 | O–C 1.13 | C–Cu 1.78, O–Cu 2.91 | 1.59 | 0.76 | yes |
| whole | whole | −632.7056 | −615.2625 | −1.404 | O–C 1.14 | C–Cu 1.78, O–Cu 2.91 | 1.17 | 0.74 | yes |
| whole | whole | −632.7049 | −615.2625 | −1.403 | O–C 1.14 | C–Cu 1.78, O–Cu 2.91 | 1.12 | 0.79 | yes |
| whole | whole | −632.2824 | −615.2625 | −0.980 | O–C 1.13 | C–Cu 1.77, O–Cu 2.90 | 0.95 | 1.36 | yes |
| whole | whole | −632.2785 | −615.2625 | −0.976 | O–C 1.13 | C–Cu 1.77, O–Cu 2.90 | 1.01 | 1.15 | yes |
| whole | whole | −632.1126 | −615.2625 | −0.811 | O–C 1.14 | C–Cu 1.84, O–O 2.94 | 0.36 | 0.66 | yes, though still falling |
| whole | whole | −632.1070 | −615.2625 | −0.805 | O–C 1.15 | C–Cu 1.82, O–Cu 2.93 | −0.66 | 0.83 | yes, though still falling |
| whole | whole | −632.0884 | −615.2625 | −0.786 | O–C 1.14 | C–Cu 1.79, O–Cu 2.93 | −0.13 | 1.01 | yes |
| whole | whole | −632.0480 | −615.2625 | −0.746 | O–C 1.13 | C–Cu 1.80, O–Cu 2.93 | 1.03 | 1.27 | yes |
| whole | whole | −631.5212 | −615.2625 | −0.219 | O–C 1.13 | C–O 3.00, O–O 3.20 | 1.10 | 0.05 | yes |
| whole | whole | −631.5153 | −615.2625 | −0.213 | O–C 1.12 | C–O 2.86, O–O 3.20 | 1.80 | 0.11 | yes, though still falling |
| whole | whole | −631.4661 | −615.2625 | −0.164 | O–C 1.13 | C–O 3.11, O–O 3.24 | 2.56 | 0.05 | yes |
| whole | whole | −631.4509 | −615.2625 | −0.149 | O–C 1.13 | O–O 3.13, C–O 3.28 | 2.56 | 0.05 | yes |
| whole | whole | −631.4468 | −615.2625 | −0.145 | O–C 1.13 | C–O 2.92, O–O 3.05 | 2.62 | 0.07 | yes |

#### NH₃

| Started | Ended | Energy (eV) | E_slab (eV) | Adsorption energy (eV) | Its bonds (Å) | Closest contacts (Å) | Height (Å) | Face's largest move (Å) | Counts |
| --- | --- | --- | --- | --- | --- | --- | --- | --- | --- |
| whole | whole | −637.3923 | −615.2625 | −1.353 | N–H 1.01, N–H 1.02, N–H 1.03 | N–Cu 1.91, H–O 1.97 | 0.99 | 1.07 | yes |
| whole | whole | −637.3922 | −615.2625 | −1.353 | N–H 1.01, N–H 1.02, N–H 1.03 | N–Cu 1.91, H–O 1.93 | 0.92 | 1.08 | yes |
| whole | whole | −637.3918 | −615.2625 | −1.353 | N–H 1.02, N–H 1.02, N–H 1.03 | N–Cu 1.91, H–O 1.95 | 0.93 | 1.08 | yes |
| whole | whole | −637.3326 | −615.2625 | −1.293 | N–H 1.01, N–H 1.01, N–H 1.02 | N–Cu 1.91, H–O 2.37 | 1.56 | 0.96 | yes |
| whole | whole | −637.0594 | −615.2625 | −1.020 | N–H 1.01, N–H 1.02, N–H 1.02 | N–Cu 1.90, H–O 2.01 | 0.44 | 1.73 | yes |
| whole | whole | −636.9012 | −615.2625 | −0.862 | N–H 1.01, N–H 1.01, N–H 1.02 | H–O 2.11, N–Cu 2.15 | −0.06 | 0.33 | yes |
| whole | whole | −636.8379 | −615.2625 | −0.799 | N–H 1.01, N–H 1.01, N–H 1.02 | N–Cu 2.01, H–O 2.19 | 0.77 | 0.46 | yes |
| whole | whole | −636.8068 | −615.2625 | −0.767 | N–H 1.01, N–H 1.02, N–H 1.02 | N–Cu 2.11, H–O 2.16 | −0.15 | 0.26 | yes |
| whole | whole | −636.8006 | −615.2625 | −0.761 | N–H 1.01, N–H 1.01, N–H 1.01 | N–Cu 2.05, H–Cu 2.56 | 0.76 | 0.35 | yes |
| whole | whole | −636.7130 | −615.2625 | −0.674 | N–H 1.01, N–H 1.01, N–H 1.02 | H–O 2.11, N–Cu 2.17 | 0.85 | 0.42 | yes |
| whole | whole | −636.7105 | −615.2625 | −0.671 | N–H 1.01, N–H 1.01, N–H 1.02 | H–O 2.08, N–Cu 2.16 | 0.79 | 0.43 | yes |
| whole | whole | −636.7005 | −615.2625 | −0.661 | N–H 1.01, N–H 1.01, N–H 1.01 | N–Cu 2.18, H–O 2.47 | 1.24 | 0.30 | yes |
| whole | whole | −636.1153 | −615.2625 | −0.076 | N–H 1.01, N–H 1.01, N–H 1.01 | H–O 2.68, N–O 3.30 | 2.51 | 0.05 | yes |
| whole | whole | −636.1107 | −615.2625 | −0.071 | N–H 1.01, N–H 1.01, N–H 1.01 | H–O 2.59, N–O 3.39 | 2.15 | 0.04 | yes |

For the most strongly bound try, CO, E = −632.7676 − (−615.2625) − (−16.0395) = −1.466 eV. The whole search took 11 minutes on a machine with 60 CPU cores.

### The check in DFT

These lowest tries are run as they are in r²SCAN+rVV10, with a dipole correction, a 600 eV cutoff and a 3×2×1 mesh. Forces remain, since DFT relaxes nothing here and the held atoms never moved. For the clean slab VASP printed:

```
       N       E                     dE             d eps       ncg     rms          rms(c)
DAV:   1    -0.105710707201E+04   -0.10571E+04   -0.10373E+02  5768   0.896E+01    0.120E+02
DAV:   2    -0.114083811687E+05   -0.10351E+05   -0.62281E+04  7688   0.846E+02    0.573E+03
DAV:   3    -0.146389373228E+05   -0.32306E+04   -0.32548E+04  8000   0.526E+02    0.262E+03
DAV:   4    -0.251952191695E+03    0.14387E+05   -0.10727E+04  7588   0.650E+02    0.108E+03
DAV:   5    -0.723049623922E+03   -0.47110E+03   -0.83675E+03  7096   0.241E+02    0.861E+02
DAV:   6    -0.127866737224E+04   -0.55562E+03   -0.52512E+03  7832   0.175E+02    0.551E+02
DAV:   7    -0.177694908493E+04   -0.49828E+03   -0.10232E+03  5408   0.263E+02    0.468E+02
DAV:   8    -0.127205483102E+04    0.50489E+03   -0.85713E+02  7008   0.123E+02    0.306E+02
DAV:   9    -0.119069049519E+04    0.81364E+02   -0.61379E+02  6584   0.116E+02    0.221E+02
DAV:  10    -0.111643943206E+04    0.74251E+02   -0.33566E+02  6552   0.688E+01    0.161E+02
DAV:  11    -0.106513697161E+04    0.51302E+02   -0.12667E+02  7048   0.513E+01    0.108E+02
DAV:  12    -0.103324425932E+04    0.31893E+02   -0.13312E+02  5880   0.567E+01    0.676E+01
DAV:  13    -0.101738958124E+04    0.15855E+02   -0.54570E+01  6888   0.362E+01    0.524E+01
DAV:  14    -0.101220980543E+04    0.51798E+01   -0.18358E+01  6160   0.298E+01    0.502E+01
DAV:  15    -0.100949941801E+04    0.27104E+01   -0.58053E+01  6336   0.275E+01    0.467E+01
DAV:  16    -0.100325695495E+04    0.62425E+01   -0.43698E+01  6928   0.290E+01    0.343E+01
DAV:  17    -0.999385462517E+03    0.38715E+01   -0.53015E+01  5520   0.351E+01    0.287E+01
DAV:  18    -0.995747040752E+03    0.36384E+01   -0.40677E+01  5792   0.314E+01    0.197E+01
DAV:  19    -0.995634005091E+03    0.11304E+00   -0.19698E+01  6880   0.243E+01    0.211E+01
DAV:  20    -0.994793435640E+03    0.84057E+00   -0.22305E+01  6944   0.180E+01    0.147E+01
DAV:  21    -0.994358158891E+03    0.43528E+00   -0.22477E+00  6680   0.154E+01    0.133E+01
DAV:  22    -0.994419033502E+03   -0.60875E-01   -0.39456E+00  7256   0.102E+01    0.143E+01
DAV:  23    -0.994352815116E+03    0.66218E-01   -0.10274E+01  6208   0.855E+00    0.126E+01
DAV:  24    -0.993944432598E+03    0.40838E+00   -0.12129E+01  5392   0.895E+00    0.100E+01
DAV:  25    -0.994471757758E+03   -0.52733E+00   -0.34454E+00  5968   0.107E+01    0.134E+01
DAV:  26    -0.994153715690E+03    0.31804E+00   -0.72147E+00  7520   0.739E+00    0.752E+00
DAV:  27    -0.994239302374E+03   -0.85587E-01   -0.78543E-01  6600   0.662E+00    0.779E+00
DAV:  28    -0.994048678959E+03    0.19062E+00   -0.83368E-01  5536   0.461E+00    0.568E+00
DAV:  29    -0.993979069383E+03    0.69610E-01   -0.57136E-01  6656   0.315E+00    0.506E+00
DAV:  30    -0.993920685962E+03    0.58383E-01   -0.66981E-01  5704   0.282E+00    0.452E+00
DAV:  31    -0.993839269583E+03    0.81416E-01   -0.17889E-01  6440   0.224E+00    0.392E+00
DAV:  32    -0.993816804569E+03    0.22465E-01   -0.87960E-02  6032   0.137E+00    0.379E+00
DAV:  33    -0.993775662769E+03    0.41142E-01   -0.40355E-02  6256   0.111E+00    0.354E+00
DAV:  34    -0.993755646592E+03    0.20016E-01   -0.31318E-02  5952   0.944E-01    0.341E+00
DAV:  35    -0.993739984142E+03    0.15662E-01   -0.14556E-02  6168   0.702E-01    0.325E+00
DAV:  36    -0.993722531395E+03    0.17453E-01   -0.13230E-02  6104   0.377E-01    0.310E+00
DAV:  37    -0.993702857189E+03    0.19674E-01   -0.35734E-03  5088   0.356E-01    0.301E+00
DAV:  38    -0.993673539501E+03    0.29318E-01   -0.73470E-03  6648   0.407E-01    0.281E+00
DAV:  39    -0.993630627186E+03    0.42912E-01   -0.13059E-02  5344   0.628E-01    0.272E+00
DAV:  40    -0.993628986591E+03    0.16406E-02   -0.70423E-03  6104   0.247E-01    0.269E+00
DAV:  41    -0.993628557380E+03    0.42921E-03   -0.70570E-04  4704   0.979E-02    0.269E+00
DAV:  42    -0.993628661273E+03   -0.10389E-03   -0.65549E-05  2880   0.517E-02    0.270E+00
DAV:  43    -0.993627443962E+03    0.12173E-02   -0.84278E-05  2728   0.523E-02    0.270E+00
DAV:  44    -0.993639559994E+03   -0.12116E-01   -0.16781E-03  4536   0.286E-01    0.286E+00
DAV:  45    -0.993611466261E+03    0.28094E-01   -0.28164E-03  4800   0.476E-01    0.262E+00
DAV:  46    -0.993566068647E+03    0.45398E-01   -0.14250E-02  6208   0.708E-01    0.235E+00
DAV:  47    -0.993640250311E+03   -0.74182E-01   -0.19369E-01  5968   0.365E+00    0.360E+00
DAV:  48    -0.993663402092E+03   -0.23152E-01   -0.12904E-01  7392   0.932E-01    0.405E+00
DAV:  49    -0.993655346104E+03    0.80560E-02   -0.19152E-02  6424   0.642E-01    0.395E+00
DAV:  50    -0.993648422634E+03    0.69235E-02   -0.12685E-02  5472   0.603E-01    0.400E+00
DAV:  51    -0.993717398546E+03   -0.68976E-01   -0.58386E-02  6240   0.199E+00    0.474E+00
DAV:  52    -0.993476336731E+03    0.24106E+00   -0.83798E-01  5888   0.619E+00    0.292E+00
DAV:  53    -0.993480369297E+03   -0.40326E-02   -0.19243E-01  6848   0.160E+00    0.272E+00
DAV:  54    -0.993483984451E+03   -0.36152E-02   -0.49869E-02  5928   0.151E+00    0.244E+00
DAV:  55    -0.993489647882E+03   -0.56634E-02   -0.41038E-02  6200   0.130E+00    0.206E+00
DAV:  56    -0.993481857129E+03    0.77908E-02   -0.51095E-02  6736   0.134E+00    0.192E+00
DAV:  57    -0.993486164130E+03   -0.43070E-02   -0.50267E-02  6176   0.191E+00    0.223E+00
DAV:  58    -0.993488739626E+03   -0.25755E-02   -0.40521E-02  6608   0.877E-01    0.223E+00
DAV:  59    -0.993485856006E+03    0.28836E-02   -0.10340E-02  5720   0.578E-01    0.218E+00
DAV:  60    -0.993472005307E+03    0.13851E-01   -0.10496E-02  5640   0.962E-01    0.190E+00
DAV:  61    -0.993462288461E+03    0.97168E-02   -0.17755E-02  6040   0.106E+00    0.159E+00
DAV:  62    -0.993462430224E+03   -0.14176E-03   -0.21733E-02  6128   0.113E+00    0.144E+00
DAV:  63    -0.993466009572E+03   -0.35793E-02   -0.13694E-02  6600   0.702E-01    0.131E+00
DAV:  64    -0.993464886452E+03    0.11231E-02   -0.64316E-03  5864   0.562E-01    0.120E+00
DAV:  65    -0.993461578409E+03    0.33080E-02   -0.78819E-03  6288   0.545E-01    0.107E+00
DAV:  66    -0.993458931489E+03    0.26469E-02   -0.55952E-03  6944   0.489E-01    0.931E-01
DAV:  67    -0.993455091186E+03    0.38403E-02   -0.12508E-02  7024   0.110E+00    0.836E-01
DAV:  68    -0.993455860475E+03   -0.76929E-03   -0.84060E-03  6128   0.528E-01    0.816E-01
DAV:  69    -0.993455021597E+03    0.83888E-03   -0.33297E-03  5760   0.391E-01    0.708E-01
DAV:  70    -0.993455428445E+03   -0.40685E-03   -0.18646E-03  5912   0.231E-01    0.645E-01
DAV:  71    -0.993456002828E+03   -0.57438E-03   -0.11792E-03  5120   0.209E-01    0.589E-01
DAV:  72    -0.993455864527E+03    0.13830E-03   -0.10366E-03  4200   0.393E-01    0.588E-01
DAV:  73    -0.993455936409E+03   -0.71883E-04   -0.10403E-03  5136   0.295E-01    0.586E-01
DAV:  74    -0.993455852909E+03    0.83501E-04   -0.14586E-03  6112   0.174E-01    0.574E-01
DAV:  75    -0.993455694757E+03    0.15815E-03   -0.55760E-04  4080   0.142E-01    0.504E-01
DAV:  76    -0.993455692462E+03    0.22949E-05   -0.25795E-04  3448   0.106E-01
   1 F= -.99345569E+03 E0= -.99345238E+03  d E =-.662189E-02

  FREE ENERGIE OF THE ION-ELECTRON SYSTEM (eV)
  ---------------------------------------------------
  free  energy   TOTEN  =      -993.45569246 eV

  energy  without entropy=     -993.44907057  energy(sigma->0) =     -993.45238152

 dipolmoment           0.000000      0.000000     -0.661314 electrons x Angstroem
```

With CO:

```
       N       E                     dE             d eps       ncg     rms          rms(c)
DAV:   1    -0.105912104569E+04   -0.10591E+04   -0.34394E+01  6152   0.958E+01    0.910E+01
DAV:   2    -0.600217287347E+04   -0.49431E+04   -0.15293E+04  7728   0.576E+02    0.325E+03
DAV:   3    -0.728006790780E+04   -0.12779E+04   -0.14913E+04  7968   0.316E+02    0.138E+03
DAV:   4    -0.346204373805E+03    0.69339E+04   -0.98421E+03  7528   0.265E+02    0.519E+02
DAV:   5    -0.919208804682E+03   -0.57300E+03   -0.53498E+03  7632   0.197E+02    0.675E+02
DAV:   6    -0.128521225457E+04   -0.36600E+03   -0.30682E+03  7856   0.139E+02    0.379E+02
DAV:   7    -0.117592473000E+04    0.10929E+03   -0.39304E+02  5608   0.128E+02    0.285E+02
DAV:   8    -0.126277514952E+04   -0.86850E+02   -0.19308E+02  5768   0.979E+01    0.279E+02
DAV:   9    -0.120849913173E+04    0.54276E+02   -0.12114E+02  6200   0.628E+01    0.224E+02
DAV:  10    -0.115864169440E+04    0.49857E+02   -0.11851E+02  6400   0.492E+01    0.190E+02
DAV:  11    -0.111106218383E+04    0.47580E+02   -0.11599E+02  6768   0.394E+01    0.143E+02
DAV:  12    -0.106971968947E+04    0.41342E+02   -0.71052E+01  5592   0.521E+01    0.108E+02
DAV:  13    -0.103848657225E+04    0.31233E+02   -0.79542E+01  6600   0.567E+01    0.696E+01
DAV:  14    -0.102785296466E+04    0.10634E+02   -0.53994E+01  6504   0.426E+01    0.506E+01
DAV:  15    -0.102475319813E+04    0.30998E+01   -0.27126E+01  7024   0.247E+01    0.431E+01
DAV:  16    -0.102273719674E+04    0.20160E+01   -0.39614E+01  6008   0.232E+01    0.381E+01
DAV:  17    -0.101972329503E+04    0.30139E+01   -0.40478E+01  6056   0.207E+01    0.308E+01
DAV:  18    -0.101737103969E+04    0.23523E+01   -0.13311E+01  6704   0.206E+01    0.261E+01
DAV:  19    -0.101801403026E+04   -0.64299E+00   -0.27160E+01  6096   0.287E+01    0.266E+01
DAV:  20    -0.101710406007E+04    0.90997E+00   -0.11166E+01  6600   0.206E+01    0.273E+01
DAV:  21    -0.101526672875E+04    0.18373E+01   -0.30703E+01  5816   0.207E+01    0.181E+01
DAV:  22    -0.101466854157E+04    0.59819E+00   -0.14897E+01  5568   0.173E+01    0.147E+01
DAV:  23    -0.101339909016E+04    0.12695E+01   -0.63772E+00  5520   0.136E+01    0.127E+01
DAV:  24    -0.101282332473E+04    0.57577E+00   -0.36543E+00  6184   0.119E+01    0.998E+00
DAV:  25    -0.101296801198E+04   -0.14469E+00   -0.17858E+00  5904   0.891E+00    0.134E+01
DAV:  26    -0.101291559843E+04    0.52414E-01   -0.34201E+00  7456   0.526E+00    0.983E+00
DAV:  27    -0.101275351327E+04    0.16209E+00   -0.24445E-01  6568   0.423E+00    0.852E+00
DAV:  28    -0.101243932988E+04    0.31418E+00   -0.26662E-01  6440   0.732E+00    0.729E+00
DAV:  29    -0.101215520218E+04    0.28413E+00   -0.65872E-01  6968   0.738E+00    0.649E+00
DAV:  30    -0.101201293792E+04    0.14226E+00   -0.57072E-01  7240   0.546E+00    0.643E+00
DAV:  31    -0.101195148914E+04    0.61449E-01   -0.52197E-01  6712   0.318E+00    0.705E+00
DAV:  32    -0.101186566064E+04    0.85829E-01   -0.12984E-01  6480   0.182E+00    0.674E+00
DAV:  33    -0.101173225979E+04    0.13340E+00   -0.34346E-02  6328   0.202E+00    0.647E+00
DAV:  34    -0.101154751627E+04    0.18474E+00   -0.49584E-02  6728   0.330E+00    0.620E+00
DAV:  35    -0.101137665795E+04    0.17086E+00   -0.84480E-02  6608   0.383E+00    0.599E+00
DAV:  36    -0.101133234726E+04    0.44311E-01   -0.18655E-01  7464   0.170E+00    0.597E+00
DAV:  37    -0.101131605908E+04    0.16288E-01   -0.60601E-02  6184   0.102E+00    0.610E+00
DAV:  38    -0.101128079744E+04    0.35262E-01   -0.87682E-03  5720   0.129E+00    0.610E+00
DAV:  39    -0.101122091787E+04    0.59880E-01   -0.24897E-02  6336   0.219E+00    0.603E+00
DAV:  40    -0.101121719253E+04    0.37253E-02   -0.51477E-02  6744   0.629E-01    0.621E+00
DAV:  41    -0.101121753235E+04   -0.33982E-03   -0.76589E-03  6320   0.299E-01    0.624E+00
DAV:  42    -0.101121957816E+04   -0.20458E-02   -0.65446E-04  3984   0.223E-01    0.623E+00
DAV:  43    -0.101122124253E+04   -0.16644E-02   -0.54470E-04  4096   0.130E-01    0.623E+00
DAV:  44    -0.101121729656E+04    0.39460E-02   -0.21331E-03  5864   0.472E-01    0.623E+00
DAV:  45    -0.101120467663E+04    0.12620E-01   -0.11892E-02  5952   0.119E+00    0.628E+00
DAV:  46    -0.101118885198E+04    0.15825E-01   -0.20076E-02  5872   0.146E+00    0.646E+00
DAV:  47    -0.101251086184E+04   -0.13220E+01   -0.16883E+00  6080   0.240E+01    0.838E+00
DAV:  48    -0.101284072291E+04   -0.32986E+00   -0.18000E+00  7488   0.311E+00    0.949E+00
DAV:  49    -0.101281844148E+04    0.22281E-01   -0.16072E-01  5760   0.193E+00    0.894E+00
DAV:  50    -0.101280189289E+04    0.16549E-01   -0.43702E-02  7256   0.585E-01    0.897E+00
DAV:  51    -0.101279765008E+04    0.42428E-02   -0.39124E-03  5488   0.269E-01    0.905E+00
DAV:  52    -0.101121486236E+04    0.15828E+01   -0.13511E+00  6304   0.240E+01    0.808E+00
DAV:  53    -0.101144681431E+04   -0.23195E+00   -0.21389E+00  7512   0.482E+00    0.890E+00
DAV:  54    -0.101139639653E+04    0.50418E-01   -0.24893E-01  6312   0.298E+00    0.936E+00
DAV:  55    -0.101140375139E+04   -0.73549E-02   -0.88154E-01  6096   0.385E+00    0.962E+00
DAV:  56    -0.101134927285E+04    0.54479E-01   -0.20906E-01  7480   0.138E+00    0.917E+00
DAV:  57    -0.101157132533E+04   -0.22205E+00   -0.50323E-01  5816   0.599E+00    0.110E+01
DAV:  58    -0.101145767500E+04    0.11365E+00   -0.43777E-01  7624   0.207E+00    0.937E+00
DAV:  59    -0.101132128008E+04    0.13639E+00   -0.15160E-01  5824   0.244E+00    0.882E+00
DAV:  60    -0.101135232080E+04   -0.31041E-01   -0.14600E-01  6144   0.139E+00    0.913E+00
DAV:  61    -0.101128624848E+04    0.66072E-01   -0.86995E-01  6168   0.348E+00    0.971E+00
DAV:  62    -0.101129050980E+04   -0.42613E-02   -0.69781E-02  6744   0.188E+00    0.991E+00
DAV:  63    -0.101128733140E+04    0.31784E-02   -0.53793E-02  6000   0.154E+00    0.103E+01
DAV:  64    -0.101128259801E+04    0.47334E-02   -0.46203E-02  6096   0.186E+00    0.106E+01
DAV:  65    -0.101128360695E+04   -0.10089E-02   -0.83838E-02  5904   0.181E+00    0.109E+01
DAV:  66    -0.101129113795E+04   -0.75310E-02   -0.62050E-02  6496   0.151E+00    0.111E+01
DAV:  67    -0.101136319062E+04   -0.72053E-01   -0.98681E-01  6360   0.602E+00    0.121E+01
DAV:  68    -0.101123187977E+04    0.13131E+00   -0.96662E-01  7072   0.272E+00    0.107E+01
DAV:  69    -0.101122144603E+04    0.10434E-01   -0.59063E-02  6376   0.153E+00    0.103E+01
DAV:  70    -0.101121242049E+04    0.90255E-02   -0.31494E-02  6320   0.948E-01    0.102E+01
DAV:  71    -0.101120819459E+04    0.42259E-02   -0.36397E-02  6472   0.755E-01    0.103E+01
DAV:  72    -0.101120323411E+04    0.49605E-02   -0.17486E-02  5296   0.989E-01    0.994E+00
DAV:  73    -0.101119905400E+04    0.41801E-02   -0.97476E-03  6600   0.587E-01    0.976E+00
DAV:  74    -0.101119431068E+04    0.47433E-02   -0.35506E-03  5992   0.409E-01    0.945E+00
DAV:  75    -0.101118787939E+04    0.64313E-02   -0.43388E-03  5840   0.335E-01    0.915E+00
DAV:  76    -0.101118317530E+04    0.47041E-02   -0.28428E-03  5112   0.378E-01    0.879E+00
DAV:  77    -0.101117866337E+04    0.45119E-02   -0.25082E-02  5424   0.725E-01    0.826E+00
DAV:  78    -0.101117599412E+04    0.26693E-02   -0.34026E-03  6312   0.278E-01    0.822E+00
DAV:  79    -0.101117471253E+04    0.12816E-02   -0.15578E-03  4560   0.294E-01    0.796E+00
DAV:  80    -0.101117260231E+04    0.21102E-02   -0.10898E-03  5472   0.125E-01    0.779E+00
DAV:  81    -0.101117189946E+04    0.70285E-03   -0.33610E-04  3712   0.779E-02    0.772E+00
DAV:  82    -0.101110960538E+04    0.62294E-01   -0.22336E-01  5944   0.238E+00    0.204E+00
DAV:  83    -0.101110847952E+04    0.11259E-02   -0.11922E-01  6304   0.169E+00    0.146E+00
DAV:  84    -0.101111046383E+04   -0.19843E-02   -0.36972E-02  7336   0.736E-01    0.126E+00
DAV:  85    -0.101110970458E+04    0.75925E-03   -0.61057E-03  5616   0.789E-01    0.118E+00
DAV:  86    -0.101110880262E+04    0.90196E-03   -0.11739E-02  7416   0.435E-01    0.106E+00
DAV:  87    -0.101111098016E+04   -0.21775E-02   -0.45295E-03  5968   0.577E-01    0.102E+00
DAV:  88    -0.101111133009E+04   -0.34993E-03   -0.34645E-03  5152   0.451E-01    0.916E-01
DAV:  89    -0.101111200100E+04   -0.67091E-03   -0.24147E-03  5544   0.342E-01    0.693E-01
DAV:  90    -0.101111205042E+04   -0.49420E-04   -0.20856E-03  5312   0.372E-01    0.548E-01
DAV:  91    -0.101111222272E+04   -0.17230E-03   -0.23544E-03  6304   0.217E-01    0.447E-01
DAV:  92    -0.101111201885E+04    0.20387E-03   -0.46398E-03  6024   0.798E-01    0.401E-01
DAV:  93    -0.101111211697E+04   -0.98120E-04   -0.53195E-03  7024   0.438E-01    0.387E-01
DAV:  94    -0.101111173478E+04    0.38219E-03   -0.17476E-03  5304   0.321E-01    0.244E-01
DAV:  95    -0.101111172541E+04    0.93684E-05   -0.95508E-04  4568   0.228E-01
   1 F= -.10111117E+04 E0= -.10111078E+04  d E =-.794338E-02

  FREE ENERGIE OF THE ION-ELECTRON SYSTEM (eV)
  ---------------------------------------------------
  free  energy   TOTEN  =     -1011.11172541 eV

  energy  without entropy=    -1011.10378203  energy(sigma->0) =    -1011.10775372

 dipolmoment           0.000000      0.000000     -0.689564 electrons x Angstroem

 POSITION                                       TOTAL-FORCE (eV/Angst)
 -----------------------------------------------------------------------------------
      8.04771      5.88844     23.38714        -0.062272      0.066144     -0.059041
      3.27262      8.03411      7.72157         0.000451     -0.091004     -0.013907
      9.05064      6.65477      7.98321         0.054259      0.020239      0.074176
      7.61073      1.97347      8.17973        -0.017364      0.120886     -0.018862
      3.17988      5.42276      8.79425        -0.126832     -0.044600      0.114689
      6.74472      4.06049      9.32679         0.058127     -0.124547      0.119527
      7.75176      9.22576      9.89891         0.042731      0.017655      0.145125
      8.82616      2.92003     10.20829         0.010632     -0.004338      0.032319
     10.44445      7.57290     10.25376         0.018440     -0.058991     -0.021106
      3.66559      3.19547     10.34266         0.024692      0.062936      0.006999
      5.25536      8.04784     10.33209         0.010978      0.048431      0.064713
      6.58132      1.80853     10.49375        -0.051193      0.027508     -0.009258
      7.50480      6.60397     11.02107         0.041298      0.023951     -0.001668
      2.94331      5.43321     11.96591        -0.025979     -0.061497      0.123554
      1.13389      0.85070     12.13113        -0.078361      0.061114      0.246946
      6.89117      8.83795     12.50634        -0.115148     -0.060944      0.057552
      9.63776      9.46522     12.60527        -0.102809      0.048658      0.163645
      5.34773      3.87636     12.61817         0.105405     -0.052981      0.112885
      8.21979      4.43827     12.72514         0.030463      0.067604      0.159076
      2.75673      2.87979     13.07283         0.056531     -0.050060      0.151130
      4.01240      7.69127     13.22288         0.013994     -0.177403      0.090821
      7.57169      6.64731     14.26013         0.011189     -0.018372      0.166078
      5.57701      1.97868     14.66292        -0.064737      0.029915      0.193478
      9.85401      5.22913     14.90877         0.016539     -0.020270      0.152795
      3.09796      0.78820     15.01450         0.043960     -0.053745      0.200963
      0.14723      0.32756     15.06506         0.022501     -0.027920      0.336902
      4.57900      5.65556     15.15367         0.089754     -0.034024      0.115053
      7.38934      4.03321     15.33055        -0.032445     -0.008630      0.201297
      8.46985      8.94750     15.65817        -0.007039     -0.007891      0.198398
      3.93773      7.63111     16.58277         0.048719      0.070470      0.155887
      1.88149      3.11441     16.87355         0.003963      0.177425      0.192219
      6.02325      6.35755     17.15193         0.128173      0.033918      0.146358
      4.67511      1.53766     17.25343        -0.005895      0.063558      0.479372
      9.11426      6.80716     17.29899         0.036229      0.001070      0.326639
      7.64646      1.88504     17.33020        -0.195054     -0.033812      0.080467
      3.77397      5.27745     17.50715         0.081916     -0.111755      0.024604
      1.75319      0.50157     17.98899        -0.120397     -0.005396      0.151070
      8.49924      8.92111     18.99616        -0.149512      0.156003      0.149836
      6.46750      4.33876     19.09881         0.018174     -0.046996      0.089234
      0.96915      2.74318     19.47197         0.097172      0.044315      0.249218
      3.69019      3.53387     19.97547         0.110351      0.003841      0.075820
      2.62419      7.20280     19.57169         0.129440     -0.031630      0.133084
      5.44063      8.02118     19.65345         0.037000     -0.130942      0.267850
      8.20188      6.34074     20.04133        -0.233636     -0.118382      0.298406
      6.31734      1.63861     20.48340         0.086063     -0.096037      0.021116
      1.62037      0.59143     21.25372         0.088006     -0.076292     -0.068617
      7.01407      8.69529     21.80253        -0.075946     -0.060297     -0.001877
      5.80673      4.13923     22.04928         0.054499      0.067389      0.227460
      4.50782      7.55181     22.27501         0.038035     -0.052451      0.065406
      8.21537      5.30147     24.34337         0.034243     -0.061825      0.074603
      7.45695      2.66314      9.53016        -0.018110      0.134119     -0.026912
      4.59218      6.22016     16.59135        -0.366889     -0.308040     -0.164733
      3.71693      3.85101     11.96519        -0.037753      0.047878     -0.120089
      9.21318      7.30897     18.96988         0.199847      0.030678     -0.584943
      8.05725      0.20294      8.08189        -0.005985     -0.004278      0.082411
      8.00610      5.36947      8.77351         0.033395      0.096201     -0.073005
      4.94144      4.81758      9.41312         0.003231      0.013491     -0.087850
      1.89909      4.13039      9.50417        -0.024857      0.081771      0.010927
      4.18549      1.43727     10.24204        -0.051915     -0.017835      0.058798
      1.07514      0.18660     10.25301         0.049396     -0.115423     -0.014595
      9.91689      9.42901     10.33880         0.096282     -0.016789     -0.089273
      4.19742      6.64239     11.14608         0.044890     -0.006532     -0.068487
      9.39511      6.11777     11.46573         0.018596      0.001235     -0.047458
      6.30458      5.24647     11.74008        -0.033181      0.035368     -0.041151
      5.99259      1.92170     12.58285         0.115905     -0.026017     -0.279819
      8.72748      2.60467     12.58402         0.036019     -0.093015     -0.295479
      3.36059      1.11194     12.66510        -0.076907     -0.128110      0.044682
      8.76234      8.01899     13.47289        -0.067137      0.019819     -0.141817
      5.75342      7.10742     13.75410         0.009320      0.121694     -0.122268
      2.67956      6.56157     14.00938        -0.019289     -0.005957     -0.117607
      5.01583      3.81346     14.91908         0.047027      0.014876     -0.171774
      2.33576      2.95526     14.94692        -0.021451     -0.036809     -0.121463
      7.86748      2.14680     15.04181         0.012148      0.039097     -0.150166
      5.12952      9.00578     15.83340        -0.009223      0.042780     -0.063663
     10.29141      8.26371     16.16455        -0.007180     -0.015461     -0.122444
      7.21615      7.66703     16.43423         0.010514      0.021326     -0.110339
      9.62230      5.00320     17.21610         0.106347      0.073761     -0.310709
      6.99600      4.23782     17.22567        -0.115395      0.001651      0.129620
      4.22796      3.39434     17.30527         0.057941      0.087442     -0.120930
      6.64465      0.51052     18.19038         0.042673      0.065549     -0.180457
      6.69958      9.53082     18.53390         0.001628     -0.002586     -0.185036
      3.56429      8.67075     18.76139         0.058545     -0.038794     -0.160191
      3.17632      5.38325     19.73755         0.052318      0.018818     -0.160485
      5.92321      6.16629     19.49090         0.005222     -0.076241     -0.173071
      8.77040      4.59656     19.56400        -0.023658      0.012342      0.047221
      2.79475      1.95692     20.50518        -0.026134      0.114571     -0.054628
      8.05611      0.92927     20.59050         0.012455      0.003961      0.050375
      4.91184      0.46752     20.91449         0.084832     -0.003675      0.027599
      7.69454      6.76791     21.88238         0.088996     -0.042723     -0.116957
      5.17155      5.84340     22.02123        -0.067774      0.067099     -0.076649
      2.35838      6.94795      8.62551         0.024736      0.012634     -0.047269
      6.85408      8.19923     10.91093        -0.055785      0.016738     -0.107370
      8.27373      5.08203     14.29930        -0.002254      0.040866     -0.406761
      4.67225      0.92558     15.65725        -0.106192      0.039487     -0.376849
      1.01567      2.04707     17.90935         0.029245     -0.028753     -0.239806
      5.37723      8.58846     21.28595        -0.019522      0.044921     -0.269868
      3.16832      9.38018     13.28071         0.024813      0.118537     -0.434961
      5.53393      3.36821     20.41900        -0.289035      0.058330     -0.256736
 -----------------------------------------------------------------------------------
    total drift:                                0.000414      0.057774     -0.353910
```

For CO alone:

```
  FREE ENERGIE OF THE ION-ELECTRON SYSTEM (eV)
  ---------------------------------------------------
  free  energy   TOTEN  =       -16.20059487 eV

  energy  without entropy=      -16.20059487  energy(sigma->0) =      -16.20059487
```

So E = −1011.1078 − (−993.4524) − (−16.2006) = −1.455 eV, against PET-MAD's −1.466. The largest force on the molecule's atoms is 0.11 eV/Å.

With H₂O:

```
       N       E                     dE             d eps       ncg     rms          rms(c)
DAV:   1    -0.101924276998E+04   -0.10192E+04   -0.44945E+01  5992   0.609E+01    0.384E+01
DAV:   2    -0.108068972758E+04   -0.61447E+02   -0.23588E+02  5280   0.126E+02    0.131E+02
DAV:   3    -0.104571697168E+04    0.34973E+02   -0.21378E+02  6440   0.111E+02    0.746E+01
DAV:   4    -0.102577537737E+04    0.19942E+02   -0.78682E+01  6304   0.571E+01    0.517E+01
DAV:   5    -0.101949162516E+04    0.62838E+01   -0.12217E+01  6328   0.315E+01    0.435E+01
DAV:   6    -0.101640826750E+04    0.30834E+01   -0.53872E+00  6480   0.138E+01    0.415E+01
DAV:   7    -0.101955240157E+04   -0.31441E+01   -0.81101E+00  6656   0.126E+01    0.500E+01
DAV:   8    -0.103837538377E+04   -0.18823E+02   -0.27233E+01  5856   0.283E+01    0.844E+01
DAV:   9    -0.103139378487E+04    0.69816E+01   -0.29470E+01  6416   0.138E+01    0.740E+01
DAV:  10    -0.102252552944E+04    0.88683E+01   -0.58157E+01  6448   0.145E+01    0.495E+01
DAV:  11    -0.101896613981E+04    0.35594E+01   -0.42530E+01  6320   0.204E+01    0.401E+01
DAV:  12    -0.101862845465E+04    0.33769E+00   -0.15094E+01  6480   0.220E+01    0.351E+01
DAV:  13    -0.102108973121E+04   -0.24613E+01   -0.24720E+01  5936   0.253E+01    0.356E+01
DAV:  14    -0.102557651174E+04   -0.44868E+01   -0.33928E+01  6184   0.243E+01    0.337E+01
DAV:  15    -0.102380870217E+04    0.17678E+01   -0.21922E+01  5368   0.236E+01    0.294E+01
DAV:  16    -0.102958733104E+04   -0.57786E+01   -0.31618E+01  5496   0.324E+01    0.389E+01
DAV:  17    -0.102077117946E+04    0.88162E+01   -0.34290E+01  6800   0.305E+01    0.265E+01
DAV:  18    -0.101992431702E+04    0.84686E+00   -0.42023E+01  6112   0.200E+01    0.246E+01
DAV:  19    -0.101725600877E+04    0.26683E+01   -0.11120E+01  6256   0.136E+01    0.220E+01
DAV:  20    -0.101646737503E+04    0.78863E+00   -0.10320E+01  6344   0.844E+00    0.201E+01
DAV:  21    -0.101604906073E+04    0.41831E+00   -0.79073E-01  6696   0.448E+00    0.196E+01
DAV:  22    -0.101575018828E+04    0.29887E+00   -0.32138E-01  7264   0.246E+00    0.191E+01
DAV:  23    -0.101506061247E+04    0.68958E+00   -0.20765E-01  5672   0.390E+00    0.184E+01
DAV:  24    -0.101336730829E+04    0.16933E+01   -0.18905E+00  6072   0.744E+00    0.168E+01
DAV:  25    -0.101256710297E+04    0.80021E+00   -0.10158E+00  7464   0.408E+00    0.149E+01
DAV:  26    -0.101125603731E+04    0.13111E+01   -0.17198E+00  6480   0.680E+00    0.137E+01
DAV:  27    -0.101115987928E+04    0.96158E-01   -0.55622E-01  7016   0.239E+00    0.138E+01
DAV:  28    -0.101087094295E+04    0.28894E+00   -0.37548E-01  6808   0.201E+00    0.124E+01
DAV:  29    -0.101075907779E+04    0.11187E+00   -0.13053E-01  6720   0.203E+00    0.119E+01
DAV:  30    -0.101027223946E+04    0.48684E+00   -0.39342E-01  6992   0.355E+00    0.104E+01
DAV:  31    -0.100982082458E+04    0.45141E+00   -0.11203E+00  6520   0.773E+00    0.994E+00
DAV:  32    -0.100964322333E+04    0.17760E+00   -0.19573E+00  7656   0.408E+00    0.654E+00
DAV:  33    -0.100965884390E+04   -0.15621E-01   -0.22853E-01  6904   0.304E+00    0.593E+00
DAV:  34    -0.100959155410E+04    0.67290E-01   -0.16068E-01  6216   0.236E+00    0.500E+00
DAV:  35    -0.100963682750E+04   -0.45273E-01   -0.21669E-01  7472   0.321E+00    0.442E+00
DAV:  36    -0.100971751067E+04   -0.80683E-01   -0.87821E-02  6304   0.296E+00    0.422E+00
DAV:  37    -0.100955580717E+04    0.16170E+00   -0.13182E-01  5736   0.368E+00    0.275E+00
DAV:  38    -0.100946709573E+04    0.88711E-01   -0.12227E-01  6984   0.292E+00    0.211E+00
DAV:  39    -0.100945741936E+04    0.96764E-02   -0.75024E-02  6592   0.105E+00    0.178E+00
DAV:  40    -0.100943698050E+04    0.20439E-01   -0.14151E-02  6688   0.122E+00    0.179E+00
DAV:  41    -0.100942360380E+04    0.13377E-01   -0.13461E-02  6680   0.768E-01    0.174E+00
DAV:  42    -0.100942241744E+04    0.11864E-02   -0.19406E-02  6264   0.112E+00    0.154E+00
DAV:  43    -0.100941017414E+04    0.12243E-01   -0.76591E-03  6064   0.833E-01    0.143E+00
DAV:  44    -0.100940133167E+04    0.88425E-02   -0.13633E-02  6544   0.709E-01    0.107E+00
DAV:  45    -0.100939458892E+04    0.67428E-02   -0.10705E-02  6392   0.829E-01    0.830E-01
DAV:  46    -0.100939426127E+04    0.32764E-03   -0.11427E-02  5240   0.661E-01    0.665E-01
DAV:  47    -0.100938684365E+04    0.74176E-02   -0.16695E-02  6624   0.146E+00    0.454E-01
DAV:  48    -0.100938823003E+04   -0.13864E-02   -0.16851E-02  6736   0.365E-01    0.452E-01
DAV:  49    -0.100938807308E+04    0.15695E-03   -0.18843E-03  4968   0.173E-01    0.414E-01
DAV:  50    -0.100938816681E+04   -0.93729E-04   -0.31407E-04  3688   0.109E-01
   1 F= -.10093882E+04 E0= -.10093841E+04  d E =-.814122E-02

  FREE ENERGIE OF THE ION-ELECTRON SYSTEM (eV)
  ---------------------------------------------------
  free  energy   TOTEN  =     -1009.38816681 eV

  energy  without entropy=    -1009.38002559  energy(sigma->0) =    -1009.38409620

 dipolmoment           0.000000      0.000000     -0.903275 electrons x Angstroem

 POSITION                                       TOTAL-FORCE (eV/Angst)
 -----------------------------------------------------------------------------------
      9.93823      8.23896     23.51652         0.026145      0.049167      0.015684
      2.68100      7.62686     22.44011        -0.010820      0.063367      0.002999
      3.27262      8.03411      7.72157        -0.003946     -0.089325     -0.010843
      9.05064      6.65477      7.98321         0.063048      0.020930      0.075742
      7.61073      1.97347      8.17973        -0.014791      0.118199     -0.018811
      3.17988      5.42276      8.79425        -0.133661     -0.041144      0.113318
      6.74472      4.06049      9.32679         0.062302     -0.124888      0.116051
      7.75176      9.22576      9.89891         0.051943      0.009877      0.141711
      8.82616      2.92003     10.20829         0.016660      0.003567      0.025132
     10.44445      7.57290     10.25376         0.014986     -0.064383     -0.021822
      3.66559      3.19547     10.34266         0.021106      0.065419     -0.012923
      5.25536      8.04784     10.33209         0.012361      0.051366      0.061993
      6.58132      1.80853     10.49375        -0.046868      0.022542     -0.017022
      7.50480      6.60397     11.02107         0.040385      0.022441     -0.001681
      2.94331      5.43321     11.96591        -0.036600     -0.053047      0.125221
      1.13389      0.85070     12.13113        -0.086336      0.062520      0.234351
      6.89117      8.83795     12.50634        -0.116122     -0.070686      0.052464
      9.63776      9.46522     12.60527        -0.105068      0.036858      0.160503
      5.34773      3.87636     12.61817         0.111353     -0.036494      0.110789
      8.21979      4.43827     12.72514         0.032636      0.064858      0.155270
      2.75673      2.87979     13.07283         0.052003     -0.046524      0.148651
      4.01240      7.69127     13.22288         0.008185     -0.177347      0.086053
      7.57169      6.64731     14.26013         0.023743     -0.024970      0.150134
      5.57701      1.97868     14.66292        -0.060646      0.034370      0.196247
      9.85401      5.22913     14.90877         0.017585     -0.021012      0.138129
      3.09796      0.78820     15.01450         0.038787     -0.051292      0.202386
      0.14723      0.32756     15.06506         0.023602     -0.018615      0.327143
      4.57900      5.65556     15.15367         0.082578     -0.033562      0.098519
      7.38934      4.03321     15.33055        -0.025618     -0.007483      0.189079
      8.46985      8.94750     15.65817        -0.011285     -0.000276      0.192971
      3.93773      7.63111     16.58277         0.040121      0.092157      0.158388
      1.88149      3.11441     16.87355         0.001287      0.151709      0.218920
      6.02325      6.35755     17.15193         0.110331      0.056182      0.128617
      4.67511      1.53766     17.25343        -0.007740      0.093910      0.441761
      9.11426      6.80716     17.29899         0.015359     -0.028237      0.105107
      7.64646      1.88504     17.33020        -0.193235     -0.064412      0.053355
      3.77397      5.27745     17.50715         0.069886     -0.124787      0.009328
      1.75319      0.50157     17.98899        -0.062004     -0.104003      0.197177
      8.48883      8.92838     18.98005        -0.168731      0.164716      0.135537
      6.45602      4.33276     19.09932         0.003601     -0.040836      0.071943
      0.94910      2.73349     19.47588         0.106025      0.029981      0.199096
      3.66667      3.52544     19.98874         0.056010     -0.002657      0.031554
      2.63347      7.20850     19.57066         0.109146     -0.027893      0.144181
      5.48074      8.02048     19.72593         0.006065     -0.130754      0.157621
      8.18876      6.33372     20.02015        -0.116334     -0.058140      0.151373
      6.24313      1.64247     20.51491         0.125004     -0.120470      0.026241
      1.53651      0.59508     21.26129         0.068341      0.063032     -0.092878
      6.90888      8.79850     21.99505         0.022388      0.002117      0.013702
      5.77116      4.18929     22.05589         0.038787     -0.050680      0.134148
      4.39061      7.57866     22.28225         0.020806     -0.079718      0.055832
      9.95523      7.67671     22.73880        -0.058521     -0.082097     -0.006120
      7.45695      2.66314      9.53016        -0.022259      0.132568     -0.022464
      4.59218      6.22016     16.59135        -0.294395     -0.326280     -0.110339
      3.71693      3.85101     11.96519        -0.027544      0.037593     -0.113239
      9.21406      7.31439     18.96311         0.156047     -0.081647     -0.445215
      8.05725      0.20294      8.08189        -0.011318     -0.006532      0.081243
      8.00610      5.36947      8.77351         0.031866      0.096388     -0.073376
      4.94144      4.81758      9.41312        -0.000612      0.010006     -0.086911
      1.89909      4.13039      9.50417        -0.017247      0.078170      0.013450
      4.18549      1.43727     10.24204        -0.056848     -0.013369      0.057307
      1.07514      0.18660     10.25301         0.055234     -0.112156     -0.005815
      9.91689      9.42901     10.33880         0.097479     -0.016516     -0.090081
      4.19742      6.64239     11.14608         0.050200     -0.005091     -0.060452
      9.39511      6.11777     11.46573         0.005377     -0.000897     -0.036868
      6.30458      5.24647     11.74008        -0.037357      0.031909     -0.028868
      5.99259      1.92170     12.58285         0.117096     -0.020056     -0.270578
      8.72748      2.60467     12.58402         0.040227     -0.090050     -0.291174
      3.36059      1.11194     12.66510        -0.077918     -0.123321      0.050340
      8.76234      8.01899     13.47289        -0.072284      0.015718     -0.132341
      5.75342      7.10742     13.75410         0.010945      0.115317     -0.110249
      2.67956      6.56157     14.00938        -0.013853     -0.012779     -0.112976
      5.01583      3.81346     14.91908         0.047349      0.019498     -0.169648
      2.33576      2.95526     14.94692        -0.020744     -0.035200     -0.116191
      7.86748      2.14680     15.04181         0.008367      0.046407     -0.149931
      5.12952      9.00578     15.83340        -0.003311      0.035062     -0.073234
     10.29141      8.26371     16.16455        -0.006338     -0.019892     -0.137252
      7.21615      7.66703     16.43423        -0.001025      0.007774     -0.100001
      9.62230      5.00320     17.21610         0.108230      0.072633     -0.293253
      6.99600      4.23782     17.22567        -0.135334      0.019326      0.174164
      4.22796      3.39434     17.30527         0.068383      0.093619     -0.123255
      6.64465      0.51052     18.19038         0.012397      0.112516     -0.170423
      6.69743      9.55241     18.55274        -0.005015     -0.009735     -0.155117
      3.57113      8.67202     18.75533         0.096572     -0.041633     -0.139586
      3.16874      5.38079     19.73134         0.083375      0.008395     -0.148273
      5.92385      6.15834     19.51559         0.028323     -0.042313     -0.153988
      8.76122      4.58917     19.55802        -0.016644      0.057293      0.067511
      2.74816      1.95479     20.51980        -0.017036      0.085398     -0.038458
      7.98359      0.92418     20.55542         0.029747      0.000871      0.090557
      4.85356      0.47841     21.00809         0.005948      0.046450      0.015327
      8.36560      7.43724     21.58399        -0.011767     -0.055305      0.031115
      5.05260      5.85371     22.01115        -0.017869      0.065784     -0.112154
      2.35838      6.94795      8.62551         0.029259      0.017045     -0.053450
      6.85408      8.19923     10.91093        -0.064039      0.023903     -0.104607
      8.27373      5.08203     14.29930        -0.007005      0.036997     -0.389906
      4.67225      0.92558     15.65725        -0.110073      0.036857     -0.353224
      1.01567      2.04707     17.90935        -0.038948      0.025227     -0.214027
      5.33708      8.61627     21.33220         0.035266     -0.039275     -0.183106
      3.16832      9.38018     13.28071         0.032092      0.125256     -0.419890
      5.50830      3.39438     20.43368        -0.297230      0.094508     -0.163412
 -----------------------------------------------------------------------------------
    total drift:                               -0.034125      0.011813     -0.087986
```

For H₂O alone:

```
  FREE ENERGIE OF THE ION-ELECTRON SYSTEM (eV)
  ---------------------------------------------------
  free  energy   TOTEN  =       -15.06444121 eV

  energy  without entropy=      -15.06444121  energy(sigma->0) =      -15.06444121
```

So E = −1009.3841 − (−993.4524) − (−15.0644) = −0.867 eV, against PET-MAD's −0.943. The largest force on the molecule's atoms is 0.10 eV/Å.

With CO₂:

```
       N       E                     dE             d eps       ncg     rms          rms(c)
DAV:   1    -0.102770671586E+04   -0.10277E+04   -0.47550E+01  6168   0.553E+01    0.401E+01
DAV:   2    -0.126009662988E+04   -0.23239E+03   -0.41996E+02  5856   0.161E+02    0.225E+02
DAV:   3    -0.106031570198E+04    0.19978E+03   -0.23103E+02  6952   0.102E+02    0.930E+01
DAV:   4    -0.105168177091E+04    0.86339E+01   -0.63847E+01  5960   0.647E+01    0.777E+01
DAV:   5    -0.104491768529E+04    0.67641E+01   -0.58327E+01  6440   0.389E+01    0.651E+01
DAV:   6    -0.104331275355E+04    0.16049E+01   -0.14384E+01  6688   0.212E+01    0.668E+01
DAV:   7    -0.103826704109E+04    0.50457E+01   -0.40950E+01  6680   0.249E+01    0.575E+01
DAV:   8    -0.103347681309E+04    0.47902E+01   -0.32599E+01  6920   0.134E+01    0.493E+01
DAV:   9    -0.103115793103E+04    0.23189E+01   -0.15925E+00  6544   0.677E+00    0.473E+01
DAV:  10    -0.103064801356E+04    0.50992E+00   -0.59497E-01  6896   0.277E+00    0.481E+01
DAV:  11    -0.105224088799E+04   -0.21593E+02   -0.15578E+01  5720   0.316E+01    0.917E+01
DAV:  12    -0.105417279624E+04   -0.19319E+01   -0.38925E+00  6488   0.487E+00    0.919E+01
DAV:  13    -0.104802221305E+04    0.61506E+01   -0.15269E+00  5480   0.115E+01    0.914E+01
DAV:  14    -0.105368942825E+04   -0.56672E+01   -0.43593E+00  6160   0.229E+01    0.888E+01
DAV:  15    -0.106830138201E+04   -0.14612E+02   -0.16206E+01  6584   0.298E+01    0.107E+02
DAV:  16    -0.106713631157E+04    0.11651E+01   -0.60435E+01  6568   0.365E+01    0.875E+01
DAV:  17    -0.104746542071E+04    0.19671E+02   -0.73183E+01  6112   0.263E+01    0.710E+01
DAV:  18    -0.103736227038E+04    0.10103E+02   -0.11949E+02  6136   0.273E+01    0.577E+01
DAV:  19    -0.103004862251E+04    0.73136E+01   -0.92730E+01  5912   0.219E+01    0.422E+01
DAV:  20    -0.102710770188E+04    0.29409E+01   -0.16741E+01  6408   0.256E+01    0.440E+01
DAV:  21    -0.102577312736E+04    0.13346E+01   -0.13290E+01  7256   0.164E+01    0.440E+01
DAV:  22    -0.102434629096E+04    0.14268E+01   -0.48396E+00  6408   0.125E+01    0.384E+01
DAV:  23    -0.102257759521E+04    0.17687E+01   -0.21687E+00  6720   0.103E+01    0.333E+01
DAV:  24    -0.102151479319E+04    0.10628E+01   -0.20482E+00  6672   0.797E+00    0.284E+01
DAV:  25    -0.102113383096E+04    0.38096E+00   -0.19069E+00  7520   0.604E+00    0.236E+01
DAV:  26    -0.102095920443E+04    0.17463E+00   -0.21860E+00  5840   0.605E+00    0.220E+01
DAV:  27    -0.102076205168E+04    0.19715E+00   -0.84451E-01  6656   0.365E+00    0.183E+01
DAV:  28    -0.102052101919E+04    0.24103E+00   -0.98674E-01  6968   0.579E+00    0.134E+01
DAV:  29    -0.102042814495E+04    0.92874E-01   -0.91461E-01  6952   0.401E+00    0.118E+01
DAV:  30    -0.102045149084E+04   -0.23346E-01   -0.90843E-01  6640   0.360E+00    0.114E+01
DAV:  31    -0.102039591307E+04    0.55578E-01   -0.73320E-01  6808   0.188E+00    0.987E+00
DAV:  32    -0.102017682180E+04    0.21909E+00   -0.13136E-01  5984   0.243E+00    0.888E+00
DAV:  33    -0.102002989542E+04    0.14693E+00   -0.45468E-01  6336   0.453E+00    0.831E+00
DAV:  34    -0.101989398913E+04    0.13591E+00   -0.35754E-01  7344   0.227E+00    0.747E+00
DAV:  35    -0.101979589281E+04    0.98096E-01   -0.11495E-01  6184   0.246E+00    0.726E+00
DAV:  36    -0.101974410796E+04    0.51785E-01   -0.11183E-01  7440   0.127E+00    0.663E+00
DAV:  37    -0.101975542387E+04   -0.11316E-01   -0.57499E-02  5984   0.106E+00    0.761E+00
DAV:  38    -0.101974776723E+04    0.76566E-02   -0.16255E-02  5296   0.425E-01    0.760E+00
DAV:  39    -0.101966561003E+04    0.82157E-01   -0.30649E-01  5880   0.222E+00    0.630E+00
DAV:  40    -0.101954624515E+04    0.11936E+00   -0.13959E-01  6320   0.292E+00    0.566E+00
DAV:  41    -0.101952706665E+04    0.19179E-01   -0.10816E-01  6912   0.195E+00    0.545E+00
DAV:  42    -0.101950668567E+04    0.20381E-01   -0.58583E-02  7152   0.118E+00    0.538E+00
DAV:  43    -0.101949035683E+04    0.16329E-01   -0.22216E-02  5552   0.745E-01    0.546E+00
DAV:  44    -0.101949474807E+04   -0.43912E-02   -0.12630E-02  5512   0.399E-01    0.545E+00
DAV:  45    -0.101952448085E+04   -0.29733E-01   -0.44629E-02  5640   0.105E+00    0.571E+00
DAV:  46    -0.101949338687E+04    0.31094E-01   -0.63738E-02  6112   0.854E-01    0.580E+00
DAV:  47    -0.101933017682E+04    0.16321E+00   -0.85556E-01  6168   0.928E+00    0.798E+00
DAV:  48    -0.101935829005E+04   -0.28113E-01   -0.57915E-01  7432   0.330E+00    0.840E+00
DAV:  49    -0.101933326217E+04    0.25028E-01   -0.11006E-01  6296   0.238E+00    0.816E+00
DAV:  50    -0.101935934256E+04   -0.26080E-01   -0.80293E-02  6392   0.219E+00    0.836E+00
DAV:  51    -0.101952663303E+04   -0.16729E+00   -0.18410E-01  6936   0.362E+00    0.100E+01
DAV:  52    -0.101931349512E+04    0.21314E+00   -0.16684E-01  5320   0.588E+00    0.766E+00
DAV:  53    -0.101927768098E+04    0.35814E-01   -0.10853E-01  5960   0.236E+00    0.737E+00
DAV:  54    -0.101926938151E+04    0.82995E-02   -0.13006E-01  7016   0.185E+00    0.696E+00
DAV:  55    -0.101925830979E+04    0.11072E-01   -0.10949E-01  6296   0.348E+00    0.641E+00
DAV:  56    -0.101927693171E+04   -0.18622E-01   -0.20840E-01  7040   0.138E+00    0.652E+00
DAV:  57    -0.101923354620E+04    0.43386E-01   -0.31903E-01  5512   0.612E+00    0.591E+00
DAV:  58    -0.101926237584E+04   -0.28830E-01   -0.28808E-01  6720   0.188E+00    0.585E+00
DAV:  59    -0.101922838435E+04    0.33991E-01   -0.43652E-02  5752   0.170E+00    0.513E+00
DAV:  60    -0.101920687354E+04    0.21511E-01   -0.22298E-02  6104   0.123E+00    0.463E+00
DAV:  61    -0.101919393631E+04    0.12937E-01   -0.23703E-02  6456   0.691E-01    0.427E+00
DAV:  62    -0.101915865264E+04    0.35284E-01   -0.86852E-02  5992   0.421E+00    0.302E+00
DAV:  63    -0.101917801132E+04   -0.19359E-01   -0.76431E-02  6536   0.201E+00    0.289E+00
DAV:  64    -0.101919208416E+04   -0.14073E-01   -0.22887E-02  6504   0.145E+00    0.306E+00
DAV:  65    -0.101920025592E+04   -0.81718E-02   -0.27176E-02  6088   0.971E-01    0.321E+00
DAV:  66    -0.101917584452E+04    0.24411E-01   -0.21397E-02  5240   0.180E+00    0.243E+00
DAV:  67    -0.101915005218E+04    0.25792E-01   -0.16886E-02  6528   0.188E+00    0.183E+00
DAV:  68    -0.101913151145E+04    0.18541E-01   -0.28673E-02  6760   0.138E+00    0.152E+00
DAV:  69    -0.101911968984E+04    0.11822E-01   -0.19539E-02  6544   0.801E-01    0.136E+00
DAV:  70    -0.101910725210E+04    0.12438E-01   -0.77230E-03  6576   0.590E-01    0.129E+00
DAV:  71    -0.101909013198E+04    0.17120E-01   -0.28766E-03  5544   0.747E-01    0.120E+00
DAV:  72    -0.101905468774E+04    0.35444E-01   -0.18126E-02  6160   0.259E+00    0.854E-01
DAV:  73    -0.101905900898E+04   -0.43212E-02   -0.36791E-02  6312   0.835E-01    0.934E-01
DAV:  74    -0.101906083290E+04   -0.18239E-02   -0.74804E-03  6760   0.318E-01    0.903E-01
DAV:  75    -0.101906237664E+04   -0.15437E-02   -0.11811E-03  4368   0.252E-01    0.878E-01
DAV:  76    -0.101905687340E+04    0.55032E-02   -0.31671E-03  5056   0.738E-01    0.626E-01
DAV:  77    -0.101905691863E+04   -0.45224E-04   -0.32327E-03  6048   0.321E-01    0.591E-01
DAV:  78    -0.101905645990E+04    0.45873E-03   -0.33877E-03  4544   0.300E-01    0.529E-01
DAV:  79    -0.101905679398E+04   -0.33409E-03   -0.22234E-03  6312   0.203E-01    0.499E-01
DAV:  80    -0.101905585951E+04    0.93448E-03   -0.34355E-03  4944   0.246E-01    0.390E-01
DAV:  81    -0.101905590728E+04   -0.47769E-04   -0.92713E-04  4024   0.156E-01
   1 F= -.10190559E+04 E0= -.10190519E+04  d E =-.800193E-02

  FREE ENERGIE OF THE ION-ELECTRON SYSTEM (eV)
  ---------------------------------------------------
  free  energy   TOTEN  =     -1019.05590728 eV

  energy  without entropy=    -1019.04790535  energy(sigma->0) =    -1019.05190631

 dipolmoment           0.000000      0.000000     -0.720129 electrons x Angstroem

 POSITION                                       TOTAL-FORCE (eV/Angst)
 -----------------------------------------------------------------------------------
     10.08951      8.33639     23.15466         0.037050     -0.037151     -0.017574
      3.27262      8.03411      7.72157        -0.000442     -0.102200     -0.015374
      9.05064      6.65477      7.98321         0.046763      0.000352      0.077631
      7.61073      1.97347      8.17973        -0.017518      0.137625     -0.016120
      3.17988      5.42276      8.79425        -0.140808     -0.056699      0.107957
      6.74472      4.06049      9.32679         0.067865     -0.103113      0.108054
      7.75176      9.22576      9.89891         0.045495      0.013696      0.141935
      8.82616      2.92003     10.20829         0.028404      0.020245      0.023188
     10.44445      7.57290     10.25376         0.014630     -0.064571     -0.018278
      3.66559      3.19547     10.34266         0.012928      0.068677     -0.006327
      5.25536      8.04784     10.33209         0.018212      0.042845      0.059066
      6.58132      1.80853     10.49375        -0.055991      0.030916     -0.013390
      7.50480      6.60397     11.02107         0.042580      0.018140     -0.012911
      2.94331      5.43321     11.96591        -0.032717     -0.073394      0.120853
      1.13389      0.85070     12.13113        -0.075959      0.069849      0.244008
      6.89117      8.83795     12.50634        -0.114439     -0.064412      0.053263
      9.63776      9.46522     12.60527        -0.104346      0.046069      0.168831
      5.34773      3.87636     12.61817         0.106731     -0.048075      0.114019
      8.21979      4.43827     12.72514         0.031496      0.057964      0.154886
      2.75673      2.87979     13.07283         0.055922     -0.046337      0.151304
      4.01240      7.69127     13.22288         0.014633     -0.177532      0.091724
      7.57169      6.64731     14.26013         0.013272     -0.028696      0.159181
      5.57701      1.97868     14.66292        -0.067144      0.036957      0.209289
      9.85401      5.22913     14.90877         0.015267     -0.025563      0.140517
      3.09796      0.78820     15.01450         0.038574     -0.055401      0.213071
      0.14723      0.32756     15.06506         0.021029     -0.017068      0.345850
      4.57900      5.65556     15.15367         0.096332     -0.049540      0.110566
      7.38934      4.03321     15.33055        -0.031232     -0.026578      0.208954
      8.46985      8.94750     15.65817        -0.017939      0.000243      0.217872
      3.93773      7.63111     16.58277         0.058032      0.075428      0.142111
      1.88149      3.11441     16.87355        -0.006002      0.152367      0.246476
      6.02325      6.35755     17.15193         0.114357      0.111404      0.168939
      4.67511      1.53766     17.25343        -0.018923      0.074160      0.499952
      9.11426      6.80716     17.29899         0.053473      0.042960      0.256275
      7.64646      1.88504     17.33020        -0.192944     -0.020696      0.094301
      3.77397      5.27745     17.50715         0.080047     -0.127598      0.029749
      1.75319      0.50157     17.98899        -0.054449      0.061494      0.130560
      8.50050      8.93008     19.00648        -0.151685      0.134547      0.123901
      6.45104      4.39767     19.09069        -0.024012     -0.072665      0.130924
      0.96807      2.71870     19.47858         0.062585      0.025568      0.216253
      3.67966      3.57721     20.01888         0.066996      0.035156      0.040549
      2.65871      7.24024     19.55413         0.170397     -0.004006      0.135914
      5.46443      8.11206     19.74436        -0.015029     -0.121626      0.192187
      8.31738      6.27185     20.03662        -0.182222     -0.160643      0.212204
      6.21586      1.68189     20.50531         0.168245     -0.099807      0.016020
      1.51580      0.67703     21.27892         0.020612     -0.005235     -0.055733
      6.85942      8.88372     22.04623        -0.025374     -0.011633     -0.016481
      5.83146      4.26424     22.04228         0.037076     -0.070298      0.077747
      4.36327      7.61219     22.28547         0.035631      0.014534      0.092075
     10.46857      9.40930     23.36756         0.023896      0.182002      0.028496
      9.66449      7.27353     22.94070        -0.081937     -0.144894     -0.031188
      7.45695      2.66314      9.53016        -0.016151      0.126194     -0.031921
      4.59218      6.22016     16.59135        -0.363426     -0.303577     -0.153882
      3.71693      3.85101     11.96519        -0.036841      0.058437     -0.117423
      9.24201      7.32514     18.95940         0.154786     -0.017151     -0.461712
      8.05725      0.20294      8.08189        -0.006184     -0.009509      0.072734
      8.00610      5.36947      8.77351         0.039215      0.092867     -0.069285
      4.94144      4.81758      9.41312         0.000764      0.010790     -0.093392
      1.89909      4.13039      9.50417        -0.019160      0.082436      0.010137
      4.18549      1.43727     10.24204        -0.058704     -0.013528      0.056217
      1.07514      0.18660     10.25301         0.061504     -0.111710     -0.006408
      9.91689      9.42901     10.33880         0.098564     -0.023075     -0.093112
      4.19742      6.64239     11.14608         0.042813     -0.011558     -0.068116
      9.39511      6.11777     11.46573         0.018671     -0.011912     -0.045765
      6.30458      5.24647     11.74008        -0.028504      0.033482     -0.036853
      5.99259      1.92170     12.58285         0.115761     -0.023952     -0.270173
      8.72748      2.60467     12.58402         0.039945     -0.085065     -0.294398
      3.36059      1.11194     12.66510        -0.081588     -0.130811      0.048019
      8.76234      8.01899     13.47289        -0.070996      0.013887     -0.136165
      5.75342      7.10742     13.75410         0.012447      0.115826     -0.111987
      2.67956      6.56157     14.00938        -0.016773     -0.010925     -0.109894
      5.01583      3.81346     14.91908         0.049942      0.022204     -0.165012
      2.33576      2.95526     14.94692        -0.023425     -0.031590     -0.113980
      7.86748      2.14680     15.04181         0.014309      0.048711     -0.149103
      5.12952      9.00578     15.83340        -0.008128      0.036186     -0.070735
     10.29141      8.26371     16.16455         0.007993     -0.017779     -0.134111
      7.21615      7.66703     16.43423         0.004606      0.001602     -0.097517
      9.62230      5.00320     17.21610         0.124765      0.049058     -0.310645
      6.99600      4.23782     17.22567        -0.127420      0.056712      0.189238
      4.22796      3.39434     17.30527         0.072055      0.101772     -0.113526
      6.64465      0.51052     18.19038        -0.014277      0.122854     -0.120751
      6.70854      9.58457     18.59193        -0.006076     -0.032594     -0.181052
      3.57639      8.70885     18.75785         0.087030     -0.064294     -0.122434
      3.21164      5.42787     19.75310         0.057985      0.014512     -0.136497
      5.89220      6.23310     19.51135         0.016380     -0.045789     -0.190469
      8.80990      4.54882     19.57855        -0.002663      0.035079      0.023705
      2.75127      2.00726     20.53262        -0.038945      0.112398     -0.023874
      7.96012      0.97921     20.57908         0.005765      0.013396      0.083583
      4.81838      0.53584     21.02129         0.064860     -0.022720      0.057302
      7.65072      7.26521     21.42741        -0.048662      0.010721     -0.050721
      5.12207      5.93502     22.01715        -0.014235      0.056457     -0.086016
      2.35838      6.94795      8.62551         0.032876      0.024268     -0.054374
      6.85408      8.19923     10.91093        -0.060667      0.016518     -0.111378
      8.27373      5.08203     14.29930         0.004149      0.046638     -0.405208
      4.67225      0.92558     15.65725        -0.115594      0.025402     -0.384780
      1.01567      2.04707     17.90935         0.015619     -0.102910     -0.439729
      5.26694      8.68647     21.36841         0.039057     -0.099630     -0.246990
      3.16832      9.38018     13.28071         0.024752      0.116039     -0.430835
      5.52700      3.45273     20.43493        -0.235608      0.087867     -0.153987
 -----------------------------------------------------------------------------------
    total drift:                               -0.044886      0.083618     -0.044281
```

For CO₂ alone:

```
  FREE ENERGIE OF THE ION-ELECTRON SYSTEM (eV)
  ---------------------------------------------------
  free  energy   TOTEN  =       -25.19075556 eV

  energy  without entropy=      -25.19075556  energy(sigma->0) =      -25.19075556
```

So E = −1019.0519 − (−993.4524) − (−25.1908) = −0.409 eV, against PET-MAD's −0.626. The largest force on the molecule's atoms is 0.19 eV/Å.

With H₂O, split:

```
       N       E                     dE             d eps       ncg     rms          rms(c)
DAV:   1    -0.128334422838E+04   -0.12833E+04   -0.11019E+02  6960   0.152E+02    0.175E+02
DAV:   2    -0.311377294875E+05   -0.29854E+05   -0.23552E+05  8220   0.124E+03    0.106E+04
DAV:   3    -0.380160933288E+05   -0.68784E+04   -0.67318E+04  7635   0.829E+02    0.504E+03
DAV:   4    -0.104177956376E+05    0.27598E+05   -0.95088E+03  7830   0.625E+02    0.303E+03
DAV:   5    -0.620935830646E+04    0.42084E+04   -0.49915E+03  6570   0.234E+02    0.230E+03
DAV:   6    -0.262665817434E+04    0.35827E+04   -0.37531E+03  7365   0.154E+02    0.178E+03
DAV:   7    -0.103331946820E+04    0.15933E+04   -0.78347E+03  6735   0.145E+02    0.130E+03
DAV:   8    -0.182559700552E+04   -0.79228E+03   -0.76765E+03  7650   0.181E+02    0.889E+02
DAV:   9    -0.148325575929E+04    0.34234E+03   -0.26884E+03  6645   0.190E+02    0.566E+02
DAV:  10    -0.145676896963E+04    0.26487E+02   -0.16483E+03  7590   0.136E+02    0.378E+02
DAV:  11    -0.139173012899E+04    0.65039E+02   -0.81056E+02  5235   0.174E+02    0.342E+02
DAV:  12    -0.122595639282E+04    0.16577E+03   -0.83982E+02  7365   0.913E+01    0.210E+02
DAV:  13    -0.118087365858E+04    0.45083E+02   -0.71101E+02  5085   0.102E+02    0.191E+02
DAV:  14    -0.114394795191E+04    0.36926E+02   -0.34076E+02  7410   0.600E+01    0.143E+02
DAV:  15    -0.113204995829E+04    0.11898E+02   -0.41392E+02  5370   0.653E+01    0.145E+02
DAV:  16    -0.109267169624E+04    0.39378E+02   -0.28149E+02  6615   0.427E+01    0.118E+02
DAV:  17    -0.106813083313E+04    0.24541E+02   -0.18112E+02  5475   0.369E+01    0.817E+01
DAV:  18    -0.104724371097E+04    0.20887E+02   -0.10650E+02  6240   0.574E+01    0.676E+01
DAV:  19    -0.103846161906E+04    0.87821E+01   -0.37632E+01  6255   0.414E+01    0.587E+01
DAV:  20    -0.103353916046E+04    0.49225E+01   -0.18145E+01  6480   0.422E+01    0.501E+01
DAV:  21    -0.102677768337E+04    0.67615E+01   -0.53677E+01  5685   0.400E+01    0.389E+01
DAV:  22    -0.102494229729E+04    0.18354E+01   -0.45713E+01  6540   0.292E+01    0.424E+01
DAV:  23    -0.103576930820E+04   -0.10827E+02   -0.37822E+01  5955   0.296E+01    0.418E+01
DAV:  24    -0.102917055579E+04    0.65988E+01   -0.59040E+01  6960   0.271E+01    0.339E+01
DAV:  25    -0.102954322476E+04   -0.37267E+00   -0.10049E+01  6030   0.215E+01    0.331E+01
DAV:  26    -0.103014011765E+04   -0.59689E+00   -0.17925E+01  5880   0.195E+01    0.281E+01
DAV:  27    -0.102768730130E+04    0.24528E+01   -0.10393E+01  6480   0.192E+01    0.247E+01
DAV:  28    -0.103312564391E+04   -0.54383E+01   -0.16206E+01  6555   0.182E+01    0.369E+01
DAV:  29    -0.103392927974E+04   -0.80364E+00   -0.14640E+01  5475   0.126E+01    0.393E+01
DAV:  30    -0.103107551007E+04    0.28538E+01   -0.18654E+01  6960   0.109E+01    0.239E+01
DAV:  31    -0.102715057549E+04    0.39249E+01   -0.72964E+00  6570   0.111E+01    0.202E+01
DAV:  32    -0.102556485024E+04    0.15857E+01   -0.36703E+00  7485   0.751E+00    0.197E+01
DAV:  33    -0.102516571070E+04    0.39914E+00   -0.10779E+00  7110   0.551E+00    0.183E+01
DAV:  34    -0.102393907929E+04    0.12266E+01   -0.30968E+00  6225   0.634E+00    0.190E+01
DAV:  35    -0.102315183945E+04    0.78724E+00   -0.21338E+00  6450   0.549E+00    0.195E+01
DAV:  36    -0.102236956154E+04    0.78228E+00   -0.16722E+00  6285   0.604E+00    0.169E+01
DAV:  37    -0.102155499081E+04    0.81457E+00   -0.61258E-01  6210   0.504E+00    0.167E+01
DAV:  38    -0.101996634439E+04    0.15886E+01   -0.17008E+00  7380   0.784E+00    0.156E+01
DAV:  39    -0.101914131481E+04    0.82503E+00   -0.12252E+00  6300   0.768E+00    0.151E+01
DAV:  40    -0.101868636514E+04    0.45495E+00   -0.13814E+00  7395   0.570E+00    0.156E+01
DAV:  41    -0.101912256100E+04   -0.43620E+00   -0.85780E-01  5760   0.318E+00    0.176E+01
DAV:  42    -0.101916986833E+04   -0.47307E-01   -0.12815E-01  6930   0.118E+00    0.178E+01
DAV:  43    -0.101920390498E+04   -0.34037E-01   -0.10562E+00  7035   0.511E+00    0.179E+01
DAV:  44    -0.101909397751E+04    0.10993E+00   -0.15282E-01  7305   0.122E+00    0.178E+01
DAV:  45    -0.101924944964E+04   -0.15547E+00   -0.60839E-02  5565   0.166E+00    0.180E+01
DAV:  46    -0.101929002212E+04   -0.40572E-01   -0.40164E-01  7275   0.444E+00    0.187E+01
DAV:  47    -0.101875371867E+04    0.53630E+00   -0.22637E+01  7680   0.357E+01    0.274E+01
DAV:  48    -0.101762319237E+04    0.11305E+01   -0.14781E+01  6885   0.106E+01    0.172E+01
DAV:  49    -0.101624022520E+04    0.13830E+01   -0.10777E+01  6945   0.151E+01    0.201E+01
DAV:  50    -0.101533141518E+04    0.90881E+00   -0.11038E+01  6480   0.889E+00    0.162E+01
DAV:  51    -0.101509504952E+04    0.23637E+00   -0.86623E+00  7200   0.792E+00    0.150E+01
DAV:  52    -0.101451033972E+04    0.58471E+00   -0.43884E+00  6225   0.101E+01    0.137E+01
DAV:  53    -0.101392241651E+04    0.58792E+00   -0.31617E+00  5910   0.712E+00    0.132E+01
DAV:  54    -0.101312363150E+04    0.79879E+00   -0.98935E-01  6360   0.731E+00    0.123E+01
DAV:  55    -0.101269742066E+04    0.42621E+00   -0.22152E+00  7065   0.543E+00    0.123E+01
DAV:  56    -0.101191457436E+04    0.78285E+00   -0.14237E+00  6525   0.649E+00    0.115E+01
DAV:  57    -0.101189161528E+04    0.22959E-01   -0.66467E+00  6435   0.111E+01    0.111E+01
DAV:  58    -0.101174064319E+04    0.15097E+00   -0.13344E+00  6060   0.620E+00    0.104E+01
DAV:  59    -0.101132233420E+04    0.41831E+00   -0.28465E+00  6120   0.625E+00    0.101E+01
DAV:  60    -0.101096898419E+04    0.35335E+00   -0.17125E+00  7140   0.508E+00    0.892E+00
DAV:  61    -0.101059825024E+04    0.37073E+00   -0.63575E-01  6720   0.443E+00    0.922E+00
DAV:  62    -0.101016044145E+04    0.43781E+00   -0.92473E-01  6255   0.484E+00    0.799E+00
DAV:  63    -0.100992495491E+04    0.23549E+00   -0.10114E+00  6585   0.380E+00    0.741E+00
DAV:  64    -0.100961310675E+04    0.31185E+00   -0.23045E-01  6750   0.301E+00    0.656E+00
DAV:  65    -0.100956135167E+04    0.51755E-01   -0.96212E-01  6315   0.283E+00    0.703E+00
DAV:  66    -0.100937966960E+04    0.18168E+00   -0.55407E-01  6780   0.248E+00    0.540E+00
DAV:  67    -0.100935622550E+04    0.23444E-01   -0.23014E-01  5925   0.341E+00    0.556E+00
DAV:  68    -0.100914513132E+04    0.21109E+00   -0.41949E-01  7755   0.222E+00    0.555E+00
DAV:  69    -0.100908105500E+04    0.64076E-01   -0.16605E-01  6285   0.138E+00    0.461E+00
DAV:  70    -0.100899646985E+04    0.84585E-01   -0.60819E-02  6870   0.164E+00    0.454E+00
DAV:  71    -0.100895657216E+04    0.39898E-01   -0.95699E-02  7110   0.191E+00    0.510E+00
DAV:  72    -0.100874538830E+04    0.21118E+00   -0.31290E-01  6465   0.669E+00    0.495E+00
DAV:  73    -0.100860898617E+04    0.13640E+00   -0.92263E-01  7110   0.338E+00    0.393E+00
DAV:  74    -0.100857734862E+04    0.31638E-01   -0.19974E-01  6315   0.206E+00    0.275E+00
DAV:  75    -0.100857693158E+04    0.41704E-03   -0.12143E-01  7140   0.112E+00    0.392E+00
DAV:  76    -0.100854677389E+04    0.30158E-01   -0.24847E-02  6765   0.100E+00    0.352E+00
DAV:  77    -0.100850057970E+04    0.46194E-01   -0.89680E-01  6585   0.641E+00    0.306E+00
DAV:  78    -0.100844359215E+04    0.56988E-01   -0.12163E-01  7050   0.296E+00    0.238E+00
DAV:  79    -0.100843844712E+04    0.51450E-02   -0.34718E-02  6090   0.996E-01    0.206E+00
DAV:  80    -0.100842955319E+04    0.88939E-02   -0.20216E-02  6480   0.107E+00    0.974E-01
DAV:  81    -0.100843037034E+04   -0.81715E-03   -0.13553E-02  5400   0.814E-01    0.840E-01
DAV:  82    -0.100843411416E+04   -0.37438E-02   -0.12745E-02  5475   0.797E-01    0.125E+00
DAV:  83    -0.100843154847E+04    0.25657E-02   -0.14923E-02  6315   0.786E-01    0.660E-01
DAV:  84    -0.100843352781E+04   -0.19793E-02   -0.57596E-03  6570   0.487E-01    0.983E-01
DAV:  85    -0.100843282498E+04    0.70282E-03   -0.26797E-03  5235   0.292E-01    0.730E-01
DAV:  86    -0.100843360820E+04   -0.78321E-03   -0.15588E-03  5520   0.259E-01    0.762E-01
DAV:  87    -0.100843276752E+04    0.84067E-03   -0.28995E-03  4470   0.384E-01    0.309E-01
DAV:  88    -0.100843300481E+04   -0.23729E-03   -0.13374E-03  5235   0.249E-01    0.302E-01
DAV:  89    -0.100843330482E+04   -0.30001E-03   -0.50439E-04  4200   0.148E-01    0.364E-01
DAV:  90    -0.100843323225E+04    0.72569E-04   -0.32682E-04  3720   0.118E-01
   1 F= -.10084332E+04 E0= -.10084209E+04  d E =-.246341E-01

  FREE ENERGIE OF THE ION-ELECTRON SYSTEM (eV)
  ---------------------------------------------------
  free  energy   TOTEN  =     -1008.43323225 eV

  energy  without entropy=    -1008.40859811  energy(sigma->0) =    -1008.42091518

 dipolmoment           0.000000      0.000000     -0.191676 electrons x Angstroem

 POSITION                                       TOTAL-FORCE (eV/Angst)
 -----------------------------------------------------------------------------------
      4.19595      2.10121     22.45137        -0.019478      0.031597      0.102632
      9.87194      8.97808     21.75206         0.008671     -0.023386     -0.009887
      3.27262      8.03411      7.72157         0.000641     -0.056767     -0.019937
      9.05064      6.65477      7.98321         0.051152      0.016474      0.066524
      7.61073      1.97347      8.17973        -0.009868      0.082287     -0.056605
      3.17988      5.42276      8.79425        -0.169465     -0.026045      0.084639
      6.74472      4.06049      9.32679         0.091293     -0.128215      0.093419
      7.75176      9.22576      9.89891         0.089441      0.020273      0.100502
      8.82616      2.92003     10.20829         0.012788      0.012666     -0.032377
     10.44445      7.57290     10.25376        -0.024485     -0.043936     -0.015795
      3.66559      3.19547     10.34266         0.002435      0.033755     -0.130369
      5.25536      8.04784     10.33209        -0.004573      0.048240      0.018764
      6.58132      1.80853     10.49375        -0.059100     -0.010907     -0.023809
      7.50480      6.60397     11.02107         0.047341      0.010373     -0.065543
      2.94331      5.43321     11.96591        -0.021352     -0.061777      0.060348
      1.13389      0.85070     12.13113        -0.022820      0.080888      0.098800
      6.89117      8.83795     12.50634        -0.140843     -0.054625     -0.049443
      9.63776      9.46522     12.60527        -0.140412      0.073427      0.043039
      5.34773      3.87636     12.61817         0.101594     -0.050698      0.022573
      8.21979      4.43827     12.72514         0.016432      0.087912     -0.001618
      2.75673      2.87979     13.07283         0.100990     -0.009937      0.030770
      4.01240      7.69127     13.22288         0.012879     -0.170761     -0.001491
      7.57169      6.64731     14.26013        -0.003307     -0.023634      0.055074
      5.57701      1.97868     14.66292         0.000404      0.026858      0.002461
      9.85401      5.22913     14.90877        -0.013292     -0.000320     -0.054310
      3.09796      0.78820     15.01450        -0.005087     -0.020890      0.023799
      0.14723      0.32756     15.06506         0.012905      0.016662      0.119984
      4.57900      5.65556     15.15367         0.105789     -0.003620     -0.156188
      7.38934      4.03321     15.33055        -0.035259     -0.023313      0.044549
      8.46985      8.94750     15.65817        -0.073230     -0.005639     -0.041127
      3.93773      7.63111     16.58277         0.107545      0.080056     -0.101651
      1.88149      3.11441     16.87355        -0.022904      0.162317      0.056598
      6.02325      6.35755     17.15193         0.110394      0.156686     -0.103803
      4.67511      1.53766     17.25343        -0.081947     -0.033800      0.028193
      9.11426      6.80716     17.29899         0.043376     -0.108548      0.178872
      7.64646      1.88504     17.33020         0.203714      0.167470     -0.118176
      3.77397      5.27745     17.50715         0.207293      0.157058     -0.572169
      1.75319      0.50157     17.98899        -0.129612     -0.067663     -0.025583
      8.48172      8.89531     18.94029        -0.133823      0.041313      0.028808
      6.51674      4.43410     19.08492         0.068106     -0.051424     -0.008215
      1.07925      2.67974     19.49414         0.022708      0.084445      0.146876
      3.78125      3.55654     19.65222         0.039581     -0.003443      0.017848
      2.71074      7.22215     19.47608         0.124258     -0.085285      0.171043
      5.52896      8.09081     19.74787         0.018535     -0.026707      0.049734
      8.43029      6.24046     20.06977        -0.179650     -0.190124      0.254847
      6.52213      1.74886     20.02984         0.144652     -0.137787     -0.019190
      1.41888      0.52797     21.30786        -0.016693      0.125427      0.068311
      6.76451      8.66713     22.18786         0.053655      0.011277      0.058199
      5.89650      4.14499     21.95379         0.102880     -0.036642      0.035652
      4.28322      7.41199     22.15740        -0.010679      0.042789      0.073574
      4.32752      1.81547     21.54133        -0.071203     -0.039810     -0.022586
      7.45695      2.66314      9.53016        -0.004136      0.185431      0.041416
      4.59218      6.22016     16.59135        -0.448966     -0.336586      0.165242
      3.71693      3.85101     11.96519        -0.094857      0.015904      0.100539
      9.26939      7.32688     18.96533         0.177972      0.046095     -0.473371
      8.05725      0.20294      8.08189        -0.022276     -0.012689      0.093305
      8.00610      5.36947      8.77351         0.047441      0.078837     -0.044871
      4.94144      4.81758      9.41312         0.005334      0.011079     -0.048493
      1.89909      4.13039      9.50417        -0.004579      0.076023      0.035896
      4.18549      1.43727     10.24204        -0.071175     -0.015059      0.080708
      1.07514      0.18660     10.25301         0.060637     -0.097186      0.046041
      9.91689      9.42901     10.33880         0.091333     -0.024467     -0.073887
      4.19742      6.64239     11.14608         0.062202     -0.006577     -0.003652
      9.39511      6.11777     11.46573         0.014650     -0.014461     -0.001172
      6.30458      5.24647     11.74008        -0.035530      0.035230      0.022736
      5.99259      1.92170     12.58285         0.086024     -0.019172     -0.157401
      8.72748      2.60467     12.58402         0.038240     -0.081334     -0.216938
      3.36059      1.11194     12.66510        -0.084724     -0.132136      0.126839
      8.76234      8.01899     13.47289        -0.063432     -0.004185     -0.045720
      5.75342      7.10742     13.75410        -0.003498      0.082459     -0.033008
      2.67956      6.56157     14.00938        -0.002413     -0.028729     -0.015715
      5.01583      3.81346     14.91908         0.010760      0.014094     -0.002700
      2.33576      2.95526     14.94692        -0.018299     -0.028214     -0.007662
      7.86748      2.14680     15.04181         0.015333      0.018079     -0.027301
      5.12952      9.00578     15.83340        -0.008724      0.000594      0.035524
     10.29141      8.26371     16.16455        -0.003890      0.009729      0.000058
      7.21615      7.66703     16.43423         0.024185     -0.013843     -0.007016
      9.62230      5.00320     17.21610         0.094835      0.007234     -0.181020
      6.99600      4.23782     17.22567        -0.079365      0.052671      0.355500
      4.22796      3.39434     17.30527         0.012563      0.076673      0.222544
      6.64465      0.51052     18.19038        -0.178263      0.041189      0.285850
      6.68653      9.38662     18.43570         0.010355      0.023444     -0.013184
      3.63156      8.69256     18.75444         0.036475     -0.007242     -0.109981
      3.34094      5.41919     19.68522         0.031194      0.047343     -0.123551
      5.94235      6.22475     19.49895        -0.036953     -0.007157     -0.049867
      8.77700      4.48229     19.59243         0.023789      0.064993      0.004994
      2.63858      2.06299     20.54642         0.058350     -0.055711     -0.060187
      7.70461      0.53187     20.95183         0.191854      0.086542     -0.112863
      5.41863      0.10626     21.58345        -0.214878     -0.060877     -0.003732
      7.67696      7.23480     21.40144         0.020289      0.063602     -0.057261
      5.09897      5.77344     21.93252         0.021178      0.026234     -0.104899
      2.35838      6.94795      8.62551         0.040156     -0.035600     -0.025535
      6.85408      8.19923     10.91093        -0.051826      0.033237      0.047613
      8.27373      5.08203     14.29930         0.047301      0.032349     -0.086333
      4.67225      0.92558     15.65725        -0.053535      0.030255      0.163423
      1.01567      2.04707     17.90935         0.084375     -0.315756     -0.141441
      5.23736      8.57340     21.40789        -0.033207     -0.193162     -0.094262
      3.16832      9.38018     13.28071         0.037936      0.062145     -0.080907
      5.57393      3.30943     20.34375        -0.342610      0.194131      0.069145
 -----------------------------------------------------------------------------------
    total drift:                                0.007381      0.062330      0.032396
```

So E = −1008.4209 − (−993.4524) − (−15.0644) = 0.096 eV, against PET-MAD's −0.085. The largest force on the molecule's atoms is 0.11 eV/Å.

### Result

| Molecule | PET-MAD (eV) | DFT at that geometry, where checked (eV) | Closest contacts (Å) |
| --- | --- | --- | --- |
| CO | −1.47 | −1.45 | C–Cu 1.78, O–Cu 2.91 |
| NH₃ | −1.35 |  | N–Cu 1.91, H–O 1.97 |
| H₂O | −0.94 | −0.87 | H–O 1.72, O–Cu 1.98 |
| CO₂ | −0.63 | −0.41 | O–Cu 2.52, C–O 2.74 |
| H₂O, split | −0.09 | 0.10 | H–Cu 1.55, O–Cu 1.98 |

DFT differs from PET-MAD by +0.01, +0.08, +0.22 and +0.18 eV. The largest in size, 0.22 eV, is taken as PET-MAD's error bar for the molecules that were checked.

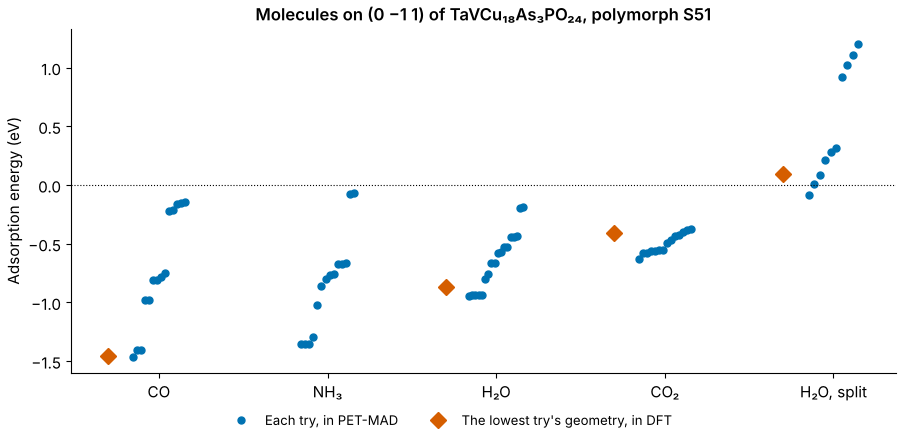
The adsorption energy at the end of each try that counts. Below zero the molecule is bound.

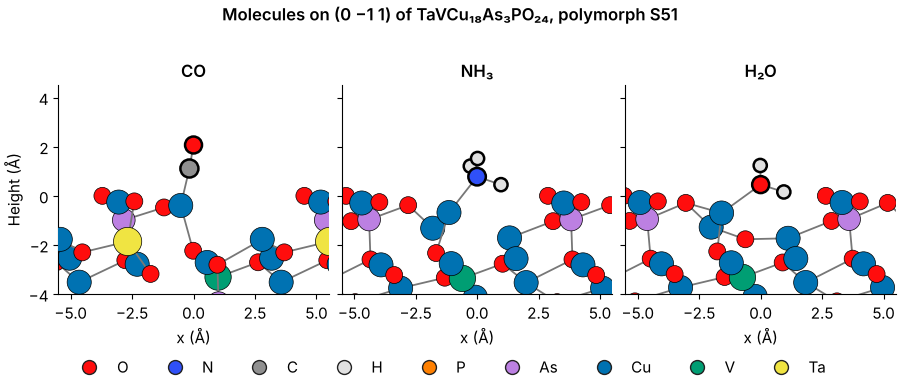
The geometries of the most strongly bound molecules in PET-MAD, seen along y, with a slice of the slab 7.2 Å deep. The molecule's atoms have heavy outlines and are drawn in front, and heights are from the face's outermost atom, which can lie outside the slice.

### Limits

These are static energies at 0 K for one molecule in each cell, with no zero-point energy or entropy. No barrier to splitting was calculated, and a search from random starts can miss the lowest site. Molecules with a spin, such as O₂, were left out, as PET-MAD has none. CO₂ was only started straight, and its lowest try stayed nearly so. Bent and bonded to the face, it might bind far more strongly. Under NH₃ an atom of the face moves 1.1 Å. Spin–orbit coupling is left out, though it is strong in Ta.
